# Simulated properties of LiLaYGe3Se9Cl, polymorph F1 (part 5 of 5)

The nominal charges in LiLaYGe3Se9Cl are Li +1, La +3, Y +3, Ge +4, Se -2 and Cl -1. A structure search gave the polymorphs and their orderings their names. “The learned potential” is the interatomic potential of that search. PET-MAD and PET-OMat are open learned potentials, and are named wherever they're used. These logs supplement a report on the compound, whose other calculations supply the inputs that aren't derived here.

F1-1, one ordering of polymorph F1, as relaxed in r²SCAN+rVV10 with no U, in fractional coordinates:
P1; a 12.171, b 12.301, c 15.353, α 90.0, β 90.0, γ 61.1
Li 0.021 0.043 0.327
Li 0.752 0.140 0.422
Li 0.409 0.261 0.424
Li 0.020 0.043 0.518
La 0.335 0.357 0.661
La 0.975 0.793 0.424
La 0.335 0.357 0.187
La 0.335 0.353 0.924
Y 0.654 0.691 0.676
Y 0.658 0.669 0.424
Y 0.654 0.691 0.173
Y 0.655 0.692 0.924
Ge 0.016 0.518 0.547
Ge 0.016 0.518 0.302
Ge 0.486 0.998 0.551
Ge 0.486 0.998 0.298
Ge 0.538 0.473 0.799
Ge 0.547 0.469 0.549
Ge 0.014 0.523 0.050
Ge 0.014 0.524 0.799
Ge 0.484 0.999 0.050
Ge 0.484 0.999 0.799
Ge 0.547 0.469 0.300
Ge 0.538 0.473 0.050
Se 0.623 0.969 0.173
Se 0.011 0.398 0.424
Se 0.409 0.588 0.924
Se 0.412 0.587 0.672
Se 0.044 0.387 0.176
Se 0.621 0.978 0.424
Se 0.824 0.708 0.301
Se 0.824 0.709 0.548
Se 0.171 0.576 0.543
Se 0.183 0.560 0.796
Se 0.564 0.274 0.303
Se 0.564 0.274 0.545
Se 0.731 0.481 0.291
Se 0.731 0.481 0.558
Se 0.461 0.822 0.548
Se 0.455 0.824 0.800
Se 0.300 0.180 0.306
Se 0.300 0.180 0.542
Se 0.623 0.969 0.676
Se 0.041 0.389 0.924
Se 0.439 0.601 0.424
Se 0.412 0.587 0.177
Se 0.044 0.387 0.672
Se 0.619 0.972 0.924
Se 0.826 0.712 0.798
Se 0.826 0.712 0.050
Se 0.183 0.560 0.053
Se 0.171 0.576 0.306
Se 0.551 0.279 0.795
Se 0.551 0.279 0.053
Se 0.721 0.490 0.801
Se 0.721 0.490 0.048
Se 0.455 0.824 0.049
Se 0.461 0.822 0.300
Se 0.298 0.185 0.794
Se 0.298 0.184 0.054
Cl 0.908 0.199 0.423
Cl 0.151 0.881 0.423
Cl 0.874 0.980 0.548
Cl 0.874 0.979 0.299
Li has 3 or 5 Se/Cl at 2.27–3.17 Å (uncounted ones from 3.09); La has 7 or 8 Se/Cl at 2.77–3.41 Å; Y has 7 Se at 2.88–3.26 Å; Ge has 4 Se at 2.29–2.48 Å.
By those neighbours, the Li polyhedra share edges with one another and form isolated groups; the La polyhedra share corners and faces with one another and form chains; the Y polyhedra share faces with one another and form chains; the Ge polyhedra share corners with one another and form chains. All the bonds between cations and anions together form a three-dimensional network.

A calculation below may use another cell or other axes, or relax the structure again.

## Native point defects in polymorph F1 of LiLaYGe₃Se₉Cl

### The set-up

The host is state F1-1, which belongs to polymorph F1. Its space group is P1, with 64 atoms in its smallest cell. Only one of the polymorph's orderings was used, and it stands for orderings with 84% of the weight at 300 K.

Each defect is put in a supercell of 64 atoms, whose edges are 12.17, 12.30 and 15.35 Å and whose angles are 90.0°, 90.0° and 61.1°. A defect lies 12.17 Å from its nearest image. The supercell's vectors are the rows (1, 0, 0), (0, 1, 0) and (0, 0, 1) in the small cell's. The cell is held at the perfect crystal's size and shape, as suits a dilute defect, and all the atoms move, with no symmetry imposed.

The energies are from VASP in r²SCAN+rVV10, with plane waves to 330 eV and lighter PAW datasets than the crystal's own relaxation had, as is usual for supercells. The supercell has one k-point, (0.188, −0.147, −0.417), chosen so that the waves of the shortest lattice vectors are small there, which is meant to average a defect level's dispersion. A second point, (0.188, −0.188, 0.000), is used to measure the error of that choice. VASP's output for the small cell, with these settings, ended as follows.

```
       N       E                     dE             d eps       ncg     rms          rms(c)
...
DAV:   9    -0.975155875795E+03   -0.17252E-02   -0.95901E-03  5715   0.183E-01    0.908E-02
DAV:  10    -0.975154870215E+03    0.10056E-02   -0.80812E-03  6540   0.190E-01    0.333E-02
DAV:  11    -0.975155217403E+03   -0.34719E-03   -0.53503E-04  7080   0.335E-02    0.117E-02
DAV:  12    -0.975155579313E+03   -0.36191E-03   -0.10899E-04  4515   0.174E-02    0.104E-02
DAV:  13    -0.975155914406E+03   -0.33509E-03   -0.12468E-04  4140   0.150E-02    0.955E-03
DAV:  14    -0.975156173413E+03   -0.25901E-03   -0.16234E-04  4110   0.159E-02    0.847E-03
DAV:  15    -0.975156242256E+03   -0.68843E-04   -0.50863E-05  4335   0.103E-02    0.789E-03
DAV:  16    -0.975156259235E+03   -0.16979E-04   -0.79026E-06  3180   0.643E-03
   1 F= -.97515626E+03 E0= -.97515626E+03  d E =-.162032E-23

  free  energy   TOTEN  =      -975.15625923 eV
  energy  without entropy=     -975.15625923  energy(sigma->0) =     -975.15625923
```

The perfect supercell's runs took 9 min of wall time on 16 CPU cores. VASP's last iterations for it, and its energy in eV, were these.

```
       N       E                     dE             d eps       ncg     rms          rms(c)
...
DAV:   3    -0.975397890847E+03    0.39187E-01   -0.13189E-01   496   0.909E-01    0.374E-01
DAV:   4    -0.975397842490E+03    0.48357E-04   -0.69922E-02   560   0.529E-01    0.279E-01
DAV:   5    -0.975398417437E+03   -0.57495E-03   -0.87708E-03   600   0.237E-01    0.228E-01
DAV:   6    -0.975398260422E+03    0.15701E-03   -0.19777E-03   552   0.114E-01    0.120E-01
DAV:   7    -0.975398332349E+03   -0.71927E-04   -0.20727E-03   544   0.140E-01    0.561E-02
DAV:   8    -0.975398293846E+03    0.38504E-04   -0.34847E-04   272   0.772E-02
   1 F= -.97539829E+03 E0= -.97539829E+03  d E =-.223280E-22

  free  energy   TOTEN  =      -975.39829385 eV
  energy  without entropy=     -975.39829385  energy(sigma->0) =     -975.39829385
```

With the second sampling of k, which measures the error of the first, it gave this.

```
   1 F= -.97491181E+03 E0= -.97491181E+03  d E =-.438292E-42
```

Its levels round the gap, in eV, were these.

```
 k-point     1 :       0.1880   -0.1470   -0.4170
  band No.  band energies     occupation
    187       0.4295      2.00000
    188       0.4975      2.00000
    189       0.6188      2.00000
    190       0.6955      2.00000
    191       0.7529      2.00000
    192       0.8355      2.00000
    193       2.5460      0.00000
    194       2.7304      0.00000
    195       2.8344      0.00000
    196       2.8681      0.00000
    197       2.9242      0.00000
    198       2.9425      0.00000
```

It printed this electrostatic potential at each atom, as an electron's energy in eV. Its atoms are Li 1 to 4, Cl 5 to 8, Ge 9 to 20, Se 21 to 56, Y 57 to 60 and La 61 to 64.

```
       1 -30.5057       2 -30.0891       3 -30.2538       4 -30.5099       5 -96.5053
       6 -97.1982       7 -97.0741       8 -97.0752       9 -39.9300      10 -39.9296
      11 -39.8609      12 -39.8589      13 -39.9210      14 -39.8550      15 -39.9076
      16 -39.9049      17 -39.8992      18 -39.8978      19 -39.8556      20 -39.9262
      21 -61.3136      22 -61.1299      23 -61.3014      24 -61.3089      25 -61.3892
      26 -61.3245      27 -60.8878      28 -60.8877      29 -60.4868      30 -60.4018
      31 -60.3987      32 -60.4026      33 -60.5256      34 -60.5266      35 -60.5393
      36 -60.5505      37 -60.3022      38 -60.3085      39 -61.3163      40 -61.2801
      41 -61.2560      42 -61.3153      43 -61.3846      44 -61.3239      45 -60.6265
      46 -60.6251      47 -60.4216      48 -60.4865      49 -60.4584      50 -60.4737
      51 -60.5964      52 -60.5963      53 -60.5502      54 -60.5397      55 -60.4743
      56 -60.4910      57 -43.5173      58 -43.4510      59 -43.5150      60 -43.4774
      61-108.1753      62-108.5737      63-108.1844      64-108.0021
```

With these settings the largest force in the small cell was 0.022 eV/Å, so its atoms were relaxed again, which left 0.051 eV/Å on a 2×2×2 mesh. All the work on the small cell took 19 min of wall time on 60 CPU cores. The perfect supercell's energy is −975.3983 eV, or −15.2406 eV per atom, against −975.1563/64 = −15.2368 from the small cell on that mesh. Defects are compared with the perfect supercell, and the second sampling shows how much of that difference cancels.

A defect's formation energy is

E_f = E_defect − E_perfect + E_corr − Σ n_i μ_i + q (E_v + E_F),

where n_i atoms of element i are added from a reservoir at the chemical potential μ_i, q is the defect's charge, E_v is the top of the valence band, E_F is the Fermi level above it, and E_corr removes what the charge owes to the cell's finite size. The sections that follow find each term.

### The band edges and the screening

These are the small cell's levels, in eV, at the k-points that hold the valence band's top and the conduction band's bottom.

```
 k-point     3 :       0.0000    0.5000    0.0000
  band No.  band energies     occupation
    189       0.7020      2.00000
    190       0.7349      2.00000
    191       0.8378      2.00000
    192       1.0320      2.00000
    193       2.1447      0.00000
    194       2.2832      0.00000
    195       2.4280      0.00000

 k-point     1 :       0.0000    0.0000    0.0000
  band No.  band energies     occupation
    190       0.7733      2.00000
    191       0.8694      2.00000
    192       1.0227      2.00000
    193       1.7628      0.00000
    194       2.3943      0.00000
    195       2.4465      0.00000
    196       2.5972      0.00000
```

In the small cell the valence band's top is at 1.032 eV and the conduction band's bottom at 1.763 eV, from the cell's mean electrostatic potential. That is a gap of 0.73 eV, against 0.72 eV with the fuller PAW datasets and cutoff of the crystal's own relaxation.

A semilocal gap is too narrow, and it's mostly the edges that are wrong, while a localised level stays nearly put against the mean potential. So the edges were also calculated in HSE06, at the same geometry, and both functionals were given the same 1×1×1 mesh. Together the two took 8 min of wall time on 60 CPU cores.

r²SCAN+rVV10 gave these levels at the two edges.

```
 k-point     1 :       0.0000    0.0000    0.0000
  band No.  band energies     occupation
    189       0.7139      2.00000
    190       0.7805      2.00000
    191       0.8774      2.00000
    192       1.0311      2.00000
    193       1.7724      0.00000
    194       2.3980      0.00000
    195       2.4592      0.00000
    196       2.6083      0.00000
```

HSE06 gave these levels at the two edges.

```
 k-point     1 :       0.0000    0.0000    0.0000
  band No.  band energies     occupation
    189       0.4242      2.00000
    190       0.4689      2.00000
    191       0.5797      2.00000
    192       0.7486      2.00000
    193       1.9935      0.00000
    194       2.6621      0.00000
    195       2.7023      0.00000
    196       2.8762      0.00000
```

| Edge on that mesh | r²SCAN+rVV10 (eV) | HSE06 (eV) | Shift (eV) |
|---|---|---|---|
| Valence top | 1.031 | 0.749 | −0.282 |
| Conduction bottom | 1.772 | 1.994 | +0.221 |

With those shifts E_v = 1.032 + (−0.282) = 0.750 eV, and the gap is 1.763 + (0.221) − (0.750) = 1.23 eV. All Fermi levels and transition levels below are measured from this E_v. The defects' own energies stay those of r²SCAN+rVV10. Spin–orbit coupling is left out.

A charged defect is screened by both the electrons and the relaxed ions, so its correction needs the static permittivity.

The tensor is the one that DFT gave for this polymorph's dielectric response, and its principal values are 8.3, 10.4 and 11.0.

| Static permittivity | x | y | z |
|---|---|---|---|
| x | 8.32 | −0.38 | 0.00 |
| y | −0.38 | 10.90 | 0.00 |
| z | 0.00 | 0.00 | 10.36 |

### The chemical potentials

The potentials must add up to the crystal's energy, and mustn't be so high that another phase would grow instead. From the competing phases that the structure search had relaxed in its learned potential, those that bound this region were picked, with the pure elements, and calculated with the supercells' settings. Each takes the form that that potential puts lowest at 0 K, or a nearly equal one, so molecular elements are solids or lone molecules with no thermal energy. A phase whose cell had already been relaxed in DFT, for the crystal's stability, keeps that cell, and only its atoms move. A large or difficult phase's cell was relaxed in the machine-learned potential that the table names, and only its atoms in DFT.

VASP's last line for each phase is this, with the cell that it's for.

```
Cl4             1 F= -.23795499E+02 E0= -.23795499E+02  d E =-.137388E-20
La4             1 F= -.11818223E+03 E0= -.11816702E+03  d E =-.304259E-01
Y2              1 F= -.40087421E+02 E0= -.40079581E+02  d E =-.156800E-01
La2Cl6          1 F= -.11642226E+03 E0= -.11642226E+03  d E =-.772471E-22
Li1Cl1          1 F= -.12297065E+02 E0= -.12297065E+02  d E =-.566791E-35
Y2Cl6           1 F= -.95901073E+02 E0= -.95901073E+02  d E =-.246806E-12
Ge2Se4          1 F= -.86012457E+02 E0= -.86012457E+02  d E =-.235595E-16
La4Se8          1 F= -.25598656E+03 E0= -.25598656E+03  d E =-.416633E-37
Y8Se12          1 F= -.37422250E+03 E0= -.37422250E+03  d E =-.579417E-44
Li6Ge6Se12      1 F= -.28416669E+03 E0= -.28416669E+03  d E =-.757265E-19
Li1Y1Se2        1 F= -.58574459E+02 E0= -.58574459E+02  d E =-.151211E-25
Li4             1 F= -.92857318E+01 E0= -.92817744E+01  d E =-.791478E-02
Se3             1 F= -.42470223E+02 E0= -.42470223E+02  d E =-.333289E-14
Ge2             1 F= -.27568360E+02 E0= -.27568359E+02  d E =-.189328E-05
Ge3Se14La6      1 F= -.45524739E+03 E0= -.45524739E+03  d E =-.558970E-14
Li4Ge2Se6       1 F= -.13248659E+03 E0= -.13248659E+03  d E =-.642754E-12
Li8Ge2Se8       1 F= -.17892270E+03 E0= -.17892270E+03  d E =-.673698E-12
Se12Y6La2       1 F= -.39446905E+03 E0= -.39446905E+03  d E =-.118667E-51
Li2Ge2Se14La6   1 F= -.45061715E+03 E0= -.45061715E+03  d E =-.266400E-13
Li2Y2Cl8        1 F= -.12056850E+03 E0= -.12056850E+03  d E =-.447360E-16
Y24Se45         1 F= -.12522609E+04 E0= -.12522609E+04  d E =-.102404E-25
Ge2Se2          1 F= -.56852694E+02 E0= -.56852694E+02  d E =-.164364E-07
```

A phase's energy is its E0 over its atoms, and its formation energy is that less the pure elements' in the same proportions. For the crystal that is −15.2368 − (0.0625 × (−2.3204) + 0.0625 × (−29.5418) + 0.0625 × (−20.0398) + 0.1875 × (−13.7842) + 0.5625 × (−14.1567) + 0.0625 × (−5.9489)) = −1.073 eV per atom.

| Phase | Space group | Energy (eV/atom) | Formation energy (eV/atom) | In the learned potential | Source | Wall time |
|---|---|---|---|---|---|---|
| Cl | Cmce | −5.9489 | 0.000 | 0.000 | DFT | 3 min on 16 CPU cores, with the cell's relaxation |
| La | P6_3/mmc | −29.5418 | 0.000 | 0.000 | DFT | 2 min on 16 CPU cores, with the cell's relaxation |
| Y | P6_3/mmc | −20.0398 | 0.000 | 0.000 | DFT | 3 min on 16 CPU cores, with the cell's relaxation |
| LaCl₃ | P6_3/m | −14.5528 | −2.706 | −2.689 | DFT | 2 min on 60 CPU cores, with the cell's relaxation |
| LiCl | Fm-3m | −6.1485 | −2.014 | −2.053 | DFT | 13 s on 16 CPU cores, with the cell held |
| YCl₃ | C2/m | −11.9876 | −2.516 | −2.518 | DFT | 5 min on 60 CPU cores, with the cell's relaxation |
| GeSe₂ | I-42d | −14.3354 | −0.303 | −0.326 | DFT | 5 min on 16 CPU cores, with the cell's relaxation |
| LaSe₂ | P2_1/c | −21.3322 | −2.047 | −2.027 | DFT | 5 min on 60 CPU cores, with the cell's relaxation |
| Y₂Se₃ | Pnma | −18.7111 | −2.201 | −2.194 | DFT | 7 min on 60 CPU cores, with the cell's relaxation |
| LiGeSe₂ | P-1 | −11.8403 | −0.736 | −0.766 | DFT | 17 min on 60 CPU cores, with the cell's relaxation |
| LiYSe₂ | R-3m | −14.6436 | −1.975 | −1.981 | DFT | 4 min on 16 CPU cores, with the cell's relaxation |
| Li | P6_3/mmc | −2.3204 | 0.000 | 0.000 | DFT | 3 min on 16 CPU cores, with the cell's relaxation |
| Se | P3_221 | −14.1567 | 0.000 | 0.000 | DFT | 3 min on 16 CPU cores, with the cell's relaxation |
| Ge | Fd-3m | −13.7842 | 0.000 | 0.000 | DFT | 2 min on 16 CPU cores, with the cell's relaxation |
| La₆Ge₃Se₁₄ | P3 | −19.7934 | −1.672 | −1.664 | DFT | 5 min on 60 CPU cores, with the cell held |
| Li₂GeSe₃ | Cc | −11.0405 | −0.891 | −0.926 | DFT | 13 min on 16 CPU cores, with the cell's relaxation |
| Li₄GeSe₄ | P4_2/nmc | −9.9401 | −1.085 | −1.123 | DFT | 10 min on 60 CPU cores, with the cell's relaxation |
| LaY₃Se₆ | P2_1/m | −19.7235 | −2.263 | −2.245 | DFT | 4 min on 60 CPU cores, with the cell held |
| LiLa₃GeSe₇ | P6_3 | −18.7757 | −1.790 | −1.783 | DFT | 2 min on 60 CPU cores, with the cell held |
| LiYCl₄ | I4_1/a | −10.0474 | −2.355 | −2.368 | DFT | 9 min on 16 CPU cores, with the cell's relaxation |
| Y₈Se₁₅ | C2 | −18.1487 | −1.946 | −1.946 | DFT, in PET-MAD's cell | 48 min on 60 CPU cores, with the cell held |
| GeSe | R-3m | −14.2132 | −0.243 | −0.252 | DFT | 6 min on 16 CPU cores, with the cell's relaxation |
| LiLaYGe₃Se₉Cl | P1 | −15.2368 | −1.073 |  | DFT |  |

With these settings the crystal lies 72 meV per atom above a mixture of LaCl₃, LiCl, GeSe₂, LaY₃Se₆ and LiLa₃GeSe₇, so no chemical potentials make it stable. A choice has to be made, and the one made here is to raise every other phase by those 72 meV per atom. The crystal then just touches that mixture, and the potentials can move only as far as the mixture's own can. This describes a metastable crystal that is kept from splitting, and a potential can exceed its pure element's by that much.

Writing Δμ for a potential less the pure element's, the crystal requires 0.0625 Δμ(Li) + 0.0625 Δμ(La) + 0.0625 Δμ(Y) + 0.1875 Δμ(Ge) + 0.5625 Δμ(Se) + 0.0625 Δμ(Cl) = −1.073 eV. The region's corners are these, in eV.

| Δμ(Li) | Δμ(La) | Δμ(Y) | Δμ(Ge) | Δμ(Se) | Δμ(Cl) | Phases that it touches |
|---|---|---|---|---|---|---|
| −2.27 | −5.69 | −5.17 | −0.46 | −0.12 | −1.62 | LaCl₃, LiCl, GeSe₂, LaSe₂, LaY₃Se₆, LiLa₃GeSe₇ |
| −2.15 | −5.34 | −4.82 | 0.01 | −0.35 | −1.73 | LaCl₃, LiCl, GeSe₂, LaY₃Se₆, LiLa₃GeSe₇, GeSe |

Two conditions are followed in full, each the mean of the corners at one extreme. Cl-rich, where the crystal touches LaCl₃, LiCl, GeSe₂, LaSe₂, LaY₃Se₆ and LiLa₃GeSe₇, has Δμ = −2.27 eV for Li, −5.69 eV for La, −5.17 eV for Y, −0.46 eV for Ge, −0.12 eV for Se and −1.62 eV for Cl. Cl-poor, where the crystal touches LaCl₃, LiCl, GeSe₂, LaY₃Se₆, LiLa₃GeSe₇ and GeSe, has Δμ = −2.15 eV for Li, −5.34 eV for La, −4.82 eV for Y, 0.01 eV for Ge, −0.35 eV for Se and −1.73 eV for Cl.

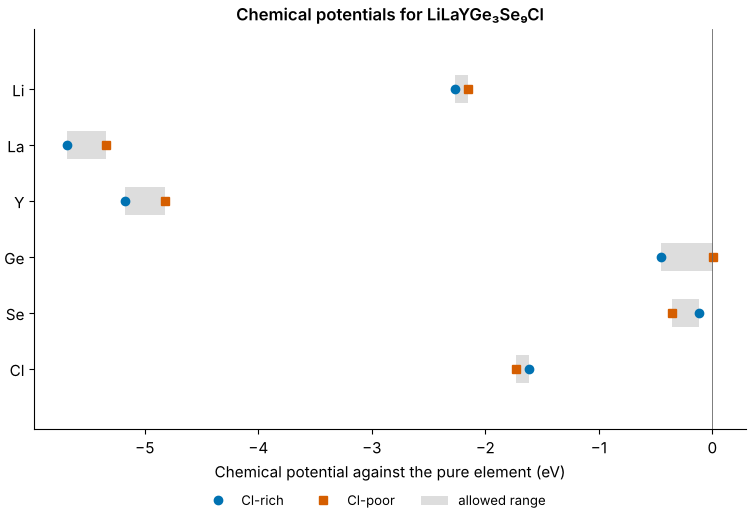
The range over which each element's chemical potential can vary, and its values under the two conditions that are used. The ranges aren't independent, since the potentials must add up to the crystal's own energy.

### Choosing each defect's site

The small cell has 64 distinct sites, and the widest corners of the atoms' Voronoi cells give 8 distinct voids. Its vectors are (12.171, 0.052, 0.003), (5.906, 10.791, 0.002) and (0.005, 0.001, 15.353) Å.

| Site | Fractional coordinates | In the small cell | Nearest atom (Å) |
|---|---|---|---|
| Li1 | 0.021 0.043 0.327 | 1 |  |
| Li2 | 0.752 0.140 0.422 | 1 |  |
| Li3 | 0.409 0.261 0.424 | 1 |  |
| Li4 | 0.020 0.043 0.518 | 1 |  |
| La1 | 0.335 0.357 0.661 | 1 |  |
| La2 | 0.975 0.793 0.424 | 1 |  |
| La3 | 0.335 0.357 0.187 | 1 |  |
| La4 | 0.335 0.353 0.924 | 1 |  |
| Y1 | 0.654 0.691 0.676 | 1 |  |
| Y2 | 0.658 0.669 0.424 | 1 |  |
| Y3 | 0.654 0.691 0.173 | 1 |  |
| Y4 | 0.655 0.692 0.924 | 1 |  |
| Ge1 | 0.016 0.518 0.547 | 1 |  |
| Ge2 | 0.016 0.518 0.302 | 1 |  |
| Ge3 | 0.486 0.998 0.551 | 1 |  |
| Ge4 | 0.486 0.998 0.298 | 1 |  |
| Ge5 | 0.538 0.473 0.799 | 1 |  |
| Ge6 | 0.547 0.469 0.549 | 1 |  |
| Ge7 | 0.014 0.523 0.050 | 1 |  |
| Ge8 | 0.014 0.524 0.799 | 1 |  |
| Ge9 | 0.484 0.999 0.050 | 1 |  |
| Ge10 | 0.484 0.999 0.799 | 1 |  |
| Ge11 | 0.547 0.469 0.300 | 1 |  |
| Ge12 | 0.538 0.473 0.050 | 1 |  |
| Se1 | 0.623 0.969 0.173 | 1 |  |
| Se2 | 0.011 0.398 0.424 | 1 |  |
| Se3 | 0.409 0.588 0.924 | 1 |  |
| Se4 | 0.412 0.587 0.672 | 1 |  |
| Se5 | 0.044 0.387 0.176 | 1 |  |
| Se6 | 0.621 0.978 0.424 | 1 |  |
| Se7 | 0.824 0.708 0.301 | 1 |  |
| Se8 | 0.824 0.709 0.548 | 1 |  |
| Se9 | 0.171 0.576 0.543 | 1 |  |
| Se10 | 0.183 0.560 0.796 | 1 |  |
| Se11 | 0.564 0.274 0.303 | 1 |  |
| Se12 | 0.564 0.274 0.545 | 1 |  |
| Se13 | 0.731 0.481 0.291 | 1 |  |
| Se14 | 0.731 0.481 0.558 | 1 |  |
| Se15 | 0.461 0.822 0.548 | 1 |  |
| Se16 | 0.455 0.824 0.800 | 1 |  |
| Se17 | 0.300 0.180 0.306 | 1 |  |
| Se18 | 0.300 0.180 0.542 | 1 |  |
| Se19 | 0.623 0.969 0.676 | 1 |  |
| Se20 | 0.041 0.389 0.924 | 1 |  |
| Se21 | 0.439 0.601 0.424 | 1 |  |
| Se22 | 0.412 0.587 0.177 | 1 |  |
| Se23 | 0.044 0.387 0.672 | 1 |  |
| Se24 | 0.619 0.972 0.924 | 1 |  |
| Se25 | 0.826 0.712 0.798 | 1 |  |
| Se26 | 0.826 0.712 0.050 | 1 |  |
| Se27 | 0.183 0.560 0.053 | 1 |  |
| Se28 | 0.171 0.576 0.306 | 1 |  |
| Se29 | 0.551 0.279 0.795 | 1 |  |
| Se30 | 0.551 0.279 0.053 | 1 |  |
| Se31 | 0.721 0.490 0.801 | 1 |  |
| Se32 | 0.721 0.490 0.048 | 1 |  |
| Se33 | 0.455 0.824 0.049 | 1 |  |
| Se34 | 0.461 0.822 0.300 | 1 |  |
| Se35 | 0.298 0.185 0.794 | 1 |  |
| Se36 | 0.298 0.184 0.054 | 1 |  |
| Cl1 | 0.908 0.199 0.423 | 1 |  |
| Cl2 | 0.151 0.881 0.423 | 1 |  |
| Cl3 | 0.874 0.980 0.548 | 1 |  |
| Cl4 | 0.874 0.979 0.299 | 1 |  |
| void 1 | 0.016 0.997 0.939 | 1 | 4.99 |
| void 2 | 0.001 0.012 0.871 | 1 | 4.97 |
| void 3 | 0.001 0.008 0.000 | 1 | 4.91 |
| void 4 | 0.986 0.063 0.821 | 1 | 4.65 |
| void 5 | 0.945 0.067 0.924 | 1 | 4.65 |
| void 6 | 0.992 0.093 0.045 | 1 | 4.37 |
| void 7 | 0.059 0.950 0.056 | 1 | 4.28 |
| void 8 | 0.063 0.947 0.787 | 1 | 4.25 |

Every vacancy, interstitial and antisite was first relaxed, shaken and neutral, in the potential PET-MAD, with the far atoms held, and the lowest site of each kind went on to DFT. Cations and anions were put on one another's sites only where their electronegativities are close. Such a potential knows no charge states, so a charged defect may prefer another site. The table gives the energy that it returned for each, in eV, with a star where the relaxation hadn't ended. The perfect supercell's was −324.291.

| Defect | Sites | Chosen |
|---|---|---|
| Li vacancy | Li1 −319.332; Li2 −319.191; Li3 −319.524; Li4 −319.328 | Li3 |
| Li interstitial | void 1 −325.966; void 2 −325.992*; void 3 −326.091*; void 4 −326.085*; void 5 −325.969; void 6 −327.564*; void 7 −327.621*; void 8 −327.515* | void 7 |
| Li-on-La antisite | La1 −315.959; La2 −315.916; La3 −315.962; La4 −315.991 | La4 |
| Li-on-Y antisite | Y1 −316.727; Y2 −316.480; Y3 −316.728; Y4 −316.644 | Y3 |
| Li-on-Ge antisite | Ge1 −320.295*; Ge2 −321.081*; Ge3 −320.830; Ge4 −320.116*; Ge5 −319.900; Ge6 −319.793; Ge7 −320.166; Ge8 −320.165; Ge9 −320.040; Ge10 −320.041; Ge11 −319.795; Ge12 −319.899 | Ge2 |
| La vacancy | La1 −310.669*; La2 −309.680*; La3 −310.657*; La4 −310.580 | La1 |
| La interstitial | void 1 −327.000; void 2 −326.633*; void 3 −326.545*; void 4 −327.875*; void 5 −326.714; void 6 −330.034*; void 7 −327.315*; void 8 −327.356* | void 6 |
| La-on-Li antisite | Li1 −329.955*; Li2 −329.867*; Li3 −330.731; Li4 −329.921* | Li3 |
| La-on-Y antisite | Y1 −324.721; Y2 −324.753; Y3 −324.717; Y4 −324.731 | Y2 |
| La-on-Ge antisite | Ge1 −327.361; Ge2 −327.385; Ge3 −327.104; Ge4 −327.084; Ge5 −327.074; Ge6 −326.815; Ge7 −327.377; Ge8 −327.377; Ge9 −327.063; Ge10 −327.077; Ge11 −326.834; Ge12 −327.070 | Ge2 |
| Y vacancy | Y1 −311.189; Y2 −310.947; Y3 −311.188; Y4 −311.100 | Y1 |
| Y interstitial | void 1 −325.919*; void 2 −325.827*; void 3 −325.710*; void 4 −325.700*; void 5 −325.877; void 6 −328.877*; void 7 −329.508; void 8 −329.498* | void 7 |
| Y-on-Li antisite | Li1 −328.978*; Li2 −329.370; Li3 −330.202; Li4 −328.981* | Li3 |
| Y-on-La antisite | La1 −323.598; La2 −323.561; La3 −323.602; La4 −323.787 | La4 |
| Y-on-Ge antisite | Ge1 −327.276; Ge2 −327.290; Ge3 −327.156; Ge4 −327.150; Ge5 −327.146; Ge6 −326.951; Ge7 −327.360; Ge8 −327.361; Ge9 −327.154; Ge10 −327.159; Ge11 −326.953; Ge12 −327.143 | Ge8 |
| Ge vacancy | Ge1 −316.737; Ge2 −314.954*; Ge3 −316.643; Ge4 −314.764*; Ge5 −316.769; Ge6 −316.829; Ge7 −316.232; Ge8 −316.239; Ge9 −315.754; Ge10 −315.753; Ge11 −315.893; Ge12 −316.754 | Ge6 |
| Ge interstitial | void 1 −324.932*; void 2 −324.901*; void 3 −324.908*; void 4 −325.048*; void 5 −325.034*; void 6 −325.057*; void 7 −324.974*; void 8 −325.040* | void 6 |
| Ge-on-Li antisite | Li1 −324.514; Li2 −324.524; Li3 −325.417; Li4 −324.521 | Li3 |
| Ge-on-La antisite | La1 −317.752; La2 −317.365; La3 −317.754; La4 −317.903 | La4 |
| Ge-on-Y antisite | Y1 −318.542; Y2 −318.472; Y3 −318.548; Y4 −318.449 | Y3 |
| Ge-on-Se antisite | Se1 −323.459; Se2 −324.075; Se3 −323.458; Se4 −323.329; Se5 −323.662; Se6 −323.370; Se7 −322.677; Se8 −322.661; Se9 −323.567; Se10 −322.988; Se11 −323.345; Se12 −323.350; Se13 −322.684; Se14 −322.686; Se15 −322.476*; Se16 −322.527; Se17 −323.886*; Se18 −323.884*; Se19 −323.451; Se20 −323.565; Se21 −323.444; Se22 −323.323; Se23 −323.662; Se24 −323.462; Se25 −322.690; Se26 −322.696; Se27 −323.017; Se28 −323.573; Se29 −322.843; Se30 −322.860; Se31 −322.668; Se32 −322.673; Se33 −322.524; Se34 −322.468*; Se35 −323.173; Se36 −323.179 | Se2 |
| Se vacancy | Se1 −318.520; Se2 −318.970; Se3 −318.405; Se4 −318.325; Se5 −318.478; Se6 −318.354; Se7 −318.586; Se8 −318.589; Se9 −319.236; Se10 −319.069; Se11 −319.390; Se12 −319.387; Se13 −318.926; Se14 −318.924; Se15 −318.756; Se16 −318.719; Se17 −319.557; Se18 −319.563; Se19 −318.517; Se20 −318.460; Se21 −318.550; Se22 −318.323; Se23 −318.483; Se24 −318.465; Se25 −318.770; Se26 −318.778; Se27 −319.067; Se28 −319.221; Se29 −319.053; Se30 −319.056; Se31 −318.908; Se32 −318.911; Se33 −318.718; Se34 −318.761; Se35 −319.075; Se36 −319.069 | Se18 |
| Se interstitial | void 1 −324.687*; void 2 −324.558*; void 3 −324.624*; void 4 −324.824*; void 5 −324.767*; void 6 −324.875*; void 7 −324.779*; void 8 −324.754* | void 6 |
| Se-on-Ge antisite | Ge1 −320.947; Ge2 −320.941; Ge3 −321.044; Ge4 −321.046; Ge5 −320.996; Ge6 −320.882; Ge7 −321.109; Ge8 −321.101; Ge9 −320.902; Ge10 −320.906; Ge11 −320.887; Ge12 −321.000 | Ge7 |
| Se-on-Cl antisite | Cl1 −323.398; Cl2 −323.300; Cl3 −323.274; Cl4 −323.278 | Cl1 |
| Cl vacancy | Cl1 −319.972; Cl2 −319.618; Cl3 −319.958*; Cl4 −319.960* | Cl1 |
| Cl interstitial | void 1 −325.140*; void 2 −325.254*; void 3 −325.262*; void 4 −326.432; void 5 −325.216; void 6 −325.567*; void 7 −325.448*; void 8 −325.471* | void 4 |
| Cl-on-Se antisite | Se1 −322.580; Se2 −322.762; Se3 −322.666; Se4 −322.682; Se5 −322.599; Se6 −322.719; Se7 −322.984; Se8 −322.982; Se9 −323.252; Se10 −323.364; Se11 −323.292; Se12 −323.289; Se13 −323.182; Se14 −323.174; Se15 −323.193; Se16 −323.170; Se17 −323.400; Se18 −323.394; Se19 −322.585; Se20 −322.633; Se21 −322.676; Se22 −322.678; Se23 −322.597; Se24 −322.610; Se25 −323.058; Se26 −323.061; Se27 −323.365; Se28 −323.252; Se29 −323.256; Se30 −323.257; Se31 −323.085; Se32 −323.086; Se33 −323.170; Se34 −323.194; Se35 −323.214; Se36 −323.214 | Se17 |

Together these 272 relaxations took 6 min of wall time on 60 CPU cores.

### How a charged supercell is read

A charged supercell has a neutralising background, and its charge meets its own images. The correction is that of Kumagai and Oba: the energy of a point charge's lattice in the permittivity above is taken away, and so is q times the constant by which the potential at the far atoms differs from that point charge's. The scatter about that constant, to which strain, shifted layers and any carrier held far from the defect also add, goes into the error bar. One thing is added to their method. A host atom whose potential misses the far atoms' median by over 1.5 V, and five times their median miss, has usually changed its charge or its bonds. So it and its nearest neighbours aren't counted among the far atoms.

Each defect's orbitals are measured from the perfect supercell's highest filled level, 0.836 eV, after aligning the two cells' mean potentials. Those well inside its gap, which ends at 1.71 eV on this scale, are listed, with the last filled and first empty ones. That highest level isn't E_v, since the supercell's one k-point misses the true band edges. In the same functional those lie at 0.20 and 0.93 eV on this scale. Atoms are numbered as in each supercell.

An orbital spans 1/Σw² atoms, where w are its shares in the atoms' spheres. The perfect supercell's highest filled and lowest empty orbitals span 6.6 and 28.6. A carrier counts as gone to a band if its orbital spans over 40% as many atoms as that band's, and lies no more than 0.35 eV into the gap from it. If the orbital closely resembles the band's own, twice that depth is allowed. An orbital that spans at most 12 atoms, and is centred within 3.2 Å of the defect, always counts as the defect's own. So does one that is mostly on a single ion, or whose band's edge is itself a level of single ions.

### The defects, one by one

Each energy's error bar adds these in quadrature, in this order: its change with the second sampling of k, the charge times the scatter of the far atoms' potentials, and the energy that the optimiser still expected to gain, or that of the last three steps where a large force was left. The sum goes up to the next 0.01 eV, unless it's within 0.003 eV of the one below, and is never under 0.01 eV. In VASP's lines F is the free energy and E0 the energy without smearing, which is the one used, and the count of steps starts again whenever the program did. Each defect's first charges were guessed from its ions' nominal charges or valence electrons, and go up to three steps towards neutral or just past it. The cheaper defects at least got a further charge where the last had a half-filled level or lost a carrier to a band, and some a second start where two charges had relaxed to different structures. Where a cation can lose or gain a lone pair, a charge two away from the nominal one was also started that way, though its carriers may have ended elsewhere, as its orbitals show. A transition level's error bar is found in the same way, from the difference of its two states' changes with k and from their other parts, over the change of charge.

The nominal charges, +1 for Li, +3 for La, +3 for Y, +4 for Ge, −2 for Se and −1 for Cl, balance the formula and choose the charges and dopants that are tried. They needn't be the ions' real ones.

#### The Li vacancy, on site Li3

##### Charge +1

VASP printed this energy after each step of the relaxation, in eV, and then these last iterations.

```
   1 F= -.97054805E+03 E0= -.97054681E+03  d E =-.248024E-02  mag=     2.0000
   1 F= -.97091268E+03 E0= -.97091268E+03  d E =-.970913E+03  mag=     2.0005
   2 F= -.97098085E+03 E0= -.97098085E+03  d E =-.970981E+03  mag=     2.0007
   3 F= -.97110305E+03 E0= -.97110305E+03  d E =-.971103E+03  mag=     2.0007
   4 F= -.97110997E+03 E0= -.97110997E+03  d E =-.971110E+03  mag=     1.9978
   5 F= -.97115831E+03 E0= -.97115831E+03  d E =-.971158E+03  mag=     1.9997
   6 F= -.97116300E+03 E0= -.97116300E+03  d E =-.971163E+03  mag=     2.0022
   7 F= -.97117278E+03 E0= -.97117278E+03  d E =-.971173E+03  mag=     2.0002
   8 F= -.97117367E+03 E0= -.97117367E+03  d E =-.971174E+03  mag=     2.0022
   9 F= -.97117919E+03 E0= -.97117919E+03  d E =-.971179E+03  mag=     2.0002
  10 F= -.97117877E+03 E0= -.97117877E+03  d E =-.971179E+03  mag=     1.9993
  11 F= -.97118073E+03 E0= -.97118073E+03  d E =-.971181E+03  mag=     2.0001
   1 F= -.97118006E+03 E0= -.97118006E+03  d E =-.145569E-31  mag=     2.0000

       N       E                     dE             d eps       ncg     rms          rms(c)
...
DAV:   8    -0.971179036275E+03   -0.13981E-03   -0.10670E-03   912   0.942E-02    0.929E-02
DAV:   9    -0.971179262379E+03   -0.22610E-03   -0.69680E-04   832   0.683E-02    0.482E-02
DAV:  10    -0.971179559448E+03   -0.29707E-03   -0.18824E-04   544   0.547E-02    0.266E-02
DAV:  11    -0.971180228476E+03   -0.66903E-03   -0.26249E-03   848   0.113E-01    0.465E-02
DAV:  12    -0.971180046559E+03    0.18192E-03   -0.20173E-03   760   0.111E-01    0.330E-02
DAV:  13    -0.971180057007E+03   -0.10448E-04   -0.10223E-03   672   0.829E-02
   1 F= -.97118006E+03 E0= -.97118006E+03  d E =-.145569E-31  mag=     2.0000

  free  energy   TOTEN  =      -971.18005701 eV
  energy  without entropy=     -971.18005701  energy(sigma->0) =     -971.18005701
```

It has 2 holes more than the nominal charges would give. It started from the perfect crystal's positions, with the bonds round one or two ions bent to hold the extra charge, slightly shaken. In 13 steps F fell by 0.63 eV, E0 ended at −971.1801 eV, and the largest force ended at 0.047 eV/Å. The cell's moment is 2.00 μB. The relaxation and the second sampling of k took 31 min of wall time on 16 CPU cores.

Its atoms are Li 1 to 3, Cl 4 to 7, Ge 8 to 19, Se 20 to 55, Y 56 to 59 and La 60 to 63. These are the relaxed atoms nearest to the defect, and any others that moved far or hold much spin, with the moments that VASP found in their spheres.

| Atom | From the defect (Å) | Offset x, y, z (Å) | Moved (Å) | Moment (μB) |
|---|---|---|---|---|
| Se30 | 2.45 | 1.89 0.22 −1.53 | 0.36 | 0.28 |
| Se31 | 2.45 | 1.90 0.22 1.53 | 0.35 | 0.28 |
| Se37 | 2.56 | −1.86 −0.90 1.51 | 0.29 | 0.27 |
| Se36 | 2.56 | −1.86 −0.90 −1.52 | 0.29 | 0.27 |
| Se25 | 3.28 | 0.88 −3.16 −0.01 | 0.07 | 0.01 |
| Ge10 | 3.49 | −0.64 −2.86 1.90 | 0.06 | 0.00 |
| Ge11 | 3.49 | −0.64 −2.85 −1.91 | 0.05 | 0.00 |
| La60 | 3.69 | −0.38 1.03 3.53 | 0.13 | 0.01 |
| La62 | 3.70 | −0.38 1.03 −3.53 | 0.14 | 0.01 |
| Li2 | 3.86 | 3.62 −1.36 −0.01 | 0.17 | 0.00 |
| Se28 | 4.06 | −1.05 3.47 1.85 | 0.12 | 0.00 |
| Se47 | 4.07 | −1.05 3.46 −1.85 | 0.12 | 0.00 |
| Ge13 | 4.15 | 2.92 2.31 1.85 | 0.11 | 0.00 |
| Ge18 | 4.16 | 2.92 2.31 −1.86 | 0.11 | 0.00 |

VASP's levels round the last filled one were these, in eV.

```
 spin component 1
 k-point     1 :       0.1880   -0.1470   -0.4170
  band No.  band energies     occupation
    187       0.3790      1.00000
    188       0.4326      1.00000
    189       0.5300      1.00000
    190       0.6245      1.00000
    191       0.6877      1.00000
    192       0.7501      1.00000
    193       2.4762      0.00000
    194       2.6180      0.00000
    195       2.7466      0.00000
    196       2.7839      0.00000
    197       2.8515      0.00000
    198       2.8765      0.00000
 spin component 2
 k-point     1 :       0.1880   -0.1470   -0.4170
  band No.  band energies     occupation
    185       0.2989      1.00000
    186       0.3389      1.00000
    187       0.4051      1.00000
    188       0.4503      1.00000
    189       0.5529      1.00000
    190       0.7007      1.00000
    191       1.4702      0.00000
    192       1.5602      0.00000
    193       2.4927      0.00000
    194       2.6366      0.00000
    195       2.7657      0.00000
    196       2.7995      0.00000
```

The mean potential at the atoms differs from the perfect cell's so that +0.108 eV is added to each, and the perfect cell's highest filled level, 0.836 eV, is taken away. The shares are from VASP's projections on the atoms.

| Spin | Band | Level (eV) | Filling | Atoms spanned | Largest shares |
|---|---|---|---|---|---|
| up | 192 | 0.02 | 1.00 | 6.8 | Se37 26%, Se36 26%, Se28 4% |
| up | 193 | 1.75 | 0.00 | 32.4 | Ge14 6%, Se39 6%, Se42 5% |
| down | 190 | −0.03 | 1.00 | 5.5 | Se28 30%, Se47 28%, Se46 7% |
| down | 191 | 0.74 | 0.00 | 3.5 | Se31 38%, Se30 37% |
| down | 192 | 0.83 | 0.00 | 3.9 | Se37 36%, Se36 36% |

VASP's potentials at the atoms were these, in eV.

```
       1 -30.4889       2 -29.9698       3 -30.4953       4 -96.4732       5 -97.1639
       6 -97.0868       7 -97.0827       8 -39.9298       9 -39.9296      10 -39.9921
      11 -39.9926      12 -39.9709      13 -39.9870      14 -39.9512      15 -39.9518
      16 -39.9597      17 -39.9596      18 -39.9868      19 -39.9692      20 -61.4155
      21 -61.1763      22 -61.3457      23 -61.4217      24 -61.4437      25 -61.4655
      26 -60.9014      27 -60.9065      28 -60.5104      29 -60.4570      30 -61.1343
      31 -61.1372      32 -60.6275      33 -60.6241      34 -60.6067      35 -60.6152
      36 -61.0519      37 -61.0497      38 -61.4157      39 -61.2959      40 -61.3746
      41 -61.4206      42 -61.4330      43 -61.3727      44 -60.6775      45 -60.6765
      46 -60.4556      47 -60.5072      48 -60.5586      49 -60.5554      50 -60.6537
      51 -60.6548      52 -60.6143      53 -60.6032      54 -60.5774      55 -60.5776
      56 -43.5797      57 -43.4923      58 -43.5821      59 -43.5653      60-108.4560
      61-108.5500      62-108.4356      63-108.2736
```

The point-charge model gives +0.163 eV for the images. Beyond 6.09 Å the 30 far atoms' potentials differ from the model's by +0.104 V, with a scatter of 0.069 V. So E_corr = 0.163 − (+1)(0.104) = +0.059 eV.

E_defect − E_perfect = −971.1801 − (−975.3983) = 4.218 eV.

With the second sampling of k the same atoms gave this.

```
   1 F= -.97080213E+03 E0= -.97080213E+03  d E =-.108027E-14  mag=     2.0000
```

There the difference is −970.8021 − (−974.9118) = 4.110 eV. The error bar is √(0.109² + 0.069² + 0.002²), which is rounded to 0.13 eV.

Against the pure elements, with E_F = 0, E_f = 4.218 + (0.059) + (−2.320) + (+1)(0.750) = 2.71 ± 0.13 eV. It becomes 2.71 + (−2.27) = 0.44 eV when Cl-rich and 2.71 + (−2.15) = 0.55 eV when Cl-poor.

##### Charge 0

VASP printed this energy after each step of the relaxation, in eV, and then these last iterations.

```
   1 F= -.96972594E+03 E0= -.96972050E+03  d E =-.108780E-01  mag=     0.2017
   1 F= -.96987047E+03 E0= -.96987047E+03  d E =-.969870E+03  mag=     0.9877
   2 F= -.96998614E+03 E0= -.96998614E+03  d E =-.969986E+03  mag=     0.9967
   3 F= -.97003161E+03 E0= -.97003161E+03  d E =-.970032E+03  mag=     0.9873
   4 F= -.97006525E+03 E0= -.97006525E+03  d E =-.970065E+03  mag=     0.9908
   5 F= -.97007016E+03 E0= -.97007016E+03  d E =-.970070E+03  mag=     0.9984
   6 F= -.97008012E+03 E0= -.97008012E+03  d E =-.970080E+03  mag=     0.9998
   7 F= -.97007990E+03 E0= -.97007990E+03  d E =-.970080E+03  mag=     1.0007
   8 F= -.97008424E+03 E0= -.97008424E+03  d E =-.970084E+03  mag=     1.0001
   9 F= -.97008415E+03 E0= -.97008415E+03  d E =-.970084E+03  mag=     1.0006
  10 F= -.97008531E+03 E0= -.97008531E+03  d E =-.970085E+03  mag=     1.0001
  11 F= -.97008522E+03 E0= -.97008522E+03  d E =-.970085E+03  mag=     1.0000
  12 F= -.97008576E+03 E0= -.97008576E+03  d E =-.970086E+03  mag=     0.9997
  13 F= -.97008557E+03 E0= -.97008557E+03  d E =-.970086E+03  mag=     0.9998
   1 F= -.97008583E+03 E0= -.97008583E+03  d E =-.290627E-32  mag=     1.0000

       N       E                     dE             d eps       ncg     rms          rms(c)
DAV:   1    -0.970124063056E+03   -0.97012E+03   -0.86407E-01  1032   0.197E+00    0.116E+00
DAV:   2    -0.970097321522E+03    0.26742E-01   -0.12581E-01  1000   0.945E-01    0.546E-01
DAV:   3    -0.970085744455E+03    0.11577E-01   -0.46735E-02  1032   0.525E-01    0.215E-01
DAV:   4    -0.970085934333E+03   -0.18988E-03   -0.18255E-02  1184   0.284E-01    0.176E-01
DAV:   5    -0.970085928417E+03    0.59168E-05   -0.19558E-03  1152   0.112E-01    0.101E-01
DAV:   6    -0.970085828908E+03    0.99508E-04   -0.32529E-04   520   0.590E-02
   1 F= -.97008583E+03 E0= -.97008583E+03  d E =-.290627E-32  mag=     1.0000

  free  energy   TOTEN  =      -970.08582891 eV
  energy  without entropy=     -970.08582891  energy(sigma->0) =     -970.08582891
```

It has 1 hole more than the nominal charges would give. It started from PET-MAD's structure, with the bonds round one or two ions bent to hold the extra charge, slightly shaken. In 15 steps F fell by 0.36 eV, E0 ended at −970.0858 eV, and the largest force ended at 0.017 eV/Å. The cell's moment is 1.00 μB. The relaxation and the second sampling of k took 35 min of wall time on 16 CPU cores.

Its atoms are Li 1 to 3, Cl 4 to 7, Ge 8 to 19, Se 20 to 55, Y 56 to 59 and La 60 to 63. These are the relaxed atoms nearest to the defect, and any others that moved far or hold much spin, with the moments that VASP found in their spheres.

| Atom | From the defect (Å) | Offset x, y, z (Å) | Moved (Å) | Moment (μB) |
|---|---|---|---|---|
| Se36 | 2.55 | −1.84 −0.88 −1.53 | 0.27 | 0.26 |
| Se37 | 2.55 | −1.84 −0.89 1.53 | 0.28 | 0.27 |
| Se31 | 2.74 | 2.01 0.11 1.86 | 0.06 | 0.01 |
| Se30 | 2.75 | 2.01 0.11 −1.87 | 0.07 | 0.01 |
| Se25 | 3.29 | 0.89 −3.17 −0.01 | 0.10 | 0.01 |
| Ge11 | 3.49 | −0.64 −2.85 −1.90 | 0.05 | 0.00 |
| Ge10 | 3.49 | −0.64 −2.86 1.89 | 0.06 | 0.00 |
| Li2 | 3.66 | 3.43 −1.25 −0.01 | 0.06 | 0.00 |
| La60 | 3.69 | −0.30 1.02 3.53 | 0.12 | 0.01 |
| La62 | 3.69 | −0.30 1.02 −3.54 | 0.13 | 0.01 |
| Se28 | 4.05 | −1.05 3.45 1.84 | 0.08 | 0.00 |
| Se47 | 4.05 | −1.06 3.44 −1.85 | 0.07 | 0.00 |
| Ge13 | 4.12 | 2.92 2.20 1.90 | 0.04 | 0.00 |
| Ge18 | 4.12 | 2.92 2.20 −1.91 | 0.04 | 0.00 |

VASP's levels round the last filled one were these, in eV.

```
 spin component 1
 k-point     1 :       0.1880   -0.1470   -0.4170
  band No.  band energies     occupation
    187       0.4466      1.00000
    188       0.5169      1.00000
    189       0.5798      1.00000
    190       0.7047      1.00000
    191       0.7441      1.00000
    192       0.9295      1.00000
    193       2.4715      0.00000
    194       2.7090      0.00000
    195       2.7516      0.00000
    196       2.7843      0.00000
    197       2.8617      0.00000
    198       2.9063      0.00000
 spin component 2
 k-point     1 :       0.1880   -0.1470   -0.4170
  band No.  band energies     occupation
    186       0.4065      1.00000
    187       0.4535      1.00000
    188       0.5330      1.00000
    189       0.5897      1.00000
    190       0.7392      1.00000
    191       0.9362      1.00000
    192       1.5273      0.00000
    193       2.4864      0.00000
    194       2.7171      0.00000
    195       2.7652      0.00000
    196       2.7970      0.00000
    197       2.8695      0.00000
```

The mean potential at the atoms differs from the perfect cell's so that +0.059 eV is added to each, and the perfect cell's highest filled level, 0.836 eV, is taken away. The shares are from VASP's projections on the atoms.

| Spin | Band | Level (eV) | Filling | Atoms spanned | Largest shares |
|---|---|---|---|---|---|
| up | 192 | 0.15 | 1.00 | 4.3 | Se31 34%, Se30 33%, Se48 5% |
| up | 193 | 1.69 | 0.00 | 28.1 | Ge14 7%, Se39 6%, Se42 5% |
| down | 191 | 0.16 | 1.00 | 4.5 | Se31 33%, Se30 32%, Se48 5% |
| down | 192 | 0.75 | 0.00 | 3.8 | Se37 36%, Se36 36% |

E_defect − E_perfect = −970.0858 − (−975.3983) = 5.312 eV.

With the second sampling of k the same atoms gave this.

```
   1 F= -.96964876E+03 E0= -.96964876E+03  d E =-.120549E-11  mag=     1.0000
```

There the difference is −969.6488 − (−974.9118) = 5.263 eV. The error bar is √(0.049² + 0.001²), which is rounded to 0.05 eV.

Against the pure elements, with E_F = 0, E_f = 5.312 + (−2.320) = 2.99 ± 0.05 eV. It becomes 2.99 + (−2.27) = 0.72 eV when Cl-rich and 2.99 + (−2.15) = 0.84 eV when Cl-poor.

##### Charge −1

VASP printed this energy after each step of the relaxation, in eV, and then these last iterations.

```
   1 F= -.96868490E+03 E0= -.96868490E+03  d E =-.272541E-23
   1 F= -.96848435E+03 E0= -.96848435E+03  d E =-.968484E+03
   2 F= -.96883928E+03 E0= -.96883928E+03  d E =-.968839E+03
   3 F= -.96870996E+03 E0= -.96870996E+03  d E =-.968710E+03
   4 F= -.96884677E+03 E0= -.96884677E+03  d E =-.968847E+03
   5 F= -.96885207E+03 E0= -.96885207E+03  d E =-.968852E+03
   6 F= -.96886846E+03 E0= -.96886846E+03  d E =-.968868E+03
   7 F= -.96886853E+03 E0= -.96886853E+03  d E =-.968869E+03
   8 F= -.96887390E+03 E0= -.96887390E+03  d E =-.968874E+03
   9 F= -.96887271E+03 E0= -.96887271E+03  d E =-.968873E+03
  10 F= -.96887518E+03 E0= -.96887518E+03  d E =-.968875E+03
  11 F= -.96887472E+03 E0= -.96887472E+03  d E =-.968875E+03
  12 F= -.96887565E+03 E0= -.96887565E+03  d E =-.968876E+03
  13 F= -.96887525E+03 E0= -.96887525E+03  d E =-.968875E+03
  14 F= -.96887579E+03 E0= -.96887579E+03  d E =-.968876E+03
   1 F= -.96887536E+03 E0= -.96887536E+03  d E =-.218548E-45

       N       E                     dE             d eps       ncg     rms          rms(c)
DAV:   1    -0.968933354527E+03   -0.96893E+03   -0.13034E+00   504   0.226E+00    0.136E+00
DAV:   2    -0.968891723693E+03    0.41631E-01   -0.18403E-01   528   0.111E+00    0.598E-01
DAV:   3    -0.968875034772E+03    0.16689E-01   -0.68160E-02   536   0.597E-01    0.228E-01
DAV:   4    -0.968875271492E+03   -0.23672E-03   -0.26547E-02   592   0.334E-01    0.159E-01
DAV:   5    -0.968875458644E+03   -0.18715E-03   -0.31519E-03   584   0.135E-01    0.119E-01
DAV:   6    -0.968875357375E+03    0.10127E-03   -0.39866E-04   296   0.608E-02
   1 F= -.96887536E+03 E0= -.96887536E+03  d E =-.218548E-45

  free  energy   TOTEN  =      -968.87535737 eV
  energy  without entropy=     -968.87535737  energy(sigma->0) =     -968.87535737
```

At this charge every ion could keep its nominal one. It started from the perfect crystal's positions, slightly shaken. In 16 steps F fell by 0.19 eV, E0 ended at −968.8754 eV, and the largest force ended at 0.041 eV/Å. Its electrons are even in number, and this run had no unpaired spins. The relaxation and the second sampling of k took 31 min of wall time on 16 CPU cores.

Its atoms are Li 1 to 3, Cl 4 to 7, Ge 8 to 19, Se 20 to 55, Y 56 to 59 and La 60 to 63. These are the relaxed atoms nearest to the defect, and any others that moved far.

| Atom | From the defect (Å) | Offset x, y, z (Å) | Moved (Å) |
|---|---|---|---|
| Se31 | 2.76 | 2.03 0.10 1.88 | 0.07 |
| Se30 | 2.77 | 2.03 0.11 −1.89 | 0.07 |
| Se36 | 2.79 | −1.91 −0.90 −1.82 | 0.11 |
| Se37 | 2.79 | −1.92 −0.90 1.82 | 0.12 |
| Se25 | 3.27 | 0.82 −3.17 0.00 | 0.14 |
| Ge11 | 3.48 | −0.70 −2.81 −1.93 | 0.09 |
| Ge10 | 3.48 | −0.70 −2.81 1.93 | 0.09 |
| Li2 | 3.64 | 3.41 −1.27 −0.01 | 0.05 |
| La60 | 3.69 | −0.32 0.96 3.55 | 0.11 |
| La62 | 3.70 | −0.32 0.96 −3.56 | 0.11 |
| Se28 | 4.02 | −1.05 3.42 1.84 | 0.04 |
| Se47 | 4.04 | −1.05 3.43 −1.86 | 0.05 |
| Ge13 | 4.12 | 2.93 2.20 1.90 | 0.06 |
| Ge18 | 4.13 | 2.93 2.20 −1.91 | 0.06 |

VASP's levels round the last filled one were these, in eV.

```
 k-point     1 :       0.1880   -0.1470   -0.4170
  band No.  band energies     occupation
    187       0.4961      2.00000
    188       0.5962      2.00000
    189       0.6944      2.00000
    190       0.7739      2.00000
    191       0.9089      2.00000
    192       1.0756      2.00000
    193       2.5088      0.00000
    194       2.7071      0.00000
    195       2.7928      0.00000
    196       2.8644      0.00000
    197       2.8833      0.00000
    198       2.9359      0.00000
```

The mean potential at the atoms differs from the perfect cell's so that +0.013 eV is added to each, and the perfect cell's highest filled level, 0.836 eV, is taken away. The shares are from VASP's projections on the atoms.

| Band | Level (eV) | Filling | Atoms spanned | Largest shares |
|---|---|---|---|---|
| 192 | 0.25 | 1.00 | 4.7 | Se36 32%, Se37 32%, Se31 3% |
| 193 | 1.69 | 0.00 | 25.8 | Ge14 8%, Se39 7%, Se24 7% |

VASP's potentials at the atoms were these, in eV.

```
       1 -30.5757       2 -30.0734       3 -30.5778       4 -96.5645       5 -97.2682
       6 -97.1138       7 -97.1184       8 -39.9507       9 -39.9490      10 -39.7702
      11 -39.7670      12 -39.9912      13 -39.7737      14 -39.9843      15 -39.9863
      16 -39.9656      17 -39.9672      18 -39.7743      19 -39.9905      20 -61.3254
      21 -61.1218      22 -61.3700      23 -61.3226      24 -61.4282      25 -61.2466
      26 -60.9042      27 -60.9049      28 -60.4792      29 -60.4781      30 -60.2107
      31 -60.2076      32 -60.4930      33 -60.4925      34 -60.4976      35 -60.6355
      36 -60.1258      37 -60.1280      38 -61.3297      39 -61.3578      40 -61.1479
      41 -61.3202      42 -61.4287      43 -61.3919      44 -60.7177      45 -60.7193
      46 -60.4723      47 -60.4755      48 -60.5182      49 -60.5152      50 -60.6830
      51 -60.6829      52 -60.6349      53 -60.4951      54 -60.5294      55 -60.5300
      56 -43.5603      57 -43.3574      58 -43.5535      59 -43.5789      60-108.2464
      61-108.5918      62-108.2372      63-108.0400
```

The point-charge model gives +0.163 eV for the images. Beyond 6.09 Å the 30 far atoms' potentials differ from the model's by +0.001 V, with a scatter of 0.031 V. So E_corr = 0.163 − (−1)(0.001) = +0.164 eV.

E_defect − E_perfect = −968.8754 − (−975.3983) = 6.523 eV.

With the second sampling of k the same atoms gave this.

```
   1 F= -.96839865E+03 E0= -.96839865E+03  d E =-.170646E-35
```

There the difference is −968.3986 − (−974.9118) = 6.513 eV. The error bar is √(0.010² + 0.031² + 0.001²), which is rounded to 0.03 eV.

Against the pure elements, with E_F = 0, E_f = 6.523 + (0.164) + (−2.320) + (−1)(0.750) = 3.62 ± 0.03 eV. It becomes 3.62 + (−2.27) = 1.35 eV when Cl-rich and 3.62 + (−2.15) = 1.47 eV when Cl-poor.

##### Its transition levels

Its lowest states cross where E_F = (2.99 − (2.71))/1 = 0.29 eV, from +1 to 0 and E_F = (3.62 − (2.99))/1 = 0.62 eV, from 0 to −1.

#### The Li interstitial, from void 7

##### Charge +1

VASP printed this energy after each step of the relaxation, in eV, and then these last iterations.

```
   1 F= -.98087176E+03 E0= -.98087176E+03  d E =-.350683E-15
   1 F= -.98081785E+03 E0= -.98081785E+03  d E =-.980818E+03
   2 F= -.98095080E+03 E0= -.98095080E+03  d E =-.980951E+03
   3 F= -.98099476E+03 E0= -.98099476E+03  d E =-.980995E+03
   4 F= -.98100629E+03 E0= -.98100629E+03  d E =-.981006E+03
   5 F= -.98102419E+03 E0= -.98102419E+03  d E =-.981024E+03
   6 F= -.98105451E+03 E0= -.98105451E+03  d E =-.981055E+03
   7 F= -.98109700E+03 E0= -.98109700E+03  d E =-.981097E+03
   8 F= -.98114864E+03 E0= -.98114864E+03  d E =-.981149E+03
   9 F= -.98120510E+03 E0= -.98120510E+03  d E =-.981205E+03
  10 F= -.98125314E+03 E0= -.98125314E+03  d E =-.981253E+03
  11 F= -.98127580E+03 E0= -.98127580E+03  d E =-.981276E+03
  12 F= -.98128949E+03 E0= -.98128949E+03  d E =-.981289E+03
  13 F= -.98130130E+03 E0= -.98130130E+03  d E =-.981301E+03
  14 F= -.98131466E+03 E0= -.98131466E+03  d E =-.981315E+03
  15 F= -.98132444E+03 E0= -.98132444E+03  d E =-.981324E+03
  16 F= -.98133185E+03 E0= -.98133185E+03  d E =-.981332E+03
  17 F= -.98133832E+03 E0= -.98133832E+03  d E =-.981338E+03
  18 F= -.98134561E+03 E0= -.98134561E+03  d E =-.981346E+03
  19 F= -.98135446E+03 E0= -.98135446E+03  d E =-.981354E+03
  20 F= -.98137159E+03 E0= -.98137159E+03  d E =-.981372E+03
  21 F= -.98139606E+03 E0= -.98139606E+03  d E =-.981396E+03
  22 F= -.98141463E+03 E0= -.98141463E+03  d E =-.981415E+03
  23 F= -.98144155E+03 E0= -.98144155E+03  d E =-.981442E+03
  24 F= -.98145794E+03 E0= -.98145794E+03  d E =-.981458E+03
  25 F= -.98148209E+03 E0= -.98148209E+03  d E =-.981482E+03
  26 F= -.98149053E+03 E0= -.98149053E+03  d E =-.981491E+03
  27 F= -.98150071E+03 E0= -.98150071E+03  d E =-.981501E+03
  28 F= -.98150236E+03 E0= -.98150236E+03  d E =-.981502E+03
  29 F= -.98150646E+03 E0= -.98150646E+03  d E =-.981506E+03
  30 F= -.98150799E+03 E0= -.98150799E+03  d E =-.981508E+03
   1 F= -.98150964E+03 E0= -.98150964E+03  d E =-.660718E-60

       N       E                     dE             d eps       ncg     rms          rms(c)
...
DAV:   7    -0.981509328678E+03   -0.73812E-03   -0.83026E-03   656   0.239E-01    0.108E-01
DAV:   8    -0.981509085130E+03    0.24355E-03   -0.62831E-03   576   0.227E-01    0.114E-01
DAV:   9    -0.981509118444E+03   -0.33314E-04   -0.13134E-03   416   0.107E-01    0.836E-02
DAV:  10    -0.981509264368E+03   -0.14592E-03   -0.22458E-04   264   0.662E-02    0.456E-02
DAV:  11    -0.981509659398E+03   -0.39503E-03   -0.15423E-03   496   0.107E-01    0.391E-02
DAV:  12    -0.981509636764E+03    0.22634E-04   -0.27873E-04   256   0.712E-02
   1 F= -.98150964E+03 E0= -.98150964E+03  d E =-.660718E-60

  free  energy   TOTEN  =      -981.50963676 eV
  energy  without entropy=     -981.50963676  energy(sigma->0) =     -981.50963676
```

At this charge every ion could keep its nominal one. It started from PET-MAD's structure, slightly shaken. In 32 steps F fell by 0.64 eV, E0 ended at −981.5096 eV, and the largest force ended at 0.034 eV/Å. Its electrons are even in number, and this run had no unpaired spins. The relaxation and the second sampling of k took 55 min of wall time on 16 CPU cores.

Its atoms are Li 1 to 5, Cl 6 to 9, Ge 10 to 21, Se 22 to 57, Y 58 to 61 and La 62 to 65. These are the relaxed atoms nearest to the defect, and any others that moved far.

| Atom | From the defect (Å) | Offset x, y, z (Å) | Moved (Å) |
|---|---|---|---|
| Li5 (the defect's) | 0.00 | 0.00 0.00 0.00 |  |
| Cl9 | 2.36 | −0.04 1.97 1.30 | 1.10 |
| Se49 | 2.68 | 0.56 −1.73 1.97 | 0.12 |
| Se48 | 2.68 | 0.63 −1.82 −1.87 | 0.06 |
| Se47 | 3.31 | −2.72 −0.22 −1.87 | 0.08 |
| Se28 | 3.42 | −2.80 −0.29 1.95 | 0.07 |
| Ge16 | 3.43 | −1.66 −2.31 −1.93 | 0.12 |
| Ge11 | 3.52 | −1.69 −2.39 1.95 | 0.15 |
| La63 | 3.91 | −0.40 0.65 3.84 | 0.07 |
| Se43 | 3.94 | 3.62 −1.53 0.03 | 0.03 |
| Li1 | 4.21 | 1.81 3.12 2.18 | 0.40 |
| Se26 | 4.31 | −2.08 −3.78 0.00 | 0.11 |
| La64 | 4.33 | 1.36 −4.11 0.15 | 0.11 |
| Se22 | 4.51 | −3.69 2.59 −0.04 | 0.02 |
| Cl6 | 6.02 | 0.98 4.89 3.37 | 0.48 |

VASP's levels round the last filled one were these, in eV.

```
 k-point     1 :       0.1880   -0.1470   -0.4170
  band No.  band energies     occupation
    187       0.4809      2.00000
    188       0.5440      2.00000
    189       0.5875      2.00000
    190       0.6788      2.00000
    191       0.7403      2.00000
    192       0.8991      2.00000
    193       2.5656      0.00000
    194       2.8000      0.00000
    195       2.8400      0.00000
    196       2.9104      0.00000
    197       2.9529      0.00000
    198       3.0052      0.00000
```

The mean potential at the atoms differs from the perfect cell's so that −0.037 eV is added to each, and the perfect cell's highest filled level, 0.836 eV, is taken away. The shares are from VASP's projections on the atoms.

| Band | Level (eV) | Filling | Atoms spanned | Largest shares |
|---|---|---|---|---|
| 192 | 0.03 | 1.00 | 5.6 | Se39 30%, Se38 28%, Se56 5% |
| 193 | 1.69 | 0.00 | 24.4 | Ge16 8%, Se26 8%, Se41 7% |

VASP's potentials at the atoms were these, in eV.

```
       1 -30.5528       2 -30.0229       3 -30.2351       4 -30.5079       5 -30.9007
       6 -96.5042       7 -97.1565       8 -97.1403       9 -97.2650      10 -39.8830
      11 -39.9879      12 -39.7815      13 -39.7737      14 -39.8120      15 -39.7657
      16 -39.9500      17 -39.8336      18 -39.8236      19 -39.7883      20 -39.7975
      21 -39.8501      22 -61.2634      23 -61.1501      24 -61.2136      25 -61.2155
      26 -61.3871      27 -61.2699      28 -60.9275      29 -60.8337      30 -60.4913
      31 -60.3453      32 -60.3799      33 -60.3430      34 -60.4353      35 -60.4500
      36 -60.4332      37 -60.4300      38 -60.2532      39 -60.2138      40 -61.2169
      41 -61.2954      42 -61.1690      43 -61.2617      44 -61.3211      45 -61.2417
      46 -60.5542      47 -60.7187      48 -60.6140      49 -60.6620      50 -60.3629
      51 -60.4033      52 -60.4906      53 -60.5143      54 -60.4674      55 -60.4653
      56 -60.3794      57 -60.4249      58 -43.4295      59 -43.3731      60 -43.4493
      61 -43.4231      62-108.0720      63-108.7508      64-108.1890      65-107.9915
```

The point-charge model gives +0.163 eV for the images. Beyond 6.09 Å the 36 far atoms' potentials differ from the model's by −0.014 V, with a scatter of 0.034 V. So E_corr = 0.163 − (+1)(−0.014) = +0.177 eV.

E_defect − E_perfect = −981.5096 − (−975.3983) = −6.111 eV.

With the second sampling of k the same atoms gave this.

```
   1 F= -.98101186E+03 E0= -.98101186E+03  d E =-.125559E-26
```

There the difference is −981.0119 − (−974.9118) = −6.100 eV. The error bar is √(0.011² + 0.034² + 0.002²), which is rounded to 0.04 eV.

Against the pure elements, with E_F = 0, E_f = −6.111 + (0.177) − (−2.320) + (+1)(0.750) = −2.86 ± 0.04 eV. It becomes −2.86 − (−2.27) = −0.60 eV when Cl-rich and −2.86 − (−2.15) = −0.71 eV when Cl-poor.

##### Charge 0

VASP printed this energy after each step of the relaxation, in eV, and then these last iterations.

```
   1 F= -.97822782E+03 E0= -.97822782E+03  d E =-.853397E-07  mag=     0.9999
   1 F= -.97830015E+03 E0= -.97830015E+03  d E =-.978300E+03  mag=     1.0000
   2 F= -.97851618E+03 E0= -.97851618E+03  d E =-.978516E+03  mag=     1.0000
   3 F= -.97850851E+03 E0= -.97850851E+03  d E =-.978509E+03  mag=     1.0000
   4 F= -.97861298E+03 E0= -.97861298E+03  d E =-.978613E+03  mag=     1.0000
   5 F= -.97861287E+03 E0= -.97861287E+03  d E =-.978613E+03  mag=     1.0000
   6 F= -.97864797E+03 E0= -.97864797E+03  d E =-.978648E+03  mag=     1.0000
   7 F= -.97867472E+03 E0= -.97867472E+03  d E =-.978675E+03  mag=     1.0000
   8 F= -.97871807E+03 E0= -.97871807E+03  d E =-.978718E+03  mag=     1.0000
   9 F= -.97876499E+03 E0= -.97876499E+03  d E =-.978765E+03  mag=     1.0000
  10 F= -.97881042E+03 E0= -.97881042E+03  d E =-.978810E+03  mag=     1.0000
  11 F= -.97885245E+03 E0= -.97885245E+03  d E =-.978852E+03  mag=     1.0000
  12 F= -.97888331E+03 E0= -.97888331E+03  d E =-.978883E+03  mag=     1.0000
  13 F= -.97890318E+03 E0= -.97890318E+03  d E =-.978903E+03  mag=     1.0000
  14 F= -.97892802E+03 E0= -.97892802E+03  d E =-.978928E+03  mag=     1.0000
  15 F= -.97896731E+03 E0= -.97896731E+03  d E =-.978967E+03  mag=     1.0000
  16 F= -.97899573E+03 E0= -.97899573E+03  d E =-.978996E+03  mag=     1.0000
  17 F= -.97902826E+03 E0= -.97902826E+03  d E =-.979028E+03  mag=     1.0000
  18 F= -.97905098E+03 E0= -.97905098E+03  d E =-.979051E+03  mag=     1.0000
  19 F= -.97906370E+03 E0= -.97906370E+03  d E =-.979064E+03  mag=     1.0000
  20 F= -.97907302E+03 E0= -.97907302E+03  d E =-.979073E+03  mag=     1.0000
  21 F= -.97907752E+03 E0= -.97907752E+03  d E =-.979078E+03  mag=     1.0000
  22 F= -.97908037E+03 E0= -.97908037E+03  d E =-.979080E+03  mag=     1.0000
  23 F= -.97908128E+03 E0= -.97908128E+03  d E =-.979081E+03  mag=     1.0000
   1 F= -.97908143E+03 E0= -.97908143E+03  d E =-.199860E-28  mag=     1.0000

       N       E                     dE             d eps       ncg     rms          rms(c)
...
DAV:   3    -0.979080829490E+03    0.42663E-01   -0.11869E-01  1136   0.905E-01    0.390E-01
DAV:   4    -0.979081497133E+03   -0.66764E-03   -0.81007E-02  1240   0.607E-01    0.294E-01
DAV:   5    -0.979081528156E+03   -0.31023E-04   -0.11366E-02  1304   0.298E-01    0.284E-01
DAV:   6    -0.979081341483E+03    0.18667E-03   -0.27911E-03  1184   0.146E-01    0.140E-01
DAV:   7    -0.979081326120E+03    0.15363E-04   -0.26314E-03  1128   0.138E-01    0.583E-02
DAV:   8    -0.979081429135E+03   -0.10302E-03   -0.76368E-04   704   0.103E-01
   1 F= -.97908143E+03 E0= -.97908143E+03  d E =-.199860E-28  mag=     1.0000

  free  energy   TOTEN  =      -979.08142914 eV
  energy  without entropy=     -979.08142914  energy(sigma->0) =     -979.08142914
```

It has 1 electron more than the nominal charges would give. It started from PET-MAD's structure, with the bonds round one or two ions bent to hold the extra charge, slightly shaken. In 25 steps F fell by 0.85 eV, E0 ended at −979.0814 eV, and the largest force ended at 0.033 eV/Å. The cell's moment is 1.00 μB. The relaxation and the second sampling of k took 69 min of wall time on 16 CPU cores.

Its atoms are Li 1 to 5, Cl 6 to 9, Ge 10 to 21, Se 22 to 57, Y 58 to 61 and La 62 to 65. These are the relaxed atoms nearest to the defect, and any others that moved far or hold much spin, with the moments that VASP found in their spheres.

| Atom | From the defect (Å) | Offset x, y, z (Å) | Moved (Å) | Moment (μB) |
|---|---|---|---|---|
| Li5 (the defect's) | 0.00 | 0.00 0.00 0.00 |  | 0.00 |
| Cl9 | 2.42 | 0.28 2.02 1.29 | 1.04 | 0.00 |
| Se48 | 2.73 | 0.94 −1.82 −1.80 | 0.21 | 0.03 |
| Se49 | 2.81 | 0.99 −1.65 2.04 | 0.10 | 0.00 |
| Se47 | 2.95 | −2.31 −0.17 −1.83 | 0.08 | 0.08 |
| Se28 | 3.11 | −2.36 −0.31 2.00 | 0.13 | 0.00 |
| Ge16 | 3.37 | −1.39 −2.42 −1.89 | 0.35 | 0.16 |
| Ge11 | 3.43 | −1.22 −2.42 2.09 | 0.24 | 0.01 |
| La63 | 3.90 | 0.00 0.71 3.84 | 0.02 | 0.00 |
| Se22 | 4.18 | −3.25 2.63 0.01 | 0.03 | 0.01 |
| Se26 | 4.21 | −1.61 −3.87 0.30 | 0.37 | 0.12 |
| Se43 | 4.29 | 4.02 −1.49 0.08 | 0.07 | 0.00 |
| Li1 | 4.36 | 2.16 3.16 2.09 | 0.41 | 0.00 |
| La64 | 4.38 | 1.71 −4.02 0.21 | 0.09 | 0.00 |
| Se41 | 5.77 | −1.65 −3.74 −4.07 | 0.27 | 0.12 |
| Cl6 | 6.12 | 1.44 4.93 3.34 | 0.52 | 0.00 |

VASP's levels round the last filled one were these, in eV.

```
 spin component 1
 k-point     1 :       0.1880   -0.1470   -0.4170
  band No.  band energies     occupation
    188       0.5488      1.00000
    189       0.6305      1.00000
    190       0.7060      1.00000
    191       0.7475      1.00000
    192       0.9185      1.00000
    193       2.1058      1.00000
    194       2.7570      0.00000
    195       2.8133      0.00000
    196       2.9406      0.00000
    197       2.9897      0.00000
    198       3.0548      0.00000
    199       3.0961      0.00000
 spin component 2
 k-point     1 :       0.1880   -0.1470   -0.4170
  band No.  band energies     occupation
    187       0.4997      1.00000
    188       0.5593      1.00000
    189       0.6467      1.00000
    190       0.7131      1.00000
    191       0.7564      1.00000
    192       0.9370      1.00000
    193       2.5377      0.00000
    194       2.7714      0.00000
    195       2.8527      0.00000
    196       2.9529      0.00000
    197       3.0020      0.00000
    198       3.0695      0.00000
```

The mean potential at the atoms differs from the perfect cell's so that −0.082 eV is added to each, and the perfect cell's highest filled level, 0.836 eV, is taken away. The shares are from VASP's projections on the atoms.

| Spin | Band | Level (eV) | Filling | Atoms spanned | Largest shares |
|---|---|---|---|---|---|
| up | 193 | 1.19 | 1.00 | 7.8 | Ge16 24%, Se26 16%, Se41 16% |
| up | 194 | 1.84 | 0.00 | 29.8 | Ge12 7%, Ge21 7%, Ge14 5% |
| down | 192 | 0.02 | 1.00 | 6.2 | Se38 29%, Se39 27%, Se56 5% |
| down | 193 | 1.62 | 0.00 | 13.6 | Ge16 18%, Se26 11%, Se41 11% |

E_defect − E_perfect = −979.0814 − (−975.3983) = −3.683 eV.

With the second sampling of k the same atoms gave this.

```
   1 F= -.97882603E+03 E0= -.97882603E+03  d E =-.122937E-14  mag=     1.0000
```

There the difference is −978.8260 − (−974.9118) = −3.914 eV. The error bar is √(0.231² + 0.001²), which is rounded to 0.23 eV.

Against the pure elements, with E_F = 0, E_f = −3.683 − (−2.320) = −1.36 ± 0.23 eV. It becomes −1.36 − (−2.27) = 0.91 eV when Cl-rich and −1.36 − (−2.15) = 0.79 eV when Cl-poor.

##### Charge −1

VASP printed this energy after each step of the relaxation, in eV, and then these last iterations.

```
   1 F= -.97554210E+03 E0= -.97554207E+03  d E =-.515423E-04
   1 F= -.97565868E+03 E0= -.97565868E+03  d E =-.975659E+03
   2 F= -.97598495E+03 E0= -.97598495E+03  d E =-.975985E+03
   3 F= -.97622403E+03 E0= -.97622403E+03  d E =-.976224E+03
   4 F= -.97631793E+03 E0= -.97631793E+03  d E =-.976318E+03
   5 F= -.97639100E+03 E0= -.97639100E+03  d E =-.976391E+03
   6 F= -.97641395E+03 E0= -.97641395E+03  d E =-.976414E+03
   7 F= -.97645430E+03 E0= -.97645430E+03  d E =-.976454E+03
   8 F= -.97651123E+03 E0= -.97651123E+03  d E =-.976511E+03
   9 F= -.97656160E+03 E0= -.97656160E+03  d E =-.976562E+03
  10 F= -.97660943E+03 E0= -.97660943E+03  d E =-.976609E+03
  11 F= -.97665407E+03 E0= -.97665407E+03  d E =-.976654E+03
  12 F= -.97669387E+03 E0= -.97669387E+03  d E =-.976694E+03
  13 F= -.97673879E+03 E0= -.97673879E+03  d E =-.976739E+03
  14 F= -.97677134E+03 E0= -.97677134E+03  d E =-.976771E+03
  15 F= -.97678740E+03 E0= -.97678740E+03  d E =-.976787E+03
  16 F= -.97679870E+03 E0= -.97679870E+03  d E =-.976799E+03
  17 F= -.97680338E+03 E0= -.97680338E+03  d E =-.976803E+03
  18 F= -.97680843E+03 E0= -.97680843E+03  d E =-.976808E+03
  19 F= -.97681091E+03 E0= -.97681091E+03  d E =-.976811E+03
  20 F= -.97681311E+03 E0= -.97681311E+03  d E =-.976813E+03
   1 F= -.97681303E+03 E0= -.97681303E+03  d E =-.348804E-11

       N       E                     dE             d eps       ncg     rms          rms(c)
...
DAV:   3    -0.976814434650E+03    0.76857E-01   -0.20666E-01   584   0.132E+00    0.625E-01
DAV:   4    -0.976812363763E+03    0.20709E-02   -0.14894E-01   640   0.888E-01    0.472E-01
DAV:   5    -0.976813285104E+03   -0.92134E-03   -0.19954E-02   624   0.387E-01    0.417E-01
DAV:   6    -0.976812903085E+03    0.38202E-03   -0.33872E-03   680   0.169E-01    0.184E-01
DAV:   7    -0.976813039832E+03   -0.13675E-03   -0.23569E-03   568   0.130E-01    0.866E-02
DAV:   8    -0.976813030979E+03    0.88524E-05   -0.68108E-04   384   0.105E-01
   1 F= -.97681303E+03 E0= -.97681303E+03  d E =-.348804E-11

  free  energy   TOTEN  =      -976.81303098 eV
  energy  without entropy=     -976.81303098  energy(sigma->0) =     -976.81303098
```

It has 2 electrons more than the nominal charges would give. It started from PET-MAD's structure, slightly shaken. In 22 steps F fell by 1.27 eV, E0 ended at −976.8130 eV, and the largest force ended at 0.036 eV/Å. Its electrons are even in number, and this run had no unpaired spins. The relaxation and the second sampling of k took 29 min of wall time on 16 CPU cores.

Its atoms are Li 1 to 5, Cl 6 to 9, Ge 10 to 21, Se 22 to 57, Y 58 to 61 and La 62 to 65. These are the relaxed atoms nearest to the defect, and any others that moved far.

| Atom | From the defect (Å) | Offset x, y, z (Å) | Moved (Å) |
|---|---|---|---|
| Li5 (the defect's) | 0.00 | 0.00 0.00 0.00 |  |
| Cl9 | 2.45 | 0.48 2.02 1.30 | 1.12 |
| Se48 | 2.66 | 0.92 −1.87 −1.65 | 0.45 |
| Se47 | 2.82 | −2.13 −0.03 −1.85 | 0.07 |
| Se28 | 2.96 | −2.12 −0.33 2.05 | 0.20 |
| Se49 | 3.02 | 1.21 −1.67 2.21 | 0.18 |
| Ge16 | 3.41 | −1.51 −2.50 −1.76 | 0.67 |
| Ge11 | 3.47 | −0.99 −2.47 2.23 | 0.35 |
| La63 | 3.96 | 0.18 0.75 3.88 | 0.04 |
| Se22 | 4.04 | −3.02 2.69 0.07 | 0.05 |
| Y60 | 4.29 | −4.27 −0.35 0.02 | 0.08 |
| Se26 | 4.32 | −1.34 −4.06 0.63 | 0.71 |
| Se43 | 4.39 | 4.15 −1.45 0.17 | 0.13 |
| La64 | 4.41 | 1.84 −3.99 0.31 | 0.16 |
| Li1 | 4.49 | 2.33 3.21 2.12 | 0.43 |
| Se41 | 5.73 | −1.50 −3.70 −4.10 | 0.37 |
| Cl6 | 6.21 | 1.58 4.94 3.40 | 0.55 |

VASP's levels round the last filled one were these, in eV.

```
 k-point     1 :       0.1880   -0.1470   -0.4170
  band No.  band energies     occupation
    188       0.5919      2.00000
    189       0.6999      2.00000
    190       0.7383      2.00000
    191       0.8309      2.00000
    192       0.9875      2.00000
    193       1.9812      2.00000
    194       2.7326      0.00000
    195       2.8110      0.00000
    196       2.9275      0.00000
    197       2.9977      0.00000
    198       3.0675      0.00000
    199       3.1388      0.00000
```

The mean potential at the atoms differs from the perfect cell's so that −0.126 eV is added to each, and the perfect cell's highest filled level, 0.836 eV, is taken away. The shares are from VASP's projections on the atoms.

| Band | Level (eV) | Filling | Atoms spanned | Largest shares |
|---|---|---|---|---|
| 193 | 1.02 | 1.00 | 8.4 | Ge16 21%, Se26 19%, Se47 13% |
| 194 | 1.77 | 0.00 | 27.7 | Ge12 9%, Ge21 6%, Ge14 5% |

VASP's potentials at the atoms were these, in eV.

```
       1 -30.7422       2 -30.2203       3 -30.2706       4 -30.6255       5 -30.7438
       6 -96.7116       7 -97.2827       8 -97.1912       9 -97.3105      10 -39.7339
      11 -39.6374      12 -39.8724      13 -39.5882      14 -39.8681      15 -39.8771
      16 -38.5171      17 -39.5271      18 -39.8287      19 -39.7114      20 -39.8305
      21 -39.8078      22 -61.1721      23 -61.0333      24 -61.1980      25 -61.2958
      26 -60.3568      27 -61.2699      28 -60.8634      29 -60.8436      30 -60.5113
      31 -60.2525      32 -60.3693      33 -60.4726      34 -60.4633      35 -60.5652
      36 -60.5246      37 -60.4349      38 -60.1621      39 -60.2906      40 -61.2227
      41 -60.4444      42 -61.2567      43 -61.2175      44 -61.1969      45 -61.1842
      46 -60.4583      47 -59.9425      48 -59.8874      49 -60.5070      50 -60.3670
      51 -60.2974      52 -60.5253      53 -60.5130      54 -60.4532      55 -60.4274
      56 -60.3380      57 -60.3747      58 -43.4694      59 -43.4545      60 -43.3355
      61 -43.3100      62-108.1182      63-108.7519      64-107.8848      65-107.7977
```

The point-charge model gives +0.163 eV for the images. Beyond 6.09 Å the 35 far atoms' potentials differ from the model's by −0.115 V, with a scatter of 0.113 V. So E_corr = 0.163 − (−1)(−0.115) = +0.048 eV.

E_defect − E_perfect = −976.8130 − (−975.3983) = −1.415 eV.

With the second sampling of k the same atoms gave this.

```
   1 F= -.97656353E+03 E0= -.97656353E+03  d E =-.582692E-13
```

There the difference is −976.5635 − (−974.9118) = −1.652 eV. The error bar is √(0.237² + 0.113² + 0.002²), which is rounded to 0.26 eV.

Against the pure elements, with E_F = 0, E_f = −1.415 + (0.048) − (−2.320) + (−1)(0.750) = 0.20 ± 0.26 eV. It becomes 0.20 − (−2.27) = 2.47 eV when Cl-rich and 0.20 − (−2.15) = 2.36 eV when Cl-poor.

##### Its transition levels

Of these states, that at +1 is lowest for every Fermi level in the gap.

#### The Li-on-La antisite, on site La4

##### Charge 0

VASP printed this energy after each step of the relaxation, in eV, and then these last iterations.

```
   1 F= -.94232173E+03 E0= -.94232121E+03  d E =-.103978E-02  mag=     2.0002
   1 F= -.94257822E+03 E0= -.94257819E+03  d E =-.942578E+03  mag=     2.0000
   2 F= -.94268404E+03 E0= -.94268359E+03  d E =-.942684E+03  mag=     1.9576
   3 F= -.94272085E+03 E0= -.94272079E+03  d E =-.942721E+03  mag=     1.9951
   4 F= -.94277099E+03 E0= -.94277098E+03  d E =-.942771E+03  mag=     1.9998
   5 F= -.94280285E+03 E0= -.94280285E+03  d E =-.942803E+03  mag=     2.0001
   6 F= -.94283125E+03 E0= -.94283125E+03  d E =-.942831E+03  mag=     1.9997
   7 F= -.94284728E+03 E0= -.94284728E+03  d E =-.942847E+03  mag=     1.9996
   8 F= -.94285546E+03 E0= -.94285546E+03  d E =-.942855E+03  mag=     1.9989
   9 F= -.94286348E+03 E0= -.94286348E+03  d E =-.942863E+03  mag=     1.9975
  10 F= -.94286717E+03 E0= -.94286717E+03  d E =-.942867E+03  mag=     1.9992
  11 F= -.94287212E+03 E0= -.94287212E+03  d E =-.942872E+03  mag=     1.9999
  12 F= -.94287406E+03 E0= -.94287406E+03  d E =-.942874E+03  mag=     2.0031
  13 F= -.94287679E+03 E0= -.94287679E+03  d E =-.942877E+03  mag=     2.0004
  14 F= -.94287869E+03 E0= -.94287869E+03  d E =-.942879E+03  mag=     1.9999
  15 F= -.94288036E+03 E0= -.94288036E+03  d E =-.942880E+03  mag=     2.0001
  16 F= -.94288094E+03 E0= -.94288094E+03  d E =-.942881E+03  mag=     2.0000
   1 F= -.94288086E+03 E0= -.94288086E+03  d E =-.330412E-44  mag=     2.0000

       N       E                     dE             d eps       ncg     rms          rms(c)
...
DAV:   5    -0.942881451215E+03   -0.35603E-03   -0.18081E-02  1136   0.329E-01    0.259E-01
DAV:   6    -0.942881010785E+03    0.44043E-03   -0.27773E-03  1240   0.144E-01    0.115E-01
DAV:   7    -0.942880814415E+03    0.19637E-03   -0.14100E-03   920   0.113E-01    0.597E-02
DAV:   8    -0.942881021118E+03   -0.20670E-03   -0.41028E-03   888   0.165E-01    0.662E-02
DAV:   9    -0.942880775382E+03    0.24574E-03   -0.37375E-03   824   0.150E-01    0.530E-02
DAV:  10    -0.942880862877E+03   -0.87496E-04   -0.25361E-04   552   0.607E-02
   1 F= -.94288086E+03 E0= -.94288086E+03  d E =-.330412E-44  mag=     2.0000

  free  energy   TOTEN  =      -942.88086288 eV
  energy  without entropy=     -942.88086288  energy(sigma->0) =     -942.88086288
```

It has 2 holes more than the nominal charges would give. It started from PET-MAD's structure, with the bonds round one or two ions bent to hold the extra charge, slightly shaken. In 18 steps F fell by 0.56 eV, E0 ended at −942.8809 eV, and the largest force ended at 0.041 eV/Å. The cell's moment is 2.00 μB. The relaxation and the second sampling of k took 58 min of wall time on 16 CPU cores.

Its atoms are Li 1 to 5, Cl 6 to 9, Ge 10 to 21, Se 22 to 57, Y 58 to 61 and La 62 to 64. These are the relaxed atoms nearest to the defect, and any others that moved far or hold much spin, with the moments that VASP found in their spheres.

| Atom | From the defect (Å) | Offset x, y, z (Å) | Moved (Å) | Moment (μB) |
|---|---|---|---|---|
| Li5 (the defect's) | 0.00 | 0.00 0.00 0.00 | 0.54 | 0.00 |
| Se50 | 2.64 | 1.80 −0.52 −1.86 | 0.14 | 0.01 |
| Se51 | 2.64 | 1.80 −0.52 1.86 | 0.14 | 0.01 |
| Se57 | 2.89 | −1.85 −1.57 1.56 | 0.44 | 0.27 |
| Se56 | 2.89 | −1.86 −1.57 −1.56 | 0.44 | 0.27 |
| Se48 | 3.03 | −1.09 2.40 1.49 | 0.49 | 0.27 |
| Se31 | 3.04 | −1.10 2.40 −1.51 | 0.46 | 0.27 |
| Ge14 | 3.70 | 2.75 1.57 −1.91 | 0.05 | 0.00 |
| Ge21 | 3.70 | 2.75 1.57 1.91 | 0.05 | 0.00 |
| Se24 | 3.70 | 2.18 3.00 0.00 | 0.41 | 0.00 |
| La64 | 3.79 | −0.38 0.31 3.76 | 0.28 | 0.02 |
| La62 | 3.80 | −0.38 0.29 −3.77 | 0.28 | 0.02 |
| Se45 | 4.03 | 0.85 −3.94 0.00 | 0.17 | 0.01 |
| Ge18 | 4.09 | −0.68 −3.57 1.86 | 0.10 | −0.01 |
| Se41 | 4.30 | −4.24 0.70 0.00 | 0.38 | 0.01 |
| Li3 | 7.68 | −0.28 −0.31 7.67 | 0.42 | 0.00 |

VASP's levels round the last filled one were these, in eV.

```
 spin component 1
 k-point     1 :       0.1880   -0.1470   -0.4170
  band No.  band energies     occupation
    183       0.3655      1.00000
    184       0.4185      1.00000
    185       0.4427      1.00000
    186       0.4738      1.00000
    187       0.5780      1.00000
    188       0.6350      1.00000
    189       2.3053      0.00000
    190       2.5958      0.00000
    191       2.6337      0.00000
    192       2.6716      0.00000
    193       2.8016      0.00000
    194       2.8380      0.00000
 spin component 2
 k-point     1 :       0.1880   -0.1470   -0.4170
  band No.  band energies     occupation
    181       0.3133      1.00000
    182       0.3507      1.00000
    183       0.4063      1.00000
    184       0.4607      1.00000
    185       0.4967      1.00000
    186       0.6435      1.00000
    187       1.1952      0.00000
    188       1.4044      0.00000
    189       2.3324      0.00000
    190       2.6186      0.00000
    191       2.6506      0.00000
    192       2.6929      0.00000
```

The mean potential at the atoms differs from the perfect cell's so that +0.202 eV is added to each, and the perfect cell's highest filled level, 0.836 eV, is taken away. The shares are from VASP's projections on the atoms.

| Spin | Band | Level (eV) | Filling | Atoms spanned | Largest shares |
|---|---|---|---|---|---|
| up | 188 | 0.00 | 1.00 | 7.8 | Se51 22%, Se50 21%, Se33 13% |
| up | 189 | 1.67 | 0.00 | 20.9 | Ge10 10%, Se44 8%, Se26 8% |
| down | 186 | 0.01 | 1.00 | 7.3 | Se51 24%, Se50 22%, Se33 13% |
| down | 187 | 0.56 | 0.00 | 3.9 | Se57 36%, Se56 35% |
| down | 188 | 0.77 | 0.00 | 3.8 | Se31 36%, Se48 36%, La62 4% |

E_defect − E_perfect = −942.8809 − (−975.3983) = 32.517 eV.

With the second sampling of k the same atoms gave this.

```
   1 F= -.94254087E+03 E0= -.94254087E+03  d E =-.162655E-19  mag=     2.0000
```

There the difference is −942.5409 − (−974.9118) = 32.371 eV. The error bar is √(0.146² + 0.001²), which is rounded to 0.15 eV.

Against the pure elements, with E_F = 0, E_f = 32.517 − (−2.320) + (−29.542) = 5.30 ± 0.15 eV. It becomes 5.30 − (−2.27) + (−5.69) = 1.88 eV when Cl-rich and 5.30 − (−2.15) + (−5.34) = 2.11 eV when Cl-poor.

##### Charge −1

VASP printed this energy after each step of the relaxation, in eV, and then these last iterations.

```
   1 F= -.94114103E+03 E0= -.94113828E+03  d E =-.550479E-02  mag=     0.9999
   1 F= -.94157442E+03 E0= -.94157409E+03  d E =-.941574E+03  mag=     1.0000
   2 F= -.94171331E+03 E0= -.94171257E+03  d E =-.941713E+03  mag=     1.0008
   3 F= -.94175871E+03 E0= -.94175836E+03  d E =-.941759E+03  mag=     1.0000
   4 F= -.94181531E+03 E0= -.94181503E+03  d E =-.941815E+03  mag=     1.0004
   5 F= -.94183033E+03 E0= -.94183000E+03  d E =-.941830E+03  mag=     0.9999
   6 F= -.94187630E+03 E0= -.94187624E+03  d E =-.941876E+03  mag=     0.9999
   7 F= -.94182440E+03 E0= -.94182440E+03  d E =-.941824E+03  mag=     1.0002
   8 F= -.94194009E+03 E0= -.94194009E+03  d E =-.941940E+03  mag=     1.0000
   9 F= -.94196489E+03 E0= -.94196489E+03  d E =-.941965E+03  mag=     1.0003
  10 F= -.94199983E+03 E0= -.94199983E+03  d E =-.942000E+03  mag=     0.9998
  11 F= -.94200699E+03 E0= -.94200699E+03  d E =-.942007E+03  mag=     0.9999
  12 F= -.94202111E+03 E0= -.94202111E+03  d E =-.942021E+03  mag=     1.0000
  13 F= -.94202084E+03 E0= -.94202084E+03  d E =-.942021E+03  mag=     1.0001
  14 F= -.94202489E+03 E0= -.94202489E+03  d E =-.942025E+03  mag=     1.0000
  15 F= -.94202467E+03 E0= -.94202467E+03  d E =-.942025E+03  mag=     1.0001
  16 F= -.94202594E+03 E0= -.94202594E+03  d E =-.942026E+03  mag=     1.0001
  17 F= -.94202566E+03 E0= -.94202566E+03  d E =-.942026E+03  mag=     1.0001
  18 F= -.94202641E+03 E0= -.94202641E+03  d E =-.942026E+03  mag=     1.0000
   1 F= -.94202615E+03 E0= -.94202615E+03  d E =-.204371E-13  mag=     1.0000

       N       E                     dE             d eps       ncg     rms          rms(c)
...
DAV:   2    -0.942047651611E+03    0.28997E-01   -0.19331E-01  1168   0.132E+00    0.666E-01
DAV:   3    -0.942028280116E+03    0.19371E-01   -0.43416E-02  1040   0.611E-01    0.276E-01
DAV:   4    -0.942026176774E+03    0.21033E-02   -0.35084E-02  1128   0.427E-01    0.203E-01
DAV:   5    -0.942026574316E+03   -0.39754E-03   -0.84635E-03  1096   0.211E-01    0.165E-01
DAV:   6    -0.942026244295E+03    0.33002E-03   -0.13054E-03   952   0.104E-01    0.691E-02
DAV:   7    -0.942026147877E+03    0.96418E-04   -0.33661E-04   520   0.684E-02
   1 F= -.94202615E+03 E0= -.94202615E+03  d E =-.204371E-13  mag=     1.0000

  free  energy   TOTEN  =      -942.02614788 eV
  energy  without entropy=     -942.02614788  energy(sigma->0) =     -942.02614788
```

It has 1 hole more than the nominal charges would give. It started from the perfect crystal's positions, with the bonds round one or two ions bent to hold the extra charge, slightly shaken. In 20 steps F fell by 0.89 eV, E0 ended at −942.0262 eV, and the largest force ended at 0.034 eV/Å. The cell's moment is 1.00 μB. The relaxation and the second sampling of k took 48 min of wall time on 16 CPU cores.

Its atoms are Li 1 to 5, Cl 6 to 9, Ge 10 to 21, Se 22 to 57, Y 58 to 61 and La 62 to 64. These are the relaxed atoms nearest to the defect, and any others that moved far or hold much spin, with the moments that VASP found in their spheres.

| Atom | From the defect (Å) | Offset x, y, z (Å) | Moved (Å) | Moment (μB) |
|---|---|---|---|---|
| Li5 (the defect's) | 0.00 | 0.00 0.00 0.00 | 0.62 | 0.00 |
| Se50 | 2.74 | 2.01 −0.20 −1.85 | 0.13 | 0.00 |
| Se51 | 2.74 | 2.01 −0.20 1.85 | 0.13 | 0.00 |
| Se57 | 2.74 | −1.61 −1.24 1.84 | 0.17 | 0.00 |
| Se56 | 2.75 | −1.62 −1.24 −1.84 | 0.17 | 0.00 |
| Se48 | 3.19 | −0.88 2.68 1.50 | 0.49 | 0.27 |
| Se31 | 3.20 | −0.88 2.68 −1.51 | 0.48 | 0.27 |
| Se45 | 3.76 | 1.01 −3.62 0.00 | 0.13 | 0.00 |
| Ge18 | 3.77 | −0.48 −3.22 1.91 | 0.03 | 0.00 |
| Ge19 | 3.78 | −0.49 −3.22 −1.91 | 0.02 | 0.00 |
| La64 | 3.84 | −0.15 0.58 3.79 | 0.24 | 0.01 |
| La62 | 3.85 | −0.16 0.58 −3.80 | 0.25 | 0.01 |
| Ge14 | 3.99 | 2.97 1.87 −1.90 | 0.04 | 0.00 |
| Ge21 | 3.99 | 2.97 1.87 1.90 | 0.04 | 0.00 |
| Se24 | 4.10 | 2.41 3.31 0.00 | 0.40 | 0.00 |
| Se41 | 4.14 | −4.02 0.99 0.00 | 0.40 | 0.01 |

VASP's levels round the last filled one were these, in eV.

```
 spin component 1
 k-point     1 :       0.1880   -0.1470   -0.4170
  band No.  band energies     occupation
    183       0.4205      1.00000
    184       0.4721      1.00000
    185       0.5567      1.00000
    186       0.5917      1.00000
    187       0.6968      1.00000
    188       0.7653      1.00000
    189       2.3425      0.00000
    190       2.6228      0.00000
    191       2.6416      0.00000
    192       2.7485      0.00000
    193       2.8154      0.00000
    194       2.8538      0.00000
 spin component 2
 k-point     1 :       0.1880   -0.1470   -0.4170
  band No.  band energies     occupation
    182       0.3942      1.00000
    183       0.4344      1.00000
    184       0.4828      1.00000
    185       0.5948      1.00000
    186       0.6887      1.00000
    187       0.7634      1.00000
    188       1.4460      0.00000
    189       2.3578      0.00000
    190       2.6331      0.00000
    191       2.6565      0.00000
    192       2.7527      0.00000
    193       2.8256      0.00000
```

The mean potential at the atoms differs from the perfect cell's so that +0.160 eV is added to each, and the perfect cell's highest filled level, 0.836 eV, is taken away. The shares are from VASP's projections on the atoms.

| Spin | Band | Level (eV) | Filling | Atoms spanned | Largest shares |
|---|---|---|---|---|---|
| up | 188 | 0.09 | 1.00 | 8.5 | Se56 23%, Se57 20%, Se50 8% |
| up | 189 | 1.67 | 0.00 | 20.2 | Ge10 10%, Se44 9%, Se26 8% |
| down | 187 | 0.09 | 1.00 | 8.3 | Se56 23%, Se57 20%, Se51 9% |
| down | 188 | 0.77 | 0.00 | 3.5 | Se31 37%, Se48 37%, La62 3% |

VASP's potentials at the atoms were these, in eV.

```
       1 -30.7890       2 -30.4190       3 -30.5119       4 -30.7958       5 -30.2723
       6 -96.7997       7 -97.5155       8 -97.3530       9 -97.3448      10 -40.1680
      11 -40.1682      12 -40.0372      13 -40.0386      14 -39.9090      15 -40.0348
      16 -40.0957      17 -40.0950      18 -39.8989      19 -39.8982      20 -40.0334
      21 -39.9110      22 -61.4255      23 -61.3510      24 -61.3018      25 -61.4221
      26 -61.6197      27 -61.5093      28 -61.1117      29 -61.1143      30 -60.7359
      31 -61.1092      32 -60.5498      33 -60.5496      34 -60.7055      35 -60.7151
      36 -60.7240      37 -60.6257      38 -60.4728      39 -60.4765      40 -61.4218
      41 -61.3119      42 -61.4105      43 -61.4201      44 -61.6216      45 -61.3099
      46 -60.7426      47 -60.7471      48 -61.1125      49 -60.7332      50 -60.3154
      51 -60.3210      52 -60.6206      53 -60.6234      54 -60.6226      55 -60.7179
      56 -60.3404      57 -60.3458      58 -43.6429      59 -43.6195      60 -43.6355
      61 -43.5236      62-108.3604      63-108.9088      64-108.3572
```

The point-charge model gives +0.163 eV for the images. Beyond 6.09 Å the 36 far atoms' potentials differ from the model's by +0.139 V, with a scatter of 0.053 V. So E_corr = 0.163 − (−1)(0.139) = +0.302 eV.

E_defect − E_perfect = −942.0262 − (−975.3983) = 33.372 eV.

With the second sampling of k the same atoms gave this.

```
   1 F= -.94162443E+03 E0= -.94162443E+03  d E =-.281115E-48  mag=     1.0000
```

There the difference is −941.6244 − (−974.9118) = 33.287 eV. The error bar is √(0.085² + 0.053² + 0.001²), which is rounded to 0.10 eV.

Against the pure elements, with E_F = 0, E_f = 33.372 + (0.302) − (−2.320) + (−29.542) + (−1)(0.750) = 5.70 ± 0.10 eV. It becomes 5.70 − (−2.27) + (−5.69) = 2.28 eV when Cl-rich and 5.70 − (−2.15) + (−5.34) = 2.52 eV when Cl-poor.

##### Charge −2

VASP printed this energy after each step of the relaxation, in eV, and then these last iterations.

```
   1 F= -.94032871E+03 E0= -.94032871E+03  d E =-.236624E-53
   1 F= -.94073696E+03 E0= -.94073696E+03  d E =-.940737E+03
   2 F= -.94088766E+03 E0= -.94088766E+03  d E =-.940888E+03
   3 F= -.94090694E+03 E0= -.94090694E+03  d E =-.940907E+03
   4 F= -.94095633E+03 E0= -.94095633E+03  d E =-.940956E+03
   5 F= -.94096009E+03 E0= -.94096009E+03  d E =-.940960E+03
   6 F= -.94097828E+03 E0= -.94097828E+03  d E =-.940978E+03
   7 F= -.94097955E+03 E0= -.94097955E+03  d E =-.940980E+03
   8 F= -.94098529E+03 E0= -.94098529E+03  d E =-.940985E+03
   9 F= -.94098630E+03 E0= -.94098630E+03  d E =-.940986E+03
  10 F= -.94098931E+03 E0= -.94098931E+03  d E =-.940989E+03
  11 F= -.94099018E+03 E0= -.94099018E+03  d E =-.940990E+03
  12 F= -.94099255E+03 E0= -.94099255E+03  d E =-.940993E+03
  13 F= -.94099376E+03 E0= -.94099376E+03  d E =-.940994E+03
  14 F= -.94099487E+03 E0= -.94099487E+03  d E =-.940995E+03
   1 F= -.94099407E+03 E0= -.94099407E+03  d E =-.131736E-16

       N       E                     dE             d eps       ncg     rms          rms(c)
...
DAV:   3    -0.940996997079E+03    0.56958E-01   -0.14295E-01   576   0.103E+00    0.487E-01
DAV:   4    -0.940994124086E+03    0.28730E-02   -0.94794E-02   576   0.660E-01    0.363E-01
DAV:   5    -0.940994505633E+03   -0.38155E-03   -0.17126E-02   616   0.372E-01    0.354E-01
DAV:   6    -0.940994193100E+03    0.31253E-03   -0.22480E-03   576   0.137E-01    0.152E-01
DAV:   7    -0.940994059809E+03    0.13329E-03   -0.18747E-03   504   0.124E-01    0.700E-02
DAV:   8    -0.940994072933E+03   -0.13123E-04   -0.51473E-04   336   0.885E-02
   1 F= -.94099407E+03 E0= -.94099407E+03  d E =-.131736E-16

  free  energy   TOTEN  =      -940.99407293 eV
  energy  without entropy=     -940.99407293  energy(sigma->0) =     -940.99407293
```

At this charge every ion could keep its nominal one. It started from the perfect crystal's positions, slightly shaken. In 16 steps F fell by 0.67 eV, E0 ended at −940.9941 eV, and the largest force ended at 0.049 eV/Å. Its electrons are even in number, and this run had no unpaired spins. The relaxation and the second sampling of k took 28 min of wall time on 16 CPU cores.

Its atoms are Li 1 to 5, Cl 6 to 9, Ge 10 to 21, Se 22 to 57, Y 58 to 61 and La 62 to 64. These are the relaxed atoms nearest to the defect, and any others that moved far.

| Atom | From the defect (Å) | Offset x, y, z (Å) | Moved (Å) |
|---|---|---|---|
| Li5 (the defect's) | 0.00 | 0.00 0.00 0.00 | 0.20 |
| Se50 | 2.84 | 2.10 −0.56 −1.83 | 0.15 |
| Se51 | 2.85 | 2.10 −0.56 1.83 | 0.15 |
| Se56 | 2.87 | −1.49 −1.63 −1.84 | 0.16 |
| Se57 | 2.87 | −1.48 −1.63 1.85 | 0.16 |
| Se48 | 2.99 | −0.69 2.30 1.78 | 0.22 |
| Se31 | 3.00 | −0.70 2.31 −1.78 | 0.21 |
| La62 | 3.82 | −0.05 0.21 −3.81 | 0.22 |
| La64 | 3.82 | −0.05 0.21 3.81 | 0.22 |
| Se41 | 3.87 | −3.82 0.67 0.00 | 0.35 |
| Se24 | 3.91 | 2.58 2.94 0.01 | 0.43 |
| Ge14 | 3.93 | 3.10 1.49 −1.90 | 0.03 |
| Ge21 | 3.94 | 3.11 1.48 1.91 | 0.03 |
| Ge16 | 4.02 | −2.96 1.99 1.86 | 0.09 |

VASP's levels round the last filled one were these, in eV.

```
 k-point     1 :       0.1880   -0.1470   -0.4170
  band No.  band energies     occupation
    183       0.4872      2.00000
    184       0.5571      2.00000
    185       0.6529      2.00000
    186       0.7556      2.00000
    187       0.8043      2.00000
    188       0.8623      2.00000
    189       2.4230      0.00000
    190       2.6565      0.00000
    191       2.7021      0.00000
    192       2.7622      0.00000
    193       2.8309      0.00000
    194       2.8978      0.00000
```

The mean potential at the atoms differs from the perfect cell's so that +0.124 eV is added to each, and the perfect cell's highest filled level, 0.836 eV, is taken away. The shares are from VASP's projections on the atoms.

| Band | Level (eV) | Filling | Atoms spanned | Largest shares |
|---|---|---|---|---|
| 188 | 0.15 | 1.00 | 8 | Se48 24%, Se31 23%, Se56 5% |
| 189 | 1.71 | 0.00 | 25.7 | Ge10 8%, Se44 7%, Se26 6% |

VASP's potentials at the atoms were these, in eV.

```
       1 -30.8814       2 -30.5261       3 -30.6133       4 -30.8850       5 -30.3503
       6 -96.9296       7 -97.5859       8 -97.4087       9 -97.4151      10 -40.1604
      11 -40.1616      12 -40.0654      13 -40.0672      14 -39.9025      15 -40.0512
      16 -39.8941      17 -39.8939      18 -39.8940      19 -39.8955      20 -40.0523
      21 -39.9033      22 -61.4282      23 -61.3464      24 -61.2628      25 -61.4071
      26 -61.4858      27 -61.5609      28 -61.1453      29 -61.1437      30 -60.7045
      31 -60.2283      32 -60.5750      33 -60.5688      34 -60.7407      35 -60.7410
      36 -60.7607      37 -60.6282      38 -60.4843      39 -60.4795      40 -61.4211
      41 -61.1277      42 -61.4296      43 -61.4148      44 -61.4875      45 -61.2976
      46 -60.6493      47 -60.6530      48 -60.2267      49 -60.7090      50 -60.2820
      51 -60.2862      52 -60.6387      53 -60.6409      54 -60.6256      55 -60.7528
      56 -60.3020      57 -60.3014      58 -43.6654      59 -43.6602      60 -43.6602
      61 -43.5153      62-108.1653      63-108.9201      64-108.1600
```

The point-charge model gives +0.651 eV for the images. Beyond 6.09 Å the 36 far atoms' potentials differ from the model's by +0.097 V, with a scatter of 0.070 V. So E_corr = 0.651 − (−2)(0.097) = +0.846 eV.

E_defect − E_perfect = −940.9941 − (−975.3983) = 34.404 eV.

With the second sampling of k the same atoms gave this.

```
   1 F= -.94050825E+03 E0= -.94050825E+03  d E =-.197462E-12
```

There the difference is −940.5082 − (−974.9118) = 34.404 eV. The error bar is √(0.001² + 0.140² + 0.002²), which is rounded to 0.14 eV.

Against the pure elements, with E_F = 0, E_f = 34.404 + (0.846) − (−2.320) + (−29.542) + (−2)(0.750) = 6.53 ± 0.14 eV. It becomes 6.53 − (−2.27) + (−5.69) = 3.11 eV when Cl-rich and 6.53 − (−2.15) + (−5.34) = 3.34 eV when Cl-poor.

##### Its transition levels

Its lowest states cross where E_F = (5.70 − (5.30))/1 = 0.41 eV, from 0 to −1 and E_F = (6.53 − (5.70))/1 = 0.83 eV, from −1 to −2.

#### The Li-on-Y antisite, on site Y3

##### Charge 0

VASP printed this energy after each step of the relaxation, in eV, and then these last iterations.

```
   1 F= -.95220259E+03 E0= -.95220158E+03  d E =-.202910E-02  mag=     1.9999
   1 F= -.95223554E+03 E0= -.95222869E+03  d E =-.952236E+03  mag=    -0.3285
   2 F= -.95246287E+03 E0= -.95245779E+03  d E =-.952463E+03  mag=     0.8005
   3 F= -.95250895E+03 E0= -.95250333E+03  d E =-.952509E+03  mag=     1.0328
   4 F= -.95261166E+03 E0= -.95260609E+03  d E =-.952612E+03  mag=     1.0250
   5 F= -.95260817E+03 E0= -.95260269E+03  d E =-.952608E+03  mag=     1.0444
   6 F= -.95265060E+03 E0= -.95264512E+03  d E =-.952651E+03  mag=     1.1368
   7 F= -.95265281E+03 E0= -.95264745E+03  d E =-.952653E+03  mag=     1.2158
   8 F= -.95265953E+03 E0= -.95265409E+03  d E =-.952660E+03  mag=     1.1947
   9 F= -.95266140E+03 E0= -.95265600E+03  d E =-.952661E+03  mag=     1.2411
  10 F= -.95266373E+03 E0= -.95265833E+03  d E =-.952664E+03  mag=     1.2351
  11 F= -.95266425E+03 E0= -.95265884E+03  d E =-.952664E+03  mag=     1.2366
  12 F= -.95266782E+03 E0= -.95266250E+03  d E =-.952668E+03  mag=     1.2622
  13 F= -.95267079E+03 E0= -.95266560E+03  d E =-.952671E+03  mag=     1.3078
  14 F= -.95267551E+03 E0= -.95267035E+03  d E =-.952676E+03  mag=     1.2809
  15 F= -.95268818E+03 E0= -.95268259E+03  d E =-.952688E+03  mag=     1.1490
  16 F= -.95269692E+03 E0= -.95269131E+03  d E =-.952697E+03  mag=     1.0334
  17 F= -.95270677E+03 E0= -.95270178E+03  d E =-.952707E+03  mag=     0.9277
  18 F= -.95272024E+03 E0= -.95271939E+03  d E =-.952720E+03  mag=     0.8130
  19 F= -.95274121E+03 E0= -.95274121E+03  d E =-.952741E+03  mag=    -0.0084
  20 F= -.95277685E+03 E0= -.95277685E+03  d E =-.952777E+03  mag=     0.0002
  21 F= -.95277918E+03 E0= -.95277918E+03  d E =-.952779E+03  mag=     0.0018
  22 F= -.95279143E+03 E0= -.95279143E+03  d E =-.952791E+03  mag=    -0.0025
  23 F= -.95279229E+03 E0= -.95279229E+03  d E =-.952792E+03  mag=     0.0005
  24 F= -.95279940E+03 E0= -.95279940E+03  d E =-.952799E+03  mag=     0.0014
  25 F= -.95280069E+03 E0= -.95280069E+03  d E =-.952801E+03  mag=     0.0006
  26 F= -.95280255E+03 E0= -.95280255E+03  d E =-.952803E+03  mag=     0.0008
   1 F= -.95280208E+03 E0= -.95280208E+03  d E =-.122123E-15  mag=    -0.0000

       N       E                     dE             d eps       ncg     rms          rms(c)
...
DAV:   3    -0.952805329778E+03    0.43257E-01   -0.11751E-01  1096   0.993E-01    0.395E-01
DAV:   4    -0.952802303590E+03    0.30262E-02   -0.72788E-02  1208   0.637E-01    0.238E-01
DAV:   5    -0.952802783454E+03   -0.47986E-03   -0.15867E-02  1152   0.322E-01    0.220E-01
DAV:   6    -0.952802326770E+03    0.45668E-03   -0.27141E-03  1224   0.145E-01    0.103E-01
DAV:   7    -0.952802091203E+03    0.23557E-03   -0.12811E-03   944   0.113E-01    0.543E-02
DAV:   8    -0.952802080680E+03    0.10523E-04   -0.12276E-03   792   0.106E-01
   1 F= -.95280208E+03 E0= -.95280208E+03  d E =-.122123E-15  mag=    -0.0000

  free  energy   TOTEN  =      -952.80208068 eV
  energy  without entropy=     -952.80208068  energy(sigma->0) =     -952.80208068
```

It has 2 holes more than the nominal charges would give. It started from PET-MAD's structure, with the bonds round one or two ions bent to hold the extra charge, slightly shaken. In 28 steps F fell by 0.60 eV, E0 ended at −952.8021 eV, and the largest force ended at 0.044 eV/Å. The cell's moment is 0.00 μB. The relaxation and the second sampling of k took 92 min of wall time on 16 CPU cores.

Its atoms are Li 1 to 5, Cl 6 to 9, Ge 10 to 21, Se 22 to 57, Y 58 to 60 and La 61 to 64. These are the relaxed atoms nearest to the defect, and any others that moved far or hold much spin, with the moments that VASP found in their spheres.

| Atom | From the defect (Å) | Offset x, y, z (Å) | Moved (Å) | Moment (μB) |
|---|---|---|---|---|
| Li5 (the defect's) | 0.00 | 0.00 0.00 0.00 | 0.15 | 0.00 |
| Se54 | 2.72 | −1.65 1.25 −1.76 | 0.20 | −0.01 |
| Se55 | 2.73 | −1.55 1.24 1.87 | 0.18 | −0.01 |
| Se47 | 2.78 | 2.14 0.10 −1.78 | 0.12 | 0.00 |
| Se34 | 2.89 | −0.40 −2.43 1.52 | 0.32 | −0.22 |
| Se28 | 2.91 | 2.17 0.07 1.93 | 0.11 | 0.00 |
| Se53 | 3.01 | −0.53 −2.37 −1.79 | 0.17 | −0.28 |
| Y60 | 3.66 | −0.02 −0.10 −3.65 | 0.19 | 0.00 |
| Ge18 | 3.71 | −0.41 3.19 −1.83 | 0.09 | 0.00 |
| Se22 | 3.72 | 1.12 3.54 0.06 | 0.63 | 0.01 |
| Ge13 | 3.76 | −0.31 3.17 2.00 | 0.12 | −0.01 |
| Y59 | 3.76 | −0.09 −0.40 3.74 | 0.19 | −0.01 |
| Se43 | 4.08 | −3.85 −1.35 0.05 | 0.21 | −0.01 |
| Ge20 | 4.14 | −2.71 −2.51 1.86 | 0.08 | 0.01 |
| Se38 | 5.88 | −1.58 5.11 2.45 | 0.41 | 0.26 |
| Se39 | 7.64 | −1.53 5.11 5.47 | 0.19 | 0.26 |
| Li3 | 7.70 | −5.60 −3.66 3.80 | 1.09 | 0.00 |

These pairs are much closer than any of their kind in the perfect crystal: Li–Y at 3.66 Å and Y–Li at 3.76 Å.

VASP's levels round the last filled one were these, in eV.

```
 spin component 1
 k-point     1 :       0.1880   -0.1470   -0.4170
  band No.  band energies     occupation
    182       0.4940      1.00000
    183       0.5282      1.00000
    184       0.6003      1.00000
    185       0.6201      1.00000
    186       0.6981      1.00000
    187       0.7233      1.00000
    188       1.0880      0.00000
    189       2.4660      0.00000
    190       2.6704      0.00000
    191       2.7730      0.00000
    192       2.8156      0.00000
    193       2.8612      0.00000
 spin component 2
 k-point     1 :       0.1880   -0.1470   -0.4170
  band No.  band energies     occupation
    182       0.4236      1.00000
    183       0.5152      1.00000
    184       0.5449      1.00000
    185       0.6044      1.00000
    186       0.6518      1.00000
    187       0.7121      1.00000
    188       1.4669      0.00000
    189       2.4721      0.00000
    190       2.6690      0.00000
    191       2.7761      0.00000
    192       2.8277      0.00000
    193       2.8666      0.00000
```

The mean potential at the atoms differs from the perfect cell's so that +0.107 eV is added to each, and the perfect cell's highest filled level, 0.836 eV, is taken away. The shares are from VASP's projections on the atoms.

| Spin | Band | Level (eV) | Filling | Atoms spanned | Largest shares |
|---|---|---|---|---|---|
| up | 187 | −0.01 | 1.00 | 9.8 | Se55 23%, Se54 20%, Se49 5% |
| up | 188 | 0.36 | 0.00 | 4.1 | Se53 38%, Se34 30%, Se52 4% |
| down | 187 | −0.02 | 1.00 | 8.8 | Se55 25%, Se54 20%, Se33 5% |
| down | 188 | 0.74 | 0.00 | 3.7 | Se38 37%, Se39 36%, La63 3% |

E_defect − E_perfect = −952.8021 − (−975.3983) = 22.596 eV.

With the second sampling of k the same atoms gave this.

```
   1 F= -.95218438E+03 E0= -.95218278E+03  d E =-.319857E-02  mag=     0.0000
```

There the difference is −952.1828 − (−974.9118) = 22.729 eV. The error bar is √(0.133² + 0.001²), which is rounded to 0.13 eV.

Against the pure elements, with E_F = 0, E_f = 22.596 − (−2.320) + (−20.040) = 4.88 ± 0.13 eV. It becomes 4.88 − (−2.27) + (−5.17) = 1.97 eV when Cl-rich and 4.88 − (−2.15) + (−4.82) = 2.21 eV when Cl-poor.

##### Charge −1

VASP printed this energy after each step of the relaxation, in eV, and then these last iterations.

```
   1 F= -.95126635E+03 E0= -.95126635E+03  d E =-.209414E-05  mag=     1.0000
   1 F= -.95139781E+03 E0= -.95139304E+03  d E =-.951398E+03  mag=     1.0094
   2 F= -.95165567E+03 E0= -.95165291E+03  d E =-.951656E+03  mag=     0.9979
   3 F= -.95163667E+03 E0= -.95163601E+03  d E =-.951637E+03  mag=     0.9996
   4 F= -.95173180E+03 E0= -.95173137E+03  d E =-.951732E+03  mag=     0.9996
   5 F= -.95172764E+03 E0= -.95172680E+03  d E =-.951728E+03  mag=     1.0010
   6 F= -.95175620E+03 E0= -.95175594E+03  d E =-.951756E+03  mag=     0.9998
   7 F= -.95175750E+03 E0= -.95175745E+03  d E =-.951758E+03  mag=     1.0012
   8 F= -.95176406E+03 E0= -.95176403E+03  d E =-.951764E+03  mag=     1.0000
   9 F= -.95176359E+03 E0= -.95176356E+03  d E =-.951764E+03  mag=     0.9998
  10 F= -.95176688E+03 E0= -.95176687E+03  d E =-.951767E+03  mag=     0.9997
  11 F= -.95176670E+03 E0= -.95176668E+03  d E =-.951767E+03  mag=     0.9983
  12 F= -.95176915E+03 E0= -.95176914E+03  d E =-.951769E+03  mag=     0.9997
   1 F= -.95176861E+03 E0= -.95176860E+03  d E =-.203246E-04  mag=     1.0002

       N       E                     dE             d eps       ncg     rms          rms(c)
...
DAV:  10    -0.951768244794E+03   -0.63803E-03   -0.59484E-03   888   0.172E-01    0.841E-02
DAV:  11    -0.951767780815E+03    0.46398E-03   -0.51281E-03   792   0.160E-01    0.531E-02
DAV:  12    -0.951767996726E+03   -0.21591E-03   -0.27676E-04   536   0.597E-02    0.286E-02
DAV:  13    -0.951768762526E+03   -0.76580E-03   -0.33544E-03   992   0.119E-01    0.518E-02
DAV:  14    -0.951768494143E+03    0.26838E-03   -0.25448E-03   768   0.129E-01    0.335E-02
DAV:  15    -0.951768606469E+03   -0.11233E-03   -0.76854E-04   688   0.791E-02
   1 F= -.95176861E+03 E0= -.95176860E+03  d E =-.203246E-04  mag=     1.0002

  free  energy   TOTEN  =      -951.76860647 eV
  energy  without entropy=     -951.76858614  energy(sigma->0) =     -951.76859631
```

It has 1 hole more than the nominal charges would give. It started from the perfect crystal's positions, with the bonds round one or two ions bent to hold the extra charge, slightly shaken. In 14 steps F fell by 0.50 eV, E0 ended at −951.7686 eV, and the largest force ended at 0.036 eV/Å. The cell's moment is 1.00 μB. The relaxation and the second sampling of k took 34 min of wall time on 16 CPU cores.

Its atoms are Li 1 to 5, Cl 6 to 9, Ge 10 to 21, Se 22 to 57, Y 58 to 60 and La 61 to 64. These are the relaxed atoms nearest to the defect, and any others that moved far or hold much spin, with the moments that VASP found in their spheres.

| Atom | From the defect (Å) | Offset x, y, z (Å) | Moved (Å) | Moment (μB) |
|---|---|---|---|---|
| Li5 (the defect's) | 0.00 | 0.00 0.00 0.00 | 0.12 | 0.00 |
| Se55 | 2.74 | −1.56 1.28 1.86 | 0.20 | 0.05 |
| Se54 | 2.75 | −1.65 1.36 −1.73 | 0.14 | 0.04 |
| Se47 | 2.78 | 2.15 0.21 −1.75 | 0.08 | 0.01 |
| Se53 | 2.89 | −0.51 −2.23 −1.76 | 0.11 | 0.19 |
| Se28 | 2.91 | 2.13 0.16 1.98 | 0.07 | 0.00 |
| Se34 | 2.92 | −0.41 −2.34 1.70 | 0.19 | 0.20 |
| Y60 | 3.62 | −0.02 −0.01 −3.62 | 0.16 | 0.00 |
| Se22 | 3.70 | 1.19 3.50 0.07 | 0.53 | 0.00 |
| Ge18 | 3.76 | −0.37 3.28 −1.79 | 0.06 | 0.00 |
| Ge13 | 3.81 | −0.35 3.25 1.95 | 0.02 | 0.00 |
| Y59 | 3.81 | −0.13 −0.29 3.79 | 0.14 | 0.00 |
| Se43 | 4.04 | −3.82 −1.29 0.13 | 0.19 | 0.01 |
| Ge21 | 4.13 | −2.84 −2.39 −1.82 | 0.06 | 0.00 |

These pairs are much closer than any of their kind in the perfect crystal: Li–Y at 3.62 Å and Y–Li at 3.81 Å.

VASP's levels round the last filled one were these, in eV.

```
 spin component 1
 k-point     1 :       0.1880   -0.1470   -0.4170
  band No.  band energies     occupation
    183       0.5071      1.00000
    184       0.5614      1.00000
    185       0.6130      1.00000
    186       0.6574      1.00000
    187       0.7330      1.00000
    188       0.8069      1.00000
    189       2.4973      0.00000
    190       2.6748      0.00000
    191       2.8182      0.00000
    192       2.8576      0.00000
    193       2.8782      0.00000
    194       2.9323      0.00000
 spin component 2
 k-point     1 :       0.1880   -0.1470   -0.4170
  band No.  band energies     occupation
    182       0.5227      1.00000
    183       0.5744      1.00000
    184       0.6290      1.00000
    185       0.7001      1.00000
    186       0.7380      1.00000
    187       0.8310      0.99981
    188       0.9315      0.00019
    189       2.5035      0.00000
    190       2.6821      0.00000
    191       2.8260      0.00000
    192       2.8675      0.00000
    193       2.8858      0.00000
```

The mean potential at the atoms differs from the perfect cell's so that +0.054 eV is added to each, and the perfect cell's highest filled level, 0.836 eV, is taken away. The shares are from VASP's projections on the atoms.

| Spin | Band | Level (eV) | Filling | Atoms spanned | Largest shares |
|---|---|---|---|---|---|
| up | 188 | 0.02 | 1.00 | 7.5 | Se38 26%, Se39 23%, Se56 5% |
| up | 189 | 1.71 | 0.00 | 32.5 | Se44 6%, Ge10 6%, Se41 5% |
| down | 187 | 0.05 | 1.00 | 8.3 | Se38 25%, Se39 21%, Se56 4% |
| down | 188 | 0.15 | 0.00 | 6.2 | Se34 28%, Se53 26%, Se55 7% |

VASP's potentials at the atoms were these, in eV.

```
       1 -30.6550       2 -30.2071       3 -30.4060       4 -30.6408       5 -30.3318
       6 -96.7003       7 -97.3035       8 -97.1999       9 -97.1674      10 -40.0375
      11 -39.8634      12 -39.9533      13 -39.7918      14 -40.0344      15 -39.9699
      16 -39.8392      17 -39.9976      18 -39.8077      19 -39.9773      20 -39.8877
      21 -39.9337      22 -61.1541      23 -61.2278      24 -61.3691      25 -61.4326
      26 -61.2935      27 -61.3369      28 -60.6376      29 -60.9441      30 -60.6384
      31 -60.5354      32 -60.4559      33 -60.5333      34 -60.8899      35 -60.6250
      36 -60.6045      37 -60.6227      38 -60.2983      39 -60.4273      40 -61.3907
      41 -61.3090      42 -61.3410      43 -61.3252      44 -61.4820      45 -61.3233
      46 -60.6992      47 -60.3728      48 -60.4171      49 -60.4832      50 -60.5719
      51 -60.4739      52 -60.7442      53 -60.8947      54 -60.3776      55 -60.3991
      56 -60.5741      57 -60.4366      58 -43.6699      59 -43.5751      60 -43.5192
      61-108.2704      62-108.6499      63-108.1575      64-108.0612
```

The point-charge model gives +0.163 eV for the images. Beyond 6.09 Å the 32 far atoms' potentials differ from the model's by +0.039 V, with a scatter of 0.039 V. So E_corr = 0.163 − (−1)(0.039) = +0.202 eV.

E_defect − E_perfect = −951.7686 − (−975.3983) = 23.630 eV.

With the second sampling of k the same atoms gave this.

```
   1 F= -.95137229E+03 E0= -.95137176E+03  d E =-.105909E-02  mag=     1.0000
```

There the difference is −951.3718 − (−974.9118) = 23.540 eV. The error bar is √(0.090² + 0.039² + 0.001²), which is rounded to 0.10 eV.

Against the pure elements, with E_F = 0, E_f = 23.630 + (0.202) − (−2.320) + (−20.040) + (−1)(0.750) = 5.36 ± 0.10 eV. It becomes 5.36 − (−2.27) + (−5.17) = 2.46 eV when Cl-rich and 5.36 − (−2.15) + (−4.82) = 2.69 eV when Cl-poor.

##### Charge −2

VASP printed this energy after each step of the relaxation, in eV, and then these last iterations.

```
   1 F= -.95035605E+03 E0= -.95035605E+03  d E =-.728998E-60
   1 F= -.95038008E+03 E0= -.95038008E+03  d E =-.950380E+03
   2 F= -.95075178E+03 E0= -.95075178E+03  d E =-.950752E+03
   3 F= -.95067627E+03 E0= -.95067627E+03  d E =-.950676E+03
   4 F= -.95081454E+03 E0= -.95081454E+03  d E =-.950815E+03
   5 F= -.95081182E+03 E0= -.95081182E+03  d E =-.950812E+03
   6 F= -.95085364E+03 E0= -.95085364E+03  d E =-.950854E+03
   7 F= -.95085227E+03 E0= -.95085227E+03  d E =-.950852E+03
   8 F= -.95087009E+03 E0= -.95087009E+03  d E =-.950870E+03
   9 F= -.95086852E+03 E0= -.95086852E+03  d E =-.950869E+03
  10 F= -.95087896E+03 E0= -.95087896E+03  d E =-.950879E+03
  11 F= -.95087424E+03 E0= -.95087424E+03  d E =-.950874E+03
  12 F= -.95088196E+03 E0= -.95088196E+03  d E =-.950882E+03
  13 F= -.95088092E+03 E0= -.95088092E+03  d E =-.950881E+03
  14 F= -.95088351E+03 E0= -.95088351E+03  d E =-.950884E+03
   1 F= -.95088324E+03 E0= -.95088324E+03  d E =-.229696E-13

       N       E                     dE             d eps       ncg     rms          rms(c)
DAV:   1    -0.950951221053E+03   -0.95095E+03   -0.17162E+00   416   0.277E+00    0.210E+00
DAV:   2    -0.950904974449E+03    0.46247E-01   -0.24218E-01   576   0.147E+00    0.738E-01
DAV:   3    -0.950883031513E+03    0.21943E-01   -0.72543E-02   544   0.684E-01    0.260E-01
DAV:   4    -0.950883124101E+03   -0.92588E-04   -0.28879E-02   616   0.386E-01    0.181E-01
DAV:   5    -0.950883285529E+03   -0.16143E-03   -0.36051E-03   632   0.174E-01    0.151E-01
DAV:   6    -0.950883237506E+03    0.48023E-04   -0.35727E-04   272   0.699E-02
   1 F= -.95088324E+03 E0= -.95088324E+03  d E =-.229696E-13

  free  energy   TOTEN  =      -950.88323751 eV
  energy  without entropy=     -950.88323751  energy(sigma->0) =     -950.88323751
```

At this charge every ion could keep its nominal one. It started from the perfect crystal's positions, slightly shaken. In 16 steps F fell by 0.53 eV, E0 ended at −950.8832 eV, and the largest force ended at 0.045 eV/Å. Its electrons are even in number, and this run had no unpaired spins. The relaxation and the second sampling of k took 31 min of wall time on 16 CPU cores.

Its atoms are Li 1 to 5, Cl 6 to 9, Ge 10 to 21, Se 22 to 57, Y 58 to 60 and La 61 to 64. These are the relaxed atoms nearest to the defect, and any others that moved far.

| Atom | From the defect (Å) | Offset x, y, z (Å) | Moved (Å) |
|---|---|---|---|
| Li5 (the defect's) | 0.00 | 0.00 0.00 0.00 | 0.24 |
| Se53 | 2.76 | −0.31 −2.01 −1.86 | 0.06 |
| Se34 | 2.81 | −0.20 −2.10 1.85 | 0.07 |
| Se54 | 2.81 | −1.47 1.62 −1.76 | 0.11 |
| Se55 | 2.82 | −1.39 1.57 1.88 | 0.17 |
| Se47 | 2.94 | 2.31 0.48 −1.75 | 0.07 |
| Se28 | 3.08 | 2.31 0.43 1.99 | 0.07 |
| Y60 | 3.63 | 0.15 0.21 −3.62 | 0.14 |
| Se43 | 3.74 | −3.59 −1.04 0.12 | 0.17 |
| Y59 | 3.79 | 0.03 −0.01 3.79 | 0.14 |
| Ge21 | 3.84 | −2.59 −2.15 −1.84 | 0.01 |
| Ge20 | 3.87 | −2.49 −2.20 1.99 | 0.05 |
| Ge18 | 3.97 | −0.19 3.54 −1.80 | 0.05 |
| Se22 | 4.02 | 1.37 3.78 0.06 | 0.54 |

These pairs are much closer than any of their kind in the perfect crystal: Li–Y at 3.63 Å and Y–Li at 3.79 Å.

VASP's levels round the last filled one were these, in eV.

```
 k-point     1 :       0.1880   -0.1470   -0.4170
  band No.  band energies     occupation
    183       0.6136      2.00000
    184       0.6568      2.00000
    185       0.7214      2.00000
    186       0.7337      2.00000
    187       0.8324      2.00000
    188       0.8882      2.00000
    189       2.5142      0.00000
    190       2.7192      0.00000
    191       2.8330      0.00000
    192       2.8754      0.00000
    193       2.9056      0.00000
    194       2.9605      0.00000
```

The mean potential at the atoms differs from the perfect cell's so that +0.008 eV is added to each, and the perfect cell's highest filled level, 0.836 eV, is taken away. The shares are from VASP's projections on the atoms.

| Band | Level (eV) | Filling | Atoms spanned | Largest shares |
|---|---|---|---|---|
| 188 | 0.06 | 1.00 | 8.7 | Se34 20%, Se55 17%, Se53 17% |
| 189 | 1.69 | 0.00 | 28.6 | Se44 7%, Ge10 6%, Ge17 6% |

VASP's potentials at the atoms were these, in eV.

```
       1 -30.7253       2 -30.3079       3 -30.3698       4 -30.6658       5 -30.1974
       6 -96.7177       7 -97.3689       8 -97.2462       9 -97.2445      10 -40.0558
      11 -39.8386      12 -39.9818      13 -39.7379      14 -40.0234      15 -39.9570
      16 -39.8236      17 -40.0295      18 -39.7743      19 -40.0066      20 -39.7172
      21 -39.7822      22 -61.0895      23 -61.1462      24 -61.2950      25 -61.4251
      26 -61.2715      27 -61.3244      28 -60.5862      29 -60.9660      30 -60.6346
      31 -60.5606      32 -60.3663      33 -60.5377      34 -60.1748      35 -60.5934
      36 -60.6209      37 -60.6356      38 -60.2341      39 -60.4404      40 -61.4205
      41 -61.3067      42 -61.2440      43 -61.1391      44 -61.5230      45 -61.3116
      46 -60.7288      47 -60.3022      48 -60.3991      49 -60.4327      50 -60.5856
      51 -60.4075      52 -60.6756      53 -60.2453      54 -60.2181      55 -60.1981
      56 -60.6025      57 -60.4053      58 -43.6173      59 -43.4236      60 -43.4494
      61-108.3140      62-108.6450      63-108.1215      64-108.0335
```

The point-charge model gives +0.651 eV for the images. Beyond 6.09 Å the 33 far atoms' potentials differ from the model's by −0.012 V, with a scatter of 0.057 V. So E_corr = 0.651 − (−2)(−0.012) = +0.628 eV.

E_defect − E_perfect = −950.8832 − (−975.3983) = 24.515 eV.

With the second sampling of k the same atoms gave this.

```
   1 F= -.95040839E+03 E0= -.95040839E+03  d E =-.171103E-33
```

There the difference is −950.4084 − (−974.9118) = 24.503 eV. The error bar is √(0.012² + 0.114² + 0.001²), which is rounded to 0.12 eV.

Against the pure elements, with E_F = 0, E_f = 24.515 + (0.628) − (−2.320) + (−20.040) + (−2)(0.750) = 5.92 ± 0.12 eV. It becomes 5.92 − (−2.27) + (−5.17) = 3.02 eV when Cl-rich and 5.92 − (−2.15) + (−4.82) = 3.25 eV when Cl-poor.

##### Its transition levels

Its lowest states cross where E_F = (5.36 − (4.88))/1 = 0.49 eV, from 0 to −1 and E_F = (5.92 − (5.36))/1 = 0.56 eV, from −1 to −2.

#### The Li-on-Ge antisite, on site Ge2

##### Charge +1

VASP printed this energy after each step of the relaxation, in eV, and then these last iterations.

```
   1 F= -.96262573E+03 E0= -.96262551E+03  d E =-.437515E-03  mag=     4.0000
   1 F= -.96324582E+03 E0= -.96324568E+03  d E =-.963246E+03  mag=     1.9950
   2 F= -.96339227E+03 E0= -.96339227E+03  d E =-.963392E+03  mag=     2.0046
   3 F= -.96354518E+03 E0= -.96354518E+03  d E =-.963545E+03  mag=     2.0004
   4 F= -.96365113E+03 E0= -.96365113E+03  d E =-.963651E+03  mag=     1.9995
   5 F= -.96369700E+03 E0= -.96369566E+03  d E =-.963697E+03  mag=     1.9123
   6 F= -.96374010E+03 E0= -.96373849E+03  d E =-.963740E+03  mag=     1.8848
   7 F= -.96376595E+03 E0= -.96376540E+03  d E =-.963766E+03  mag=     1.9708
   8 F= -.96378314E+03 E0= -.96378131E+03  d E =-.963783E+03  mag=     1.8692
   9 F= -.96381838E+03 E0= -.96381282E+03  d E =-.963818E+03  mag=     1.1325
  10 F= -.96391593E+03 E0= -.96391593E+03  d E =-.963916E+03  mag=    -0.0053
  11 F= -.96403150E+03 E0= -.96403150E+03  d E =-.964032E+03  mag=    -0.0243
  12 F= -.96412837E+03 E0= -.96412837E+03  d E =-.964128E+03  mag=     0.0107
  13 F= -.96414582E+03 E0= -.96414358E+03  d E =-.964146E+03  mag=    -0.0005
  14 F= -.96438001E+03 E0= -.96437924E+03  d E =-.964380E+03  mag=     0.0002
  15 F= -.96446033E+03 E0= -.96446019E+03  d E =-.964460E+03  mag=    -0.0015
  16 F= -.96454913E+03 E0= -.96454885E+03  d E =-.964549E+03  mag=    -0.0009
  17 F= -.96457440E+03 E0= -.96457413E+03  d E =-.964574E+03  mag=     0.0003
  18 F= -.96461167E+03 E0= -.96461167E+03  d E =-.964612E+03  mag=     0.0002
  19 F= -.96462356E+03 E0= -.96462356E+03  d E =-.964624E+03  mag=     0.0001
  20 F= -.96467006E+03 E0= -.96467006E+03  d E =-.964670E+03  mag=    -0.0017
  21 F= -.96466893E+03 E0= -.96466893E+03  d E =-.964669E+03  mag=    -0.0004
  22 F= -.96468790E+03 E0= -.96468790E+03  d E =-.964688E+03  mag=     0.0004
  23 F= -.96467676E+03 E0= -.96467676E+03  d E =-.964677E+03  mag=     0.0001
  24 F= -.96469485E+03 E0= -.96469485E+03  d E =-.964695E+03  mag=    -0.0001
  25 F= -.96469578E+03 E0= -.96469578E+03  d E =-.964696E+03  mag=     0.0000
  26 F= -.96469916E+03 E0= -.96469916E+03  d E =-.964699E+03  mag=     0.0000
  27 F= -.96470027E+03 E0= -.96470027E+03  d E =-.964700E+03  mag=     0.0002
   1 F= -.96470072E+03 E0= -.96470072E+03  d E =-.360021E-14  mag=     0.0000

       N       E                     dE             d eps       ncg     rms          rms(c)
...
DAV:   2    -0.964754862023E+03    0.95353E-01   -0.53032E-01  1160   0.210E+00    0.121E+00
DAV:   3    -0.964701893070E+03    0.52969E-01   -0.15694E-01  1096   0.108E+00    0.473E-01
DAV:   4    -0.964700348042E+03    0.15450E-02   -0.94261E-02  1200   0.693E-01    0.346E-01
DAV:   5    -0.964700944232E+03   -0.59619E-03   -0.14604E-02  1256   0.331E-01    0.284E-01
DAV:   6    -0.964700602157E+03    0.34208E-03   -0.35155E-03  1248   0.157E-01    0.119E-01
DAV:   7    -0.964700718452E+03   -0.11629E-03   -0.11917E-03  1048   0.996E-02
   1 F= -.96470072E+03 E0= -.96470072E+03  d E =-.360021E-14  mag=     0.0000

  free  energy   TOTEN  =      -964.70071845 eV
  energy  without entropy=     -964.70071845  energy(sigma->0) =     -964.70071845
```

It has 4 holes more than the nominal charges would give. It started from the perfect crystal's positions, with the bonds round one or two ions bent to hold the extra charge, slightly shaken. In 29 steps F fell by 2.07 eV, E0 ended at −964.7007 eV, and the largest force ended at 0.038 eV/Å. The cell's moment is 0.00 μB. The relaxation and the second sampling of k took 121 min of wall time on 16 CPU cores.

Its atoms are Li 1 to 5, Cl 6 to 9, Ge 10 to 20, Se 21 to 56, Y 57 to 60 and La 61 to 64. These are the relaxed atoms nearest to the defect, and any others that moved far or hold much spin, with the moments that VASP found in their spheres.

| Atom | From the defect (Å) | Offset x, y, z (Å) | Moved (Å) | Moment (μB) |
|---|---|---|---|---|
| Li5 (the defect's) | 0.00 | 0.00 0.00 0.00 | 0.41 | 0.00 |
| Se27 | 2.35 | −1.06 2.07 0.37 | 0.15 | −0.01 |
| Se25 | 2.41 | −0.24 −1.60 −1.78 | 0.21 | 0.01 |
| Se22 | 2.57 | 0.14 −1.24 2.24 | 0.64 | 0.00 |
| Se48 | 2.63 | 2.18 −0.20 1.47 | 1.36 | 0.12 |
| Se33 | 3.51 | −3.47 −0.45 0.24 | 0.07 | 0.00 |
| Ge15 | 3.52 | 0.19 −0.10 −3.52 | 0.11 | 0.00 |
| La63 | 3.81 | 3.05 −1.81 −1.40 | 0.13 | 0.01 |
| La62 | 3.83 | 1.12 2.99 2.11 | 0.29 | 0.00 |
| Y59 | 3.88 | −3.05 1.77 −1.61 | 0.10 | 0.00 |
| Se46 | 4.18 | −0.92 1.98 −3.57 | 0.05 | −0.01 |
| Se37 | 4.19 | 1.66 −3.79 0.63 | 0.24 | −0.26 |
| Y58 | 4.26 | −3.25 1.67 2.18 | 0.10 | 0.00 |
| Se47 | 4.26 | 2.47 0.39 −3.45 | 0.08 | 0.00 |
| Cl6 | 4.84 | −2.44 −3.57 2.16 | 0.53 | 0.00 |
| Li3 | 5.02 | 3.72 −2.57 2.17 | 0.33 | 0.00 |
| Se29 | 5.12 | 2.45 0.75 4.43 | 0.45 | 0.32 |
| Se38 | 5.53 | 1.68 −3.68 3.77 | 0.24 | −0.24 |
| Cl7 | 5.65 | 3.88 3.61 1.96 | 0.37 | 0.00 |
| Li2 | 6.63 | −4.83 −4.01 2.14 | 0.43 | 0.00 |
| Li4 | 6.85 | −2.32 −5.41 3.52 | 0.31 | 0.00 |
| Se30 | 8.01 | 2.49 0.42 −7.60 | 0.17 | 0.12 |

These pairs are much closer than any of their kind in the perfect crystal: Se–Se at 2.41 Å and Li–Y at 3.88 Å.

VASP's levels round the last filled one were these, in eV.

```
 spin component 1
 k-point     1 :       0.1880   -0.1470   -0.4170
  band No.  band energies     occupation
    185       0.3575      1.00000
    186       0.4435      1.00000
    187       0.5016      1.00000
    188       0.5926      1.00000
    189       0.6241      1.00000
    190       0.6946      1.00000
    191       1.1476      0.00000
    192       2.5504      0.00000
    193       2.6313      0.00000
    194       2.7096      0.00000
    195       2.8390      0.00000
    196       2.8715      0.00000
 spin component 2
 k-point     1 :       0.1880   -0.1470   -0.4170
  band No.  band energies     occupation
    185       0.3600      1.00000
    186       0.4378      1.00000
    187       0.4746      1.00000
    188       0.5312      1.00000
    189       0.6187      1.00000
    190       0.7014      1.00000
    191       1.2349      0.00000
    192       2.5569      0.00000
    193       2.6356      0.00000
    194       2.7274      0.00000
    195       2.8346      0.00000
    196       2.8610      0.00000
```

The mean potential at the atoms differs from the perfect cell's so that +0.103 eV is added to each, and the perfect cell's highest filled level, 0.836 eV, is taken away. The shares are from VASP's projections on the atoms.

| Spin | Band | Level (eV) | Filling | Atoms spanned | Largest shares |
|---|---|---|---|---|---|
| up | 190 | −0.04 | 1.00 | 14.1 | Se27 20%, Se21 9%, Se25 7% |
| up | 191 | 0.42 | 0.00 | 4.2 | Se37 36%, Se38 33%, La61 3% |
| down | 190 | −0.03 | 1.00 | 15 | Se27 19%, Se25 10%, Se21 9% |
| down | 191 | 0.50 | 0.00 | 4 | Se29 43%, Se30 18%, Se48 17% |

VASP's potentials at the atoms were these, in eV.

```
       1 -30.5976       2 -30.3533       3 -30.3072       4 -30.5934       5 -29.6160
       6 -96.6045       7 -97.2236       8 -97.1668       9 -97.1183      10 -40.1706
      11 -40.0232      12 -40.0453      13 -39.9761      14 -39.9534      15 -39.6051
      16 -39.9586      17 -39.7768      18 -39.9682      19 -39.8092      20 -39.9327
      21 -61.3364      22 -61.9301      23 -61.3362      24 -61.4297      25 -60.2839
      26 -61.4882      27 -59.8328      28 -61.0925      29 -61.4853      30 -60.8767
      31 -60.3941      32 -60.5929      33 -60.4934      34 -60.6351      35 -60.6810
      36 -60.6052      37 -61.1682      38 -61.2141      39 -61.4684      40 -61.2355
      41 -61.2907      42 -61.3227      43 -61.5608      44 -61.3313      45 -60.6789
      46 -60.4734      47 -60.3933      48 -61.6075      49 -60.5861      50 -60.4780
      51 -60.6415      52 -60.5401      53 -60.4475      54 -60.6019      55 -60.6537
      56 -60.5168      57 -43.6311      58 -43.4123      59 -43.3434      60 -43.4362
      61-108.5887      62-108.6479      63-108.4484      64-108.2358
```

The point-charge model gives +0.163 eV for the images. Beyond 6.09 Å the 31 far atoms' potentials differ from the model's by +0.164 V, with a scatter of 0.131 V. So E_corr = 0.163 − (+1)(0.164) = −0.002 eV.

E_defect − E_perfect = −964.7007 − (−975.3983) = 10.698 eV.

With the second sampling of k the same atoms gave this.

```
   1 F= -.96439090E+03 E0= -.96439090E+03  d E =-.798281E-23  mag=     0.0000
```

There the difference is −964.3909 − (−974.9118) = 10.521 eV. The error bar is √(0.177² + 0.131² + 0.001²), which is rounded to 0.22 eV.

Against the pure elements, with E_F = 0, E_f = 10.698 + (−0.002) − (−2.320) + (−13.784) + (+1)(0.750) = −0.02 ± 0.22 eV. It becomes −0.02 − (−2.27) + (−0.46) = 1.79 eV when Cl-rich and −0.02 − (−2.15) + (0.01) = 2.14 eV when Cl-poor.

##### Charge 0

VASP printed this energy after each step of the relaxation, in eV, and then these last iterations.

```
   1 F= -.96325982E+03 E0= -.96325979E+03  d E =-.652394E-04  mag=     1.0000
   1 F= -.96332606E+03 E0= -.96332606E+03  d E =-.963326E+03  mag=     1.0000
   2 F= -.96346032E+03 E0= -.96346032E+03  d E =-.963460E+03  mag=     1.0000
   3 F= -.96347952E+03 E0= -.96347952E+03  d E =-.963480E+03  mag=     1.0000
   4 F= -.96352407E+03 E0= -.96352407E+03  d E =-.963524E+03  mag=     1.0000
   5 F= -.96352472E+03 E0= -.96352472E+03  d E =-.963525E+03  mag=     1.0000
   6 F= -.96354555E+03 E0= -.96354555E+03  d E =-.963546E+03  mag=     1.0000
   7 F= -.96354598E+03 E0= -.96354598E+03  d E =-.963546E+03  mag=     1.0000
   8 F= -.96355842E+03 E0= -.96355842E+03  d E =-.963558E+03  mag=     1.0000
   9 F= -.96355739E+03 E0= -.96355739E+03  d E =-.963557E+03  mag=     1.0000
  10 F= -.96356828E+03 E0= -.96356828E+03  d E =-.963568E+03  mag=     1.0000
  11 F= -.96357047E+03 E0= -.96357047E+03  d E =-.963570E+03  mag=     1.0000
  12 F= -.96357604E+03 E0= -.96357604E+03  d E =-.963576E+03  mag=     1.0000
  13 F= -.96357682E+03 E0= -.96357682E+03  d E =-.963577E+03  mag=     1.0000
  14 F= -.96358228E+03 E0= -.96358228E+03  d E =-.963582E+03  mag=     1.0000
  15 F= -.96358254E+03 E0= -.96358254E+03  d E =-.963583E+03  mag=     1.0000
  16 F= -.96358544E+03 E0= -.96358544E+03  d E =-.963585E+03  mag=     1.0000
  17 F= -.96358597E+03 E0= -.96358597E+03  d E =-.963586E+03  mag=     1.0000
  18 F= -.96358764E+03 E0= -.96358764E+03  d E =-.963588E+03  mag=     1.0000
   1 F= -.96358749E+03 E0= -.96358749E+03  d E =-.493398E-11  mag=     1.0000

       N       E                     dE             d eps       ncg     rms          rms(c)
...
DAV:   9    -0.963585928770E+03   -0.16729E-03   -0.10278E-03   744   0.765E-02    0.112E-01
DAV:  10    -0.963586263590E+03   -0.33482E-03   -0.39163E-04   616   0.782E-02    0.525E-02
DAV:  11    -0.963586798964E+03   -0.53537E-03   -0.59296E-04   728   0.708E-02    0.292E-02
DAV:  12    -0.963587166674E+03   -0.36771E-03   -0.29212E-04   576   0.633E-02    0.430E-02
DAV:  13    -0.963587539268E+03   -0.37259E-03   -0.95480E-04   744   0.809E-02    0.306E-02
DAV:  14    -0.963587490263E+03    0.49005E-04   -0.78927E-04   664   0.834E-02
   1 F= -.96358749E+03 E0= -.96358749E+03  d E =-.493398E-11  mag=     1.0000

  free  energy   TOTEN  =      -963.58749026 eV
  energy  without entropy=     -963.58749026  energy(sigma->0) =     -963.58749026
```

It has 3 holes more than the nominal charges would give. It started from PET-MAD's structure, slightly shaken. In 20 steps F fell by 0.33 eV, E0 ended at −963.5875 eV, and the largest force ended at 0.049 eV/Å. The cell's moment is 1.00 μB. The relaxation and the second sampling of k took 34 min of wall time on 16 CPU cores.

Its atoms are Li 1 to 5, Cl 6 to 9, Ge 10 to 20, Se 21 to 56, Y 57 to 60 and La 61 to 64. These are the relaxed atoms nearest to the defect, and any others that moved far or hold much spin, with the moments that VASP found in their spheres.

| Atom | From the defect (Å) | Offset x, y, z (Å) | Moved (Å) | Moment (μB) |
|---|---|---|---|---|
| Li5 (the defect's) | 0.00 | 0.00 0.00 0.00 | 0.74 | 0.00 |
| Se27 | 2.45 | −0.74 2.33 −0.23 | 0.16 | 0.00 |
| Se25 | 2.52 | 0.23 −1.06 −2.27 | 0.15 | 0.01 |
| Se22 | 2.56 | −0.48 −1.28 2.16 | 0.71 | 0.38 |
| Se48 | 2.67 | 2.51 0.52 0.75 | 1.11 | 0.02 |
| Se33 | 3.19 | −3.17 0.05 −0.35 | 0.10 | 0.00 |
| Ge10 | 3.69 | 0.40 0.27 3.66 | 0.26 | −0.01 |
| Se37 | 3.80 | 1.97 −3.25 −0.15 | 0.08 | 0.01 |
| La62 | 3.90 | 1.46 3.33 1.40 | 0.36 | 0.00 |
| Y58 | 3.95 | −2.90 2.16 1.59 | 0.13 | 0.00 |
| Ge15 | 4.07 | 0.58 0.45 −4.00 | 0.11 | 0.00 |
| La63 | 4.15 | 3.39 −1.33 −1.99 | 0.13 | 0.00 |
| Y59 | 4.20 | −2.76 2.27 −2.19 | 0.06 | 0.00 |
| Se29 | 4.22 | 2.75 0.78 3.11 | 0.43 | 0.01 |
| Cl6 | 4.31 | −2.70 −3.14 1.18 | 0.45 | 0.01 |
| Li1 | 5.40 | −2.32 −4.87 −0.25 | 0.46 | 0.00 |
| Cl9 | 5.52 | 1.37 5.32 −0.50 | 0.31 | 0.00 |
| Li4 | 5.91 | −2.17 −4.81 2.67 | 0.42 | 0.00 |
| Cl7 | 6.04 | 4.19 4.17 1.22 | 0.47 | 0.00 |

These pairs are much closer than any of their kind in the perfect crystal: Se–Se at 2.38 Å and Li–Y at 3.95 Å.

VASP's levels round the last filled one were these, in eV.

```
 spin component 1
 k-point     1 :       0.1880   -0.1470   -0.4170
  band No.  band energies     occupation
    186       0.4308      1.00000
    187       0.4844      1.00000
    188       0.5481      1.00000
    189       0.6161      1.00000
    190       0.7072      1.00000
    191       0.7774      1.00000
    192       2.3314      0.00000
    193       2.6389      0.00000
    194       2.6890      0.00000
    195       2.8394      0.00000
    196       2.8725      0.00000
    197       2.9113      0.00000
 spin component 2
 k-point     1 :       0.1880   -0.1470   -0.4170
  band No.  band energies     occupation
    185       0.4293      1.00000
    186       0.4867      1.00000
    187       0.5459      1.00000
    188       0.6216      1.00000
    189       0.7066      1.00000
    190       0.7838      1.00000
    191       1.1327      0.00000
    192       2.3407      0.00000
    193       2.6506      0.00000
    194       2.7035      0.00000
    195       2.8669      0.00000
    196       2.8989      0.00000
```

The mean potential at the atoms differs from the perfect cell's so that +0.054 eV is added to each, and the perfect cell's highest filled level, 0.836 eV, is taken away. The shares are from VASP's projections on the atoms.

| Spin | Band | Level (eV) | Filling | Atoms spanned | Largest shares |
|---|---|---|---|---|---|
| up | 191 | −0.01 | 1.00 | 12.1 | Se25 18%, Se27 15%, Se38 10% |
| up | 192 | 1.55 | 0.00 | 6.9 | Se48 27%, Se29 25%, La63 6% |
| down | 190 | 0.00 | 1.00 | 12.9 | Se25 16%, Se27 14%, Se38 11% |
| down | 191 | 0.35 | 0.00 | 4 | Se22 48%, Se34 13%, Se24 5% |
| down | 192 | 1.56 | 0.00 | 7 | Se48 27%, Se29 24%, La63 6% |

E_defect − E_perfect = −963.5875 − (−975.3983) = 11.811 eV.

With the second sampling of k the same atoms gave this.

```
   1 F= -.96322466E+03 E0= -.96322466E+03  d E =-.250490E-20  mag=     1.0000
```

There the difference is −963.2247 − (−974.9118) = 11.687 eV. The error bar is √(0.124² + 0.001²), which is rounded to 0.13 eV.

Against the pure elements, with E_F = 0, E_f = 11.811 − (−2.320) + (−13.784) = 0.35 ± 0.13 eV. It becomes 0.35 − (−2.27) + (−0.46) = 2.16 eV when Cl-rich and 0.35 − (−2.15) + (0.01) = 2.51 eV when Cl-poor.

##### Charge −1

VASP printed this energy after each step of the relaxation, in eV, and then these last iterations.

```
   1 F= -.96127430E+03 E0= -.96127430E+03  d E =-.857546E-17  mag=     2.0000
   1 F= -.96161170E+03 E0= -.96161170E+03  d E =-.961612E+03  mag=     2.0129
   2 F= -.96185268E+03 E0= -.96185268E+03  d E =-.961853E+03  mag=     2.0359
   3 F= -.96188417E+03 E0= -.96188417E+03  d E =-.961884E+03  mag=     2.0003
   4 F= -.96196705E+03 E0= -.96196705E+03  d E =-.961967E+03  mag=     2.0007
   5 F= -.96198117E+03 E0= -.96198117E+03  d E =-.961981E+03  mag=     2.0026
   6 F= -.96202311E+03 E0= -.96202311E+03  d E =-.962023E+03  mag=     2.0002
   7 F= -.96203439E+03 E0= -.96203439E+03  d E =-.962034E+03  mag=     1.9995
   8 F= -.96205019E+03 E0= -.96205019E+03  d E =-.962050E+03  mag=     2.0012
   9 F= -.96205630E+03 E0= -.96205630E+03  d E =-.962056E+03  mag=     2.0001
  10 F= -.96206376E+03 E0= -.96206376E+03  d E =-.962064E+03  mag=     2.0009
  11 F= -.96206870E+03 E0= -.96206870E+03  d E =-.962069E+03  mag=     1.9999
  12 F= -.96208201E+03 E0= -.96208201E+03  d E =-.962082E+03  mag=     2.0013
  13 F= -.96210782E+03 E0= -.96210782E+03  d E =-.962108E+03  mag=     2.0001
  14 F= -.96211963E+03 E0= -.96211963E+03  d E =-.962120E+03  mag=     1.9999
  15 F= -.96211537E+03 E0= -.96211537E+03  d E =-.962115E+03  mag=     2.0000
  16 F= -.96213886E+03 E0= -.96213886E+03  d E =-.962139E+03  mag=     1.9999
  17 F= -.96213763E+03 E0= -.96213763E+03  d E =-.962138E+03  mag=     1.9995
  18 F= -.96214597E+03 E0= -.96214597E+03  d E =-.962146E+03  mag=     2.0001
  19 F= -.96214606E+03 E0= -.96214606E+03  d E =-.962146E+03  mag=     2.0000
  20 F= -.96214784E+03 E0= -.96214784E+03  d E =-.962148E+03  mag=     1.9999
   1 F= -.96214688E+03 E0= -.96214688E+03  d E =-.431955E-40  mag=     2.0000

       N       E                     dE             d eps       ncg     rms          rms(c)
...
DAV:   2    -0.962190600723E+03    0.76534E-01   -0.43725E-01  1140   0.196E+00    0.104E+00
DAV:   3    -0.962148129248E+03    0.42471E-01   -0.11871E-01  1144   0.921E-01    0.367E-01
DAV:   4    -0.962146789818E+03    0.13394E-02   -0.61489E-02  1232   0.538E-01    0.291E-01
DAV:   5    -0.962147171907E+03   -0.38209E-03   -0.86235E-03  1264   0.245E-01    0.255E-01
DAV:   6    -0.962146920993E+03    0.25091E-03   -0.13209E-03  1064   0.944E-02    0.106E-01
DAV:   7    -0.962146882857E+03    0.38137E-04   -0.11315E-03   944   0.929E-02
   1 F= -.96214688E+03 E0= -.96214688E+03  d E =-.431955E-40  mag=     2.0000

  free  energy   TOTEN  =      -962.14688286 eV
  energy  without entropy=     -962.14688286  energy(sigma->0) =     -962.14688286
```

It has 2 holes more than the nominal charges would give. It started from the perfect crystal's positions, with the bonds round one or two ions bent to hold the extra charge, slightly shaken. In 22 steps F fell by 0.87 eV, E0 ended at −962.1469 eV, and the largest force ended at 0.042 eV/Å. The cell's moment is 2.00 μB. The relaxation and the second sampling of k took 41 min of wall time on 16 CPU cores.

Its atoms are Li 1 to 5, Cl 6 to 9, Ge 10 to 20, Se 21 to 56, Y 57 to 60 and La 61 to 64. These are the relaxed atoms nearest to the defect, and any others that moved far or hold much spin, with the moments that VASP found in their spheres.

| Atom | From the defect (Å) | Offset x, y, z (Å) | Moved (Å) | Moment (μB) |
|---|---|---|---|---|
| Li5 (the defect's) | 0.00 | 0.00 0.00 0.00 | 0.50 | 0.00 |
| Se27 | 2.39 | −0.84 2.24 0.05 | 0.09 | 0.00 |
| Se25 | 2.46 | 0.00 −1.32 −2.07 | 0.23 | 0.02 |
| Se22 | 2.49 | −0.09 −1.25 2.16 | 0.30 | 0.33 |
| Se48 | 2.62 | 2.46 0.22 0.88 | 1.02 | 0.48 |
| Se33 | 3.29 | −3.28 −0.16 −0.05 | 0.08 | 0.00 |
| Ge15 | 3.79 | 0.40 0.21 −3.76 | 0.09 | 0.00 |
| La62 | 3.79 | 1.40 3.07 1.73 | 0.30 | 0.00 |
| La63 | 3.92 | 3.23 −1.49 −1.66 | 0.17 | 0.03 |
| Se37 | 3.94 | 1.86 −3.47 0.14 | 0.07 | 0.00 |
| Ge10 | 3.94 | 0.38 0.17 3.92 | 0.13 | −0.01 |
| Y59 | 4.00 | −2.86 2.08 −1.88 | 0.08 | 0.00 |
| Y58 | 4.06 | −3.00 1.95 1.91 | 0.10 | 0.00 |
| Se46 | 4.52 | −0.71 2.28 −3.83 | 0.04 | 0.00 |
| Li3 | 4.63 | 3.57 −2.28 1.87 | 0.32 | 0.00 |
| Se29 | 4.70 | 2.67 0.83 3.77 | 0.02 | 0.30 |
| Cl7 | 5.95 | 4.13 3.98 1.60 | 0.38 | 0.00 |
| Li4 | 6.34 | −2.25 −5.06 3.10 | 0.32 | 0.00 |

These pairs are much closer than any of their kind in the perfect crystal: Li–Y at 4.00 Å and Li–Y at 4.06 Å.

VASP's levels round the last filled one were these, in eV.

```
 spin component 1
 k-point     1 :       0.1880   -0.1470   -0.4170
  band No.  band energies     occupation
    187       0.5567      1.00000
    188       0.6364      1.00000
    189       0.6965      1.00000
    190       0.7385      1.00000
    191       0.8219      1.00000
    192       0.8459      1.00000
    193       2.6263      0.00000
    194       2.6891      0.00000
    195       2.8785      0.00000
    196       2.9265      0.00000
    197       2.9511      0.00000
    198       3.0176      0.00000
 spin component 2
 k-point     1 :       0.1880   -0.1470   -0.4170
  band No.  band energies     occupation
    185       0.4761      1.00000
    186       0.5003      1.00000
    187       0.5847      1.00000
    188       0.6683      1.00000
    189       0.7652      1.00000
    190       0.8200      1.00000
    191       1.6566      0.00000
    192       1.7755      0.00000
    193       2.6491      0.00000
    194       2.7000      0.00000
    195       2.8907      0.00000
    196       2.9387      0.00000
```

The mean potential at the atoms differs from the perfect cell's so that +0.007 eV is added to each, and the perfect cell's highest filled level, 0.836 eV, is taken away. The shares are from VASP's projections on the atoms.

| Spin | Band | Level (eV) | Filling | Atoms spanned | Largest shares |
|---|---|---|---|---|---|
| up | 192 | 0.02 | 1.00 | 13.7 | Se38 15%, Se37 14%, Se48 11% |
| up | 193 | 1.80 | 0.00 | 15.6 | Ge13 13%, Ge20 11%, Se23 9% |
| down | 190 | −0.01 | 1.00 | 10.3 | Se38 22%, Se37 16%, Se27 9% |
| down | 191 | 0.83 | 0.00 | 4.7 | Se48 31%, Se29 26%, Se22 21% |
| down | 192 | 0.95 | 0.00 | 4.6 | Se48 37%, Se22 24%, Se29 15% |

VASP's potentials at the atoms were these, in eV.

```
       1 -30.5887       2 -30.2919       3 -30.2767       4 -30.5923       5 -29.3602
       6 -96.6717       7 -97.2186       8 -97.1246       9 -97.1242      10 -39.9507
      11 -39.8571      12 -39.8526      13 -40.0630      14 -39.9562      15 -39.6122
      16 -39.8821      17 -39.7884      18 -39.9858      19 -39.8531      20 -39.9952
      21 -61.2480      22 -60.8982      23 -61.3860      24 -61.4438      25 -60.2390
      26 -61.3133      27 -59.7866      28 -60.9800      29 -61.3162      30 -60.5761
      31 -60.3936      32 -60.5300      33 -60.4974      34 -60.6513      35 -60.5752
      36 -60.6375      37 -60.2907      38 -60.3944      39 -61.3876      40 -61.2101
      41 -61.2812      42 -61.3353      43 -61.4241      44 -61.3404      45 -60.6817
      46 -60.5076      47 -60.3711      48 -60.7822      49 -60.6188      50 -60.5019
      51 -60.7312      52 -60.6229      53 -60.4817      54 -60.4846      55 -60.5881
      56 -60.4405      57 -43.6275      58 -43.3508      59 -43.3065      60 -43.4786
      61-108.3531      62-108.5553      63-108.1699      64-108.1223
```

The point-charge model gives +0.163 eV for the images. Beyond 6.09 Å the 31 far atoms' potentials differ from the model's by +0.011 V, with a scatter of 0.066 V. So E_corr = 0.163 − (−1)(0.011) = +0.174 eV.

E_defect − E_perfect = −962.1469 − (−975.3983) = 13.251 eV.

With the second sampling of k the same atoms gave this.

```
   1 F= -.96176184E+03 E0= -.96176184E+03  d E =-.105451E-32  mag=     2.0000
```

There the difference is −961.7618 − (−974.9118) = 13.150 eV. The error bar is √(0.101² + 0.066² + 0.002²), which is rounded to 0.12 eV.

Against the pure elements, with E_F = 0, E_f = 13.251 + (0.174) − (−2.320) + (−13.784) + (−1)(0.750) = 1.21 ± 0.12 eV. It becomes 1.21 − (−2.27) + (−0.46) = 3.02 eV when Cl-rich and 1.21 − (−2.15) + (0.01) = 3.37 eV when Cl-poor.

##### Charge −2

VASP printed this energy after each step of the relaxation, in eV, and then these last iterations.

```
   1 F= -.95995548E+03 E0= -.95995548E+03  d E =-.352833E-10  mag=     1.0000
   1 F= -.96064439E+03 E0= -.96064439E+03  d E =-.960644E+03  mag=     1.0001
   2 F= -.96074322E+03 E0= -.96074322E+03  d E =-.960743E+03  mag=     0.9983
   3 F= -.96086775E+03 E0= -.96086775E+03  d E =-.960868E+03  mag=     0.9997
   4 F= -.96091945E+03 E0= -.96091945E+03  d E =-.960919E+03  mag=     1.0002
   5 F= -.96094263E+03 E0= -.96094263E+03  d E =-.960943E+03  mag=     0.9997
   6 F= -.96095885E+03 E0= -.96095885E+03  d E =-.960959E+03  mag=     0.9997
   7 F= -.96096831E+03 E0= -.96096831E+03  d E =-.960968E+03  mag=     1.0002
   8 F= -.96097606E+03 E0= -.96097606E+03  d E =-.960976E+03  mag=     0.9989
   9 F= -.96098097E+03 E0= -.96098097E+03  d E =-.960981E+03  mag=     1.0009
  10 F= -.96098487E+03 E0= -.96098487E+03  d E =-.960985E+03  mag=     1.0006
  11 F= -.96098718E+03 E0= -.96098718E+03  d E =-.960987E+03  mag=     0.9997
  12 F= -.96099103E+03 E0= -.96099103E+03  d E =-.960991E+03  mag=     0.9993
  13 F= -.96099410E+03 E0= -.96099410E+03  d E =-.960994E+03  mag=     0.9999
  14 F= -.96099760E+03 E0= -.96099760E+03  d E =-.960998E+03  mag=     1.0002
  15 F= -.96100117E+03 E0= -.96100117E+03  d E =-.961001E+03  mag=     1.0000
  16 F= -.96100387E+03 E0= -.96100387E+03  d E =-.961004E+03  mag=     1.0001
  17 F= -.96100607E+03 E0= -.96100607E+03  d E =-.961006E+03  mag=     1.0002
  18 F= -.96100672E+03 E0= -.96100672E+03  d E =-.961007E+03  mag=     1.0002
   1 F= -.96100699E+03 E0= -.96100699E+03  d E =-.866337E-36  mag=     1.0000

       N       E                     dE             d eps       ncg     rms          rms(c)
...
DAV:   3    -0.961009252303E+03    0.23241E-01   -0.50684E-02  1040   0.654E-01    0.340E-01
DAV:   4    -0.961007001702E+03    0.22506E-02   -0.48609E-02  1208   0.493E-01    0.260E-01
DAV:   5    -0.961007622448E+03   -0.62075E-03   -0.10037E-02  1136   0.234E-01    0.254E-01
DAV:   6    -0.961007266356E+03    0.35609E-03   -0.12486E-03  1096   0.964E-02    0.120E-01
DAV:   7    -0.961007101450E+03    0.16491E-03   -0.19749E-03  1168   0.118E-01    0.996E-02
DAV:   8    -0.961006989311E+03    0.11214E-03   -0.52081E-04   640   0.804E-02
   1 F= -.96100699E+03 E0= -.96100699E+03  d E =-.866337E-36  mag=     1.0000

  free  energy   TOTEN  =      -961.00698931 eV
  energy  without entropy=     -961.00698931  energy(sigma->0) =     -961.00698931
```

It has 1 hole more than the nominal charges would give. It started from the perfect crystal's positions, with the bonds round one or two ions bent to hold the extra charge, slightly shaken. In 20 steps F fell by 1.05 eV, E0 ended at −961.0070 eV, and the largest force ended at 0.022 eV/Å. The cell's moment is 1.00 μB. The relaxation and the second sampling of k took 43 min of wall time on 16 CPU cores.

Its atoms are Li 1 to 5, Cl 6 to 9, Ge 10 to 20, Se 21 to 56, Y 57 to 60 and La 61 to 64. These are the relaxed atoms nearest to the defect, and any others that moved far or hold much spin, with the moments that VASP found in their spheres.

| Atom | From the defect (Å) | Offset x, y, z (Å) | Moved (Å) | Moment (μB) |
|---|---|---|---|---|
| Li5 (the defect's) | 0.00 | 0.00 0.00 0.00 | 0.40 | 0.00 |
| Se27 | 2.47 | −1.06 2.23 −0.11 | 0.14 | 0.00 |
| Se22 | 2.52 | −0.66 −1.31 2.05 | 0.45 | 0.00 |
| Se25 | 2.54 | −0.26 −1.20 −2.23 | 0.20 | 0.00 |
| Se48 | 2.56 | 2.44 0.69 0.35 | 0.51 | 0.32 |
| Se33 | 3.56 | −3.55 −0.09 −0.28 | 0.07 | 0.00 |
| Ge10 | 3.59 | 0.13 0.13 3.59 | 0.20 | 0.00 |
| La62 | 3.71 | 1.20 3.16 1.53 | 0.28 | 0.00 |
| Se37 | 3.72 | 1.61 −3.35 −0.03 | 0.08 | 0.00 |
| La63 | 3.73 | 2.96 −1.34 −1.84 | 0.20 | 0.02 |
| Ge15 | 3.95 | 0.16 0.30 −3.93 | 0.11 | 0.00 |
| Y58 | 4.11 | −3.19 1.94 1.73 | 0.09 | 0.00 |
| Li3 | 4.17 | 3.22 −2.02 1.73 | 0.49 | 0.00 |
| Se29 | 4.19 | 2.44 0.74 3.32 | 0.33 | 0.22 |
| Cl6 | 4.76 | −3.27 −3.15 1.41 | 0.41 | 0.00 |
| Cl9 | 5.28 | 1.11 5.14 −0.42 | 0.30 | 0.00 |
| Li4 | 6.15 | −2.64 −4.75 2.88 | 0.33 | 0.00 |

These pairs are much closer than any of their kind in the perfect crystal: Li–Y at 4.11 Å.

VASP's levels round the last filled one were these, in eV.

```
 spin component 1
 k-point     1 :       0.1880   -0.1470   -0.4170
  band No.  band energies     occupation
    187       0.6424      1.00000
    188       0.6988      1.00000
    189       0.7864      1.00000
    190       0.8588      1.00000
    191       0.9027      1.00000
    192       1.0503      1.00000
    193       2.6264      0.00000
    194       2.6836      0.00000
    195       2.8686      0.00000
    196       2.9426      0.00000
    197       2.9741      0.00000
    198       3.0192      0.00000
 spin component 2
 k-point     1 :       0.1880   -0.1470   -0.4170
  band No.  band energies     occupation
    186       0.5809      1.00000
    187       0.6571      1.00000
    188       0.7130      1.00000
    189       0.8163      1.00000
    190       0.8710      1.00000
    191       1.0643      1.00000
    192       1.8231      0.00000
    193       2.6552      0.00000
    194       2.6883      0.00000
    195       2.8760      0.00000
    196       2.9459      0.00000
    197       2.9807      0.00000
```

The mean potential at the atoms differs from the perfect cell's so that −0.042 eV is added to each, and the perfect cell's highest filled level, 0.836 eV, is taken away. The shares are from VASP's projections on the atoms.

| Spin | Band | Level (eV) | Filling | Atoms spanned | Largest shares |
|---|---|---|---|---|---|
| up | 192 | 0.17 | 1.00 | 4.6 | Se22 45%, Se27 5%, Se38 4% |
| up | 193 | 1.75 | 0.00 | 15.8 | Ge13 14%, Ge20 10%, Se23 9% |
| down | 191 | 0.19 | 1.00 | 4.5 | Se22 46%, Se48 5%, Se27 5% |
| down | 192 | 0.94 | 0.00 | 3.7 | Se48 42%, Se29 30%, La63 6% |

VASP's potentials at the atoms were these, in eV.

```
       1 -30.4465       2 -30.1550       3 -30.4199       4 -30.4742       5 -29.1229
       6 -96.5556       7 -97.0955       8 -97.0182       9 -97.0380      10 -39.6763
      11 -39.8645      12 -39.8417      13 -40.1006      14 -39.9097      15 -39.6341
      16 -39.8606      17 -39.8379      18 -40.0260      19 -39.8445      20 -40.0068
      21 -61.2495      22 -59.9677      23 -61.4224      24 -61.4356      25 -60.2169
      26 -61.2970      27 -59.6763      28 -60.8243      29 -61.1026      30 -60.5635
      31 -60.3810      32 -60.5032      33 -60.4636      34 -60.5774      35 -60.5723
      36 -60.6806      37 -60.2837      38 -60.3759      39 -61.3896      40 -61.2294
      41 -61.2549      42 -61.3131      43 -61.2736      44 -61.3837      45 -60.6995
      46 -60.5330      47 -60.4073      48 -60.2461      49 -60.6560      50 -60.5290
      51 -60.7677      52 -60.6493      53 -60.5366      54 -60.4670      55 -60.6282
      56 -60.4827      57 -43.6153      58 -43.3020      59 -43.3032      60 -43.5186
      61-108.3041      62-108.3733      63-108.0424      64-108.1640
```

The point-charge model gives +0.651 eV for the images. Beyond 6.09 Å the 29 far atoms' potentials differ from the model's by −0.051 V, with a scatter of 0.051 V. So E_corr = 0.651 − (−2)(−0.051) = +0.550 eV.

E_defect − E_perfect = −961.0070 − (−975.3983) = 14.391 eV.

With the second sampling of k the same atoms gave this.

```
   1 F= -.96061224E+03 E0= -.96061224E+03  d E =-.109160E-12  mag=     1.0000
```

There the difference is −960.6122 − (−974.9118) = 14.300 eV. The error bar is √(0.092² + 0.102² + 0.001²), which is rounded to 0.14 eV.

Against the pure elements, with E_F = 0, E_f = 14.391 + (0.550) − (−2.320) + (−13.784) + (−2)(0.750) = 1.98 ± 0.14 eV. It becomes 1.98 − (−2.27) + (−0.46) = 3.79 eV when Cl-rich and 1.98 − (−2.15) + (0.01) = 4.14 eV when Cl-poor.

##### Charge −3

VASP printed this energy after each step of the relaxation, in eV, and then these last iterations.

```
   1 F= -.95823334E+03 E0= -.95823334E+03  d E =-.129469E-26
   1 F= -.95933482E+03 E0= -.95933482E+03  d E =-.959335E+03
   2 F= -.95930559E+03 E0= -.95930559E+03  d E =-.959306E+03
   3 F= -.95948493E+03 E0= -.95948493E+03  d E =-.959485E+03
   4 F= -.95951224E+03 E0= -.95951224E+03  d E =-.959512E+03
   5 F= -.95954750E+03 E0= -.95954750E+03  d E =-.959548E+03
   6 F= -.95956247E+03 E0= -.95956247E+03  d E =-.959562E+03
   7 F= -.95957577E+03 E0= -.95957577E+03  d E =-.959576E+03
   8 F= -.95958326E+03 E0= -.95958326E+03  d E =-.959583E+03
   9 F= -.95959576E+03 E0= -.95959576E+03  d E =-.959596E+03
  10 F= -.95961026E+03 E0= -.95961026E+03  d E =-.959610E+03
  11 F= -.95963109E+03 E0= -.95963109E+03  d E =-.959631E+03
  12 F= -.95964171E+03 E0= -.95964171E+03  d E =-.959642E+03
  13 F= -.95965764E+03 E0= -.95965764E+03  d E =-.959658E+03
  14 F= -.95966844E+03 E0= -.95966844E+03  d E =-.959668E+03
  15 F= -.95967310E+03 E0= -.95967310E+03  d E =-.959673E+03
  16 F= -.95967954E+03 E0= -.95967954E+03  d E =-.959680E+03
  17 F= -.95968210E+03 E0= -.95968210E+03  d E =-.959682E+03
  18 F= -.95968420E+03 E0= -.95968420E+03  d E =-.959684E+03
  19 F= -.95968400E+03 E0= -.95968400E+03  d E =-.959684E+03
  20 F= -.95968607E+03 E0= -.95968607E+03  d E =-.959686E+03
  21 F= -.95968704E+03 E0= -.95968704E+03  d E =-.959687E+03
   1 F= -.95968802E+03 E0= -.95968802E+03  d E =-.141929E-23
   1 F= -.95967474E+03 E0= -.95967474E+03  d E =-.744998E-24
   1 F= -.95968907E+03 E0= -.95968907E+03  d E =-.577415E-26

       N       E                     dE             d eps       ncg     rms          rms(c)
...
DAV:   8    -0.959688128304E+03   -0.62939E-03   -0.20956E-02   552   0.391E-01    0.644E-01
DAV:   9    -0.959687441641E+03    0.68666E-03   -0.48832E-03   624   0.178E-01    0.498E-01
DAV:  10    -0.959688035195E+03   -0.59355E-03   -0.12446E-03   512   0.948E-02    0.351E-01
DAV:  11    -0.959688906465E+03   -0.87127E-03   -0.22449E-03   488   0.120E-01    0.100E-01
DAV:  12    -0.959689052489E+03   -0.14602E-03   -0.17947E-03   552   0.110E-01    0.770E-02
DAV:  13    -0.959689072941E+03   -0.20452E-04   -0.51624E-05   224   0.411E-02
   1 F= -.95968907E+03 E0= -.95968907E+03  d E =-.577415E-26

  free  energy   TOTEN  =      -959.68907294 eV
  energy  without entropy=     -959.68907294  energy(sigma->0) =     -959.68907294
```

At this charge every ion could keep its nominal one. It started from the perfect crystal's positions, slightly shaken. In 25 steps F fell by 1.46 eV, E0 ended at −959.6891 eV, and the largest force ended at 0.055 eV/Å. Its electrons are even in number, and this run had no unpaired spins. The relaxation and the second sampling of k took 58 min of wall time on 16 CPU cores.

Its atoms are Li 1 to 5, Cl 6 to 9, Ge 10 to 20, Se 21 to 56, Y 57 to 60 and La 61 to 64. These are the relaxed atoms nearest to the defect, and any others that moved far.

| Atom | From the defect (Å) | Offset x, y, z (Å) | Moved (Å) |
|---|---|---|---|
| Li5 (the defect's) | 0.00 | 0.00 0.00 0.00 | 0.31 |
| Se27 | 2.48 | −1.13 2.21 0.00 | 0.13 |
| Se48 | 2.51 | 2.40 0.72 0.12 | 0.21 |
| Se25 | 2.53 | −0.36 −1.25 −2.17 | 0.24 |
| Se22 | 2.56 | −0.59 −1.28 2.13 | 0.36 |
| La62 | 3.59 | 1.27 2.96 1.58 | 0.37 |
| Li3 | 3.61 | 2.81 −1.40 1.79 | 1.25 |
| Se33 | 3.62 | −3.61 −0.12 −0.16 | 0.09 |
| La63 | 3.66 | 2.91 −1.36 −1.77 | 0.22 |
| Se37 | 3.69 | 1.51 −3.37 0.03 | 0.11 |
| Ge10 | 3.75 | 0.10 0.14 3.75 | 0.13 |
| Ge15 | 3.87 | 0.11 0.25 −3.86 | 0.10 |
| Y58 | 4.23 | −3.27 1.97 1.82 | 0.07 |
| Y59 | 4.24 | −3.11 2.11 −1.95 | 0.13 |
| Cl6 | 4.84 | −3.28 −3.19 1.56 | 0.35 |
| Li4 | 6.29 | −2.69 −4.85 2.98 | 0.32 |

VASP's levels round the last filled one were these, in eV.

```
 k-point     1 :       0.1880   -0.1470   -0.4170
  band No.  band energies     occupation
    187       0.7589      2.00000
    188       0.7952      2.00000
    189       0.9222      2.00000
    190       0.9458      2.00000
    191       1.0211      2.00000
    192       1.1094      2.00000
    193       2.6563      0.00000
    194       2.7028      0.00000
    195       2.8821      0.00000
    196       2.9594      0.00000
    197       3.0014      0.00000
    198       3.0589      0.00000
```

The mean potential at the atoms differs from the perfect cell's so that −0.086 eV is added to each, and the perfect cell's highest filled level, 0.836 eV, is taken away. The shares are from VASP's projections on the atoms.

| Band | Level (eV) | Filling | Atoms spanned | Largest shares |
|---|---|---|---|---|
| 192 | 0.19 | 1.00 | 6.4 | Se22 36%, Se48 11%, Se38 6% |
| 193 | 1.73 | 0.00 | 15.7 | Ge13 15%, Se23 9%, Se24 9% |

VASP's potentials at the atoms were these, in eV.

```
       1 -30.4694       2 -30.2254       3 -30.4800       4 -30.4501       5 -29.0328
       6 -96.5805       7 -97.1246       8 -96.9571       9 -97.0176      10 -39.5923
      11 -39.8098      12 -39.8155      13 -40.1152      14 -39.8811      15 -39.6257
      16 -39.8604      17 -39.8776      18 -40.0709      19 -39.8036      20 -39.9825
      21 -61.2532      22 -59.9260      23 -61.4305      24 -61.4266      25 -60.1842
      26 -61.2571      27 -59.6495      28 -60.7375      29 -60.4499      30 -60.5273
      31 -60.2837      32 -60.4040      33 -60.4575      34 -60.5807      35 -60.5461
      36 -60.7334      37 -60.2239      38 -60.3309      39 -61.3901      40 -61.2094
      41 -61.1856      42 -61.2672      43 -61.2422      44 -61.4221      45 -60.7171
      46 -60.5517      47 -60.3494      48 -59.2547      49 -60.6615      50 -60.5080
      51 -60.7970      52 -60.6659      53 -60.5880      54 -60.4559      55 -60.6697
      56 -60.4880      57 -43.6335      58 -43.2513      59 -43.3237      60 -43.5691
      61-108.1899      62-108.2802      63-107.7610      64-108.1480
```

The point-charge model gives +1.465 eV for the images. Beyond 6.09 Å the 29 far atoms' potentials differ from the model's by −0.118 V, with a scatter of 0.057 V. So E_corr = 1.465 − (−3)(−0.118) = +1.112 eV.

E_defect − E_perfect = −959.6891 − (−975.3983) = 15.709 eV.

With the second sampling of k the same atoms gave this.

```
   1 F= -.95924905E+03 E0= -.95924905E+03  d E =-.386501E-15
```

There the difference is −959.2491 − (−974.9118) = 15.663 eV. The error bar is √(0.046² + 0.170² + 0.003²), which is rounded to 0.18 eV.

Against the pure elements, with E_F = 0, E_f = 15.709 + (1.112) − (−2.320) + (−13.784) + (−3)(0.750) = 3.11 ± 0.18 eV. It becomes 3.11 − (−2.27) + (−0.46) = 4.92 eV when Cl-rich and 3.11 − (−2.15) + (0.01) = 5.27 eV when Cl-poor.

##### Its transition levels

Its lowest states cross where E_F = (0.35 − (−0.02))/1 = 0.37 eV, from +1 to 0, E_F = (1.98 − (0.35))/2 = 0.82 eV, from 0 to −2 and E_F = (3.11 − (1.98))/1 = 1.13 eV, from −2 to −3.

#### The La vacancy, on site La1

##### Charge +1

VASP printed this energy after each step of the relaxation, in eV, and then these last iterations.

```
   1 F= -.93688098E+03 E0= -.93688021E+03  d E =-.152650E-02  mag=     3.9998
   1 F= -.93727853E+03 E0= -.93727245E+03  d E =-.937279E+03  mag=     1.5530
   2 F= -.93770750E+03 E0= -.93770444E+03  d E =-.937708E+03  mag=     1.0432
   3 F= -.93814836E+03 E0= -.93814836E+03  d E =-.938148E+03  mag=     0.6144
   4 F= -.93848496E+03 E0= -.93848496E+03  d E =-.938485E+03  mag=     0.0005
   5 F= -.93854939E+03 E0= -.93854939E+03  d E =-.938549E+03  mag=     0.0015
   6 F= -.93864299E+03 E0= -.93864299E+03  d E =-.938643E+03  mag=    -0.0024
   7 F= -.93876384E+03 E0= -.93876384E+03  d E =-.938764E+03  mag=    -0.0007
   8 F= -.93890277E+03 E0= -.93890277E+03  d E =-.938903E+03  mag=     0.0011
   9 F= -.93893647E+03 E0= -.93893647E+03  d E =-.938936E+03  mag=    -0.0008
  10 F= -.93896891E+03 E0= -.93896891E+03  d E =-.938969E+03  mag=     0.0002
  11 F= -.93898689E+03 E0= -.93898689E+03  d E =-.938987E+03  mag=    -0.0005
  12 F= -.93900417E+03 E0= -.93900417E+03  d E =-.939004E+03  mag=    -0.0011
  13 F= -.93902107E+03 E0= -.93902107E+03  d E =-.939021E+03  mag=    -0.0000
  14 F= -.93903814E+03 E0= -.93903814E+03  d E =-.939038E+03  mag=     0.0003
   1 F= -.93900231E+03 E0= -.93900231E+03  d E =-.358381E-29  mag=     0.0000
   1 F= -.93904497E+03 E0= -.93904497E+03  d E =-.409712E-17  mag=    -0.0000
   1 F= -.93905746E+03 E0= -.93905746E+03  d E =-.179699E-13  mag=    -0.0000
   1 F= -.93906483E+03 E0= -.93906483E+03  d E =-.309641E-13  mag=     0.0000
   1 F= -.93907152E+03 E0= -.93907152E+03  d E =-.248948E-14  mag=     0.0000
   1 F= -.93907645E+03 E0= -.93907645E+03  d E =-.441652E-14  mag=     0.0000
   1 F= -.93908027E+03 E0= -.93908027E+03  d E =-.191918E-13  mag=    -0.0000
   1 F= -.93908381E+03 E0= -.93908381E+03  d E =-.965677E-14  mag=    -0.0000

       N       E                     dE             d eps       ncg     rms          rms(c)
...
DAV:   8    -0.939081631758E+03    0.39090E-03   -0.55053E-03  1192   0.207E-01    0.117E-01
DAV:   9    -0.939082258158E+03   -0.62640E-03   -0.25939E-03  1136   0.110E-01    0.811E-02
DAV:  10    -0.939082669380E+03   -0.41122E-03   -0.12140E-03   712   0.960E-02    0.606E-02
DAV:  11    -0.939083262243E+03   -0.59286E-03   -0.28060E-04   536   0.719E-02    0.299E-02
DAV:  12    -0.939083937225E+03   -0.67498E-03   -0.17938E-03   856   0.105E-01    0.374E-02
DAV:  13    -0.939083812217E+03    0.12501E-03   -0.10876E-03   648   0.964E-02
   1 F= -.93908381E+03 E0= -.93908381E+03  d E =-.965677E-14  mag=    -0.0000

  free  energy   TOTEN  =      -939.08381222 eV
  energy  without entropy=     -939.08381222  energy(sigma->0) =     -939.08381222
```

It has 4 holes more than the nominal charges would give. It started from the perfect crystal's positions, with the bonds round one or two ions bent to hold the extra charge, slightly shaken. In 23 steps F fell by 2.20 eV, E0 ended at −939.0838 eV, and the largest force ended at 0.057 eV/Å. The cell's moment is 0.00 μB. The relaxation and the second sampling of k took 141 min of wall time on 16 CPU cores.

Its atoms are Li 1 to 4, Cl 5 to 8, Ge 9 to 20, Se 21 to 56, Y 57 to 60 and La 61 to 63. These are the relaxed atoms nearest to the defect, and any others that moved far or hold much spin, with the moments that VASP found in their spheres.

| Atom | From the defect (Å) | Offset x, y, z (Å) | Moved (Å) | Moment (μB) |
|---|---|---|---|---|
| Se38 | 2.49 | −1.34 −1.87 −0.95 | 0.90 | 0.00 |
| Se30 | 2.75 | −0.67 2.16 1.58 | 0.49 | 0.25 |
| Se32 | 2.77 | 2.09 −0.71 −1.67 | 0.30 | −0.31 |
| Se29 | 2.79 | −0.72 2.19 −1.56 | 0.31 | 0.26 |
| Se49 | 2.80 | 2.19 −0.84 1.52 | 0.53 | −0.20 |
| Se55 | 3.01 | −1.62 −2.11 1.42 | 0.68 | 0.00 |
| Li3 | 3.58 | 0.20 0.13 −3.57 | 1.17 | 0.00 |
| La63 | 3.66 | 0.04 −0.12 3.66 | 0.38 | 0.00 |
| Ge9 | 3.79 | −2.98 1.62 −1.69 | 0.13 | 0.00 |
| Se43 | 3.82 | −3.80 0.38 0.19 | 0.43 | 0.01 |
| Se24 | 3.83 | 2.65 2.76 0.15 | 0.45 | −0.01 |
| Ge14 | 3.88 | 3.20 1.32 −1.74 | 0.11 | 0.00 |
| Ge13 | 3.93 | 3.18 1.22 1.96 | 0.14 | 0.00 |
| Ge16 | 3.96 | −2.93 1.79 1.98 | 0.12 | −0.01 |
| Se44 | 5.58 | 1.20 −3.75 3.95 | 0.39 | 0.00 |
| Se37 | 5.60 | −1.37 −1.78 −5.13 | 0.36 | 0.00 |
| Se31 | 5.74 | 2.18 −0.76 −5.26 | 0.31 | −0.06 |

These pairs are much closer than any of their kind in the perfect crystal: Se–Se at 2.39 Å.

VASP's levels round the last filled one were these, in eV.

```
 spin component 1
 k-point     1 :       0.1880   -0.1470   -0.4170
  band No.  band energies     occupation
    181       0.2510      1.00000
    182       0.2967      1.00000
    183       0.3443      1.00000
    184       0.3911      1.00000
    185       0.5146      1.00000
    186       0.5775      1.00000
    187       1.4331      0.00000
    188       2.1175      0.00000
    189       2.3640      0.00000
    190       2.4645      0.00000
    191       2.5169      0.00000
    192       2.6191      0.00000
 spin component 2
 k-point     1 :       0.1880   -0.1470   -0.4170
  band No.  band energies     occupation
    181       0.2379      1.00000
    182       0.3019      1.00000
    183       0.3657      1.00000
    184       0.3935      1.00000
    185       0.4968      1.00000
    186       0.6561      1.00000
    187       1.3363      0.00000
    188       2.1177      0.00000
    189       2.3651      0.00000
    190       2.4658      0.00000
    191       2.5221      0.00000
    192       2.6240      0.00000
```

The mean potential at the atoms differs from the perfect cell's so that +0.306 eV is added to each, and the perfect cell's highest filled level, 0.836 eV, is taken away. The shares are from VASP's projections on the atoms.

| Spin | Band | Level (eV) | Filling | Atoms spanned | Largest shares |
|---|---|---|---|---|---|
| up | 186 | 0.05 | 1.00 | 9.1 | Se29 21%, Se30 17%, Se38 12% |
| up | 187 | 0.90 | 0.00 | 3.6 | Se32 43%, Se49 29%, Se31 8% |
| up | 188 | 1.59 | 0.00 | 14.6 | Se38 16%, Se55 14%, Ge15 7% |
| down | 186 | 0.13 | 1.00 | 5 | Se32 32%, Se49 28%, Se31 12% |
| down | 187 | 0.81 | 0.00 | 3.8 | Se29 36%, Se30 35%, Se48 5% |
| down | 188 | 1.59 | 0.00 | 14.3 | Se38 17%, Se55 14%, Ge15 7% |

VASP's potentials at the atoms were these, in eV.

```
       1 -30.6106       2 -30.2851       3 -30.8319       4 -30.6335       5 -96.5988
       6 -97.3792       7 -97.2840       8 -97.2176       9 -40.0936      10 -40.2253
      11 -40.2206      12 -40.1098      13 -40.0101      14 -39.9409      15 -40.2027
      16 -40.0395      17 -40.1564      18 -40.2690      19 -40.0325      20 -40.1342
      21 -61.5326      22 -61.4114      23 -61.5471      24 -61.4249      25 -61.6323
      26 -61.6291      27 -61.1220      28 -60.9979      29 -61.1284      30 -61.0206
      31 -60.7159      32 -61.0101      33 -60.7483      34 -60.5938      35 -60.7990
      36 -60.8756      37 -60.6151      38 -61.9146      39 -61.6716      40 -61.5567
      41 -61.4227      42 -61.5090      43 -61.4353      44 -61.6265      45 -60.7333
      46 -60.9052      47 -60.7022      48 -60.9141      49 -60.9016      50 -60.6903
      51 -60.7086      52 -60.8424      53 -60.8276      54 -60.7630      55 -62.0736
      56 -60.7459      57 -43.6541      58 -43.6581      59 -43.8027      60 -43.6951
      61-108.8437      62-108.6579      63-108.8072
```

The point-charge model gives +0.163 eV for the images. Beyond 6.09 Å the 32 far atoms' potentials differ from the model's by +0.290 V, with a scatter of 0.077 V. So E_corr = 0.163 − (+1)(0.290) = −0.127 eV.

E_defect − E_perfect = −939.0838 − (−975.3983) = 36.314 eV.

With the second sampling of k the same atoms gave this.

```
   1 F= -.93877545E+03 E0= -.93877545E+03  d E =-.159814E-15  mag=    -0.0000
```

There the difference is −938.7754 − (−974.9118) = 36.136 eV. The error bar is √(0.178² + 0.077² + 0.004²), which is rounded to 0.20 eV.

Against the pure elements, with E_F = 0, E_f = 36.314 + (−0.127) + (−29.542) + (+1)(0.750) = 7.39 ± 0.20 eV. It becomes 7.39 + (−5.69) = 1.71 eV when Cl-rich and 7.39 + (−5.34) = 2.06 eV when Cl-poor.

##### Charge 0

VASP printed this energy after each step of the relaxation, in eV, and then these last iterations.

```
   1 F= -.93678711E+03 E0= -.93678278E+03  d E =-.865698E-02  mag=    -0.3238
   1 F= -.93721470E+03 E0= -.93721470E+03  d E =-.937215E+03  mag=    -0.9998
   2 F= -.93749336E+03 E0= -.93749336E+03  d E =-.937493E+03  mag=    -1.0007
   3 F= -.93752637E+03 E0= -.93752637E+03  d E =-.937526E+03  mag=    -1.0001
   4 F= -.93762659E+03 E0= -.93762659E+03  d E =-.937627E+03  mag=    -0.9995
   5 F= -.93761585E+03 E0= -.93761585E+03  d E =-.937616E+03  mag=    -1.0000
   6 F= -.93765720E+03 E0= -.93765720E+03  d E =-.937657E+03  mag=    -1.0001
   7 F= -.93765695E+03 E0= -.93765695E+03  d E =-.937657E+03  mag=    -1.0001
   8 F= -.93766106E+03 E0= -.93766106E+03  d E =-.937661E+03  mag=    -0.9996
   9 F= -.93763384E+03 E0= -.93763384E+03  d E =-.937634E+03  mag=    -1.0000
  10 F= -.93767292E+03 E0= -.93767292E+03  d E =-.937673E+03  mag=    -0.9999
  11 F= -.93767644E+03 E0= -.93767644E+03  d E =-.937676E+03  mag=    -1.0000
  12 F= -.93767939E+03 E0= -.93767939E+03  d E =-.937679E+03  mag=    -1.0001
  13 F= -.93768121E+03 E0= -.93768121E+03  d E =-.937681E+03  mag=    -1.0000
  14 F= -.93768230E+03 E0= -.93768230E+03  d E =-.937682E+03  mag=    -0.9999
  15 F= -.93768297E+03 E0= -.93768297E+03  d E =-.937683E+03  mag=    -1.0000
  16 F= -.93768394E+03 E0= -.93768394E+03  d E =-.937684E+03  mag=    -1.0000
  17 F= -.93768429E+03 E0= -.93768429E+03  d E =-.937684E+03  mag=    -1.0000
  18 F= -.93768440E+03 E0= -.93768440E+03  d E =-.937684E+03  mag=    -0.9999
   1 F= -.93768330E+03 E0= -.93768330E+03  d E =-.413680E-33  mag=    -1.0000

       N       E                     dE             d eps       ncg     rms          rms(c)
...
DAV:   3    -0.937684664741E+03    0.54997E-01   -0.16014E-01  1056   0.103E+00    0.473E-01
DAV:   4    -0.937683499922E+03    0.11648E-02   -0.10168E-01  1112   0.680E-01    0.351E-01
DAV:   5    -0.937684142998E+03   -0.64308E-03   -0.16258E-02  1152   0.291E-01    0.343E-01
DAV:   6    -0.937683553351E+03    0.58965E-03   -0.31837E-03  1256   0.155E-01    0.139E-01
DAV:   7    -0.937683367563E+03    0.18579E-03   -0.27369E-03  1112   0.130E-01    0.900E-02
DAV:   8    -0.937683304485E+03    0.63078E-04   -0.74755E-04   736   0.963E-02
   1 F= -.93768330E+03 E0= -.93768330E+03  d E =-.413680E-33  mag=    -1.0000

  free  energy   TOTEN  =      -937.68330449 eV
  energy  without entropy=     -937.68330449  energy(sigma->0) =     -937.68330449
```

It has 3 holes more than the nominal charges would give. It started from PET-MAD's structure, with the bonds round one or two ions bent to hold the extra charge, slightly shaken. In 20 steps F fell by 0.90 eV, E0 ended at −937.6833 eV, and the largest force ended at 0.039 eV/Å. The cell's moment is −1.00 μB. The relaxation and the second sampling of k took 37 min of wall time on 16 CPU cores.

Its atoms are Li 1 to 4, Cl 5 to 8, Ge 9 to 20, Se 21 to 56, Y 57 to 60 and La 61 to 63. These are the relaxed atoms nearest to the defect, and any others that moved far or hold much spin, with the moments that VASP found in their spheres.

| Atom | From the defect (Å) | Offset x, y, z (Å) | Moved (Å) | Moment (μB) |
|---|---|---|---|---|
| Se38 | 2.76 | −1.46 −1.87 −1.42 | 0.42 | −0.32 |
| Se32 | 2.77 | 2.19 −0.74 −1.52 | 0.32 | 0.29 |
| Se30 | 2.78 | −0.65 2.21 1.55 | 0.52 | −0.24 |
| Se29 | 2.81 | −0.71 2.20 −1.60 | 0.27 | −0.27 |
| Se55 | 2.91 | −1.47 −1.89 1.66 | 0.38 | −0.21 |
| Se49 | 2.91 | 2.30 −0.80 1.61 | 0.47 | 0.23 |
| Li3 | 3.11 | 0.01 −0.24 −3.10 | 1.01 | 0.00 |
| La63 | 3.67 | 0.03 −0.03 3.67 | 0.37 | −0.01 |
| Se43 | 3.76 | −3.74 0.37 0.18 | 0.38 | −0.01 |
| Ge9 | 3.80 | −2.98 1.64 −1.70 | 0.13 | 0.00 |
| Se24 | 3.85 | 2.66 2.79 0.16 | 0.45 | 0.01 |
| Ge14 | 3.88 | 3.23 1.32 −1.70 | 0.10 | 0.00 |
| Ge16 | 3.95 | −2.92 1.82 1.95 | 0.16 | 0.00 |
| Ge13 | 4.01 | 3.23 1.29 1.99 | 0.13 | 0.00 |
| Se48 | 5.70 | −0.66 2.21 −5.21 | 0.31 | −0.05 |
| Se31 | 5.72 | 2.18 −0.78 −5.23 | 0.32 | 0.04 |

VASP's levels round the last filled one were these, in eV.

```
 spin component 1
 k-point     1 :       0.1880   -0.1470   -0.4170
  band No.  band energies     occupation
    181       0.2345      1.00000
    182       0.3165      1.00000
    183       0.3627      1.00000
    184       0.4605      1.00000
    185       0.4862      1.00000
    186       0.6475      1.00000
    187       1.3222      0.00000
    188       1.6195      0.00000
    189       2.3100      0.00000
    190       2.5070      0.00000
    191       2.6078      0.00000
    192       2.6625      0.00000
 spin component 2
 k-point     1 :       0.1880   -0.1470   -0.4170
  band No.  band energies     occupation
    182       0.2943      1.00000
    183       0.3368      1.00000
    184       0.4132      1.00000
    185       0.4714      1.00000
    186       0.5672      1.00000
    187       0.7730      1.00000
    188       1.4731      0.00000
    189       2.2855      0.00000
    190       2.4991      0.00000
    191       2.5948      0.00000
    192       2.6478      0.00000
    193       2.7775      0.00000
```

The mean potential at the atoms differs from the perfect cell's so that +0.266 eV is added to each, and the perfect cell's highest filled level, 0.836 eV, is taken away. The shares are from VASP's projections on the atoms.

| Spin | Band | Level (eV) | Filling | Atoms spanned | Largest shares |
|---|---|---|---|---|---|
| up | 186 | 0.08 | 1.00 | 4.4 | Se32 35%, Se49 30%, Se31 13% |
| up | 187 | 0.75 | 0.00 | 3.9 | Se29 37%, Se30 33%, Se48 7% |
| up | 188 | 1.05 | 0.00 | 3.7 | Se38 43%, Se55 29%, Se37 3% |
| down | 187 | 0.20 | 1.00 | 4.5 | Se38 35%, Se55 30%, Se37 8% |
| down | 188 | 0.90 | 0.00 | 3.5 | Se32 41%, Se49 33%, Se31 6% |

E_defect − E_perfect = −937.6833 − (−975.3983) = 37.715 eV.

With the second sampling of k the same atoms gave this.

```
   1 F= -.93737975E+03 E0= -.93737975E+03  d E =-.378891E-18  mag=    -1.0000
```

There the difference is −937.3797 − (−974.9118) = 37.532 eV. The error bar is √(0.183² + 0.002²), which is rounded to 0.18 eV.

Against the pure elements, with E_F = 0, E_f = 37.715 + (−29.542) = 8.17 ± 0.18 eV. It becomes 8.17 + (−5.69) = 2.48 eV when Cl-rich and 8.17 + (−5.34) = 2.83 eV when Cl-poor.

##### Charge −1

VASP printed this energy after each step of the relaxation, in eV, and then these last iterations.

```
   1 F= -.93540511E+03 E0= -.93540097E+03  d E =-.828230E-02  mag=     2.0000
   1 F= -.93610668E+03 E0= -.93610324E+03  d E =-.936107E+03  mag=     2.0000
   2 F= -.93623166E+03 E0= -.93622909E+03  d E =-.936232E+03  mag=     2.0000
   3 F= -.93638193E+03 E0= -.93638142E+03  d E =-.936382E+03  mag=     2.0000
   4 F= -.93649965E+03 E0= -.93649965E+03  d E =-.936500E+03  mag=     2.0000
   5 F= -.93657440E+03 E0= -.93657440E+03  d E =-.936574E+03  mag=     2.0000
   6 F= -.93660507E+03 E0= -.93660507E+03  d E =-.936605E+03  mag=     2.0000
   7 F= -.93662442E+03 E0= -.93662442E+03  d E =-.936624E+03  mag=     2.0000
   8 F= -.93663370E+03 E0= -.93663370E+03  d E =-.936634E+03  mag=     2.0000
   9 F= -.93666866E+03 E0= -.93666866E+03  d E =-.936669E+03  mag=     2.0000
  10 F= -.93667999E+03 E0= -.93667999E+03  d E =-.936680E+03  mag=     2.0000
  11 F= -.93670844E+03 E0= -.93670844E+03  d E =-.936708E+03  mag=     2.0000
  12 F= -.93669873E+03 E0= -.93669873E+03  d E =-.936699E+03  mag=     2.0000
  13 F= -.93671628E+03 E0= -.93671628E+03  d E =-.936716E+03  mag=     2.0000
  14 F= -.93670720E+03 E0= -.93670720E+03  d E =-.936707E+03  mag=     2.0000
  15 F= -.93672234E+03 E0= -.93672234E+03  d E =-.936722E+03  mag=     2.0000
  16 F= -.93669840E+03 E0= -.93669840E+03  d E =-.936698E+03  mag=     2.0000
  17 F= -.93672798E+03 E0= -.93672798E+03  d E =-.936728E+03  mag=     2.0000
  18 F= -.93672169E+03 E0= -.93672169E+03  d E =-.936722E+03  mag=     2.0000
  19 F= -.93672863E+03 E0= -.93672863E+03  d E =-.936729E+03  mag=     2.0000
  20 F= -.93672124E+03 E0= -.93672124E+03  d E =-.936721E+03  mag=     2.0000
  21 F= -.93673090E+03 E0= -.93673090E+03  d E =-.936731E+03  mag=     2.0000
  22 F= -.93671450E+03 E0= -.93671450E+03  d E =-.936714E+03  mag=     2.0000
  23 F= -.93673060E+03 E0= -.93673060E+03  d E =-.936731E+03  mag=     2.0000
  24 F= -.93669069E+03 E0= -.93669069E+03  d E =-.936691E+03  mag=     2.0000
   1 F= -.93673210E+03 E0= -.93673210E+03  d E =-.472810E-29  mag=     2.0000

       N       E                     dE             d eps       ncg     rms          rms(c)
DAV:   1    -0.936732063541E+03   -0.93673E+03   -0.19154E-03   544   0.162E-01    0.209E-02
DAV:   2    -0.936732090385E+03   -0.26844E-04   -0.23599E-04   448   0.105E-01    0.206E-02
DAV:   3    -0.936732104706E+03   -0.14321E-04   -0.13817E-04   448   0.680E-02
   1 F= -.93673210E+03 E0= -.93673210E+03  d E =-.472810E-29  mag=     2.0000

  free  energy   TOTEN  =      -936.73210471 eV
  energy  without entropy=     -936.73210471  energy(sigma->0) =     -936.73210471
```

It has 2 holes more than the nominal charges would give. It started from the perfect crystal's positions, with the bonds round one or two ions bent to hold the extra charge, slightly shaken. In 26 steps F fell by 1.33 eV, E0 ended at −936.7321 eV, and the largest force ended at 0.135 eV/Å. The cell's moment is 2.00 μB. The relaxation and the second sampling of k took 199 min of wall time on 16 CPU cores.

Its atoms are Li 1 to 4, Cl 5 to 8, Ge 9 to 20, Se 21 to 56, Y 57 to 60 and La 61 to 63. These are the relaxed atoms nearest to the defect, and any others that moved far or hold much spin, with the moments that VASP found in their spheres.

| Atom | From the defect (Å) | Offset x, y, z (Å) | Moved (Å) | Moment (μB) |
|---|---|---|---|---|
| Se32 | 2.75 | 2.19 −0.75 −1.50 | 0.36 | 0.29 |
| Se38 | 2.78 | −1.47 −1.88 −1.42 | 0.43 | 0.32 |
| Se49 | 2.95 | 2.31 −0.83 1.64 | 0.43 | 0.24 |
| Se55 | 2.96 | −1.50 −1.94 1.66 | 0.37 | 0.21 |
| Se30 | 2.99 | −0.60 2.21 1.91 | 0.16 | 0.00 |
| Li3 | 3.00 | −0.01 −0.12 −3.00 | 1.19 | 0.00 |
| Se29 | 3.04 | −0.69 2.30 −1.87 | 0.05 | 0.00 |
| Se43 | 3.68 | −3.65 0.42 0.17 | 0.31 | 0.00 |
| La63 | 3.69 | 0.00 −0.08 3.69 | 0.34 | 0.01 |
| Ge9 | 3.77 | −2.89 1.69 −1.73 | 0.06 | 0.00 |
| Se24 | 3.85 | 2.67 2.77 0.19 | 0.48 | 0.01 |
| Ge14 | 3.87 | 3.23 1.30 −1.68 | 0.13 | 0.00 |
| Ge16 | 3.93 | −2.84 1.82 2.01 | 0.12 | 0.00 |
| Ge13 | 4.01 | 3.23 1.26 2.01 | 0.11 | 0.00 |
| Se31 | 5.65 | 2.11 −0.78 −5.18 | 0.41 | 0.04 |

VASP's levels round the last filled one were these, in eV.

```
 spin component 1
 k-point     1 :       0.1880   -0.1470   -0.4170
  band No.  band energies     occupation
    183       0.3801      1.00000
    184       0.4165      1.00000
    185       0.5788      1.00000
    186       0.6491      1.00000
    187       0.7595      1.00000
    188       0.8232      1.00000
    189       2.3643      0.00000
    190       2.4948      0.00000
    191       2.6206      0.00000
    192       2.6883      0.00000
    193       2.7736      0.00000
    194       2.8407      0.00000
 spin component 2
 k-point     1 :       0.1880   -0.1470   -0.4170
  band No.  band energies     occupation
    181       0.3020      1.00000
    182       0.3601      1.00000
    183       0.4324      1.00000
    184       0.5128      1.00000
    185       0.5918      1.00000
    186       0.8202      1.00000
    187       1.4808      0.00000
    188       1.6195      0.00000
    189       2.3818      0.00000
    190       2.5080      0.00000
    191       2.6335      0.00000
    192       2.7029      0.00000
```

The mean potential at the atoms differs from the perfect cell's so that +0.222 eV is added to each, and the perfect cell's highest filled level, 0.836 eV, is taken away. The shares are from VASP's projections on the atoms.

| Spin | Band | Level (eV) | Filling | Atoms spanned | Largest shares |
|---|---|---|---|---|---|
| up | 187 | 0.15 | 1.00 | 4.9 | Se38 34%, Se55 29%, Se37 8% |
| up | 188 | 0.21 | 1.00 | 5.7 | Se30 33%, Se29 23%, Se48 7% |
| up | 189 | 1.75 | 0.00 | 31.9 | Ge15 7%, Se25 6%, Se40 5% |
| down | 186 | 0.21 | 1.00 | 4.7 | Se30 37%, Se29 25%, Se48 8% |
| down | 187 | 0.87 | 0.00 | 3.7 | Se32 40%, Se49 33%, Se31 6% |
| down | 188 | 1.01 | 0.00 | 3.7 | Se38 43%, Se55 28%, Se37 3% |

VASP's potentials at the atoms were these, in eV.

```
       1 -30.7130       2 -30.4618       3 -30.7867       4 -30.7931       5 -96.7780
       6 -97.4594       7 -97.3365       8 -97.2613       9 -39.9317      10 -40.1639
      11 -40.0270      12 -40.1141      13 -40.0544      14 -39.9835      15 -40.1515
      16 -39.8494      17 -40.1715      18 -40.0647      19 -40.1061      20 -40.1874
      21 -61.5589      22 -61.2925      23 -61.5566      24 -61.4181      25 -61.6085
      26 -61.5554      27 -61.1322      28 -60.9134      29 -60.3465      30 -60.1612
      31 -60.7194      32 -60.9998      33 -60.8067      34 -60.6079      35 -60.6852
      36 -60.7483      37 -60.6205      38 -61.0219      39 -61.4698      40 -61.4212
      41 -61.4561      42 -61.5633      43 -61.2269      44 -61.5628      45 -60.6535
      46 -60.9029      47 -60.6145      48 -60.6880      49 -60.9784      50 -60.7242
      51 -60.7360      52 -60.8896      53 -60.8359      54 -60.7929      55 -60.9614
      56 -60.7437      57 -43.5856      58 -43.6347      59 -43.8146      60 -43.7021
      61-108.7384      62-108.5872      63-108.4313
```

The point-charge model gives +0.163 eV for the images. Beyond 6.09 Å the 34 far atoms' potentials differ from the model's by +0.179 V, with a scatter of 0.049 V. So E_corr = 0.163 − (−1)(0.179) = +0.342 eV.

E_defect − E_perfect = −936.7321 − (−975.3983) = 38.666 eV.

With the second sampling of k the same atoms gave this.

```
   1 F= -.93636555E+03 E0= -.93636555E+03  d E =-.241571E-15  mag=     2.0000
```

There the difference is −936.3655 − (−974.9118) = 38.546 eV. The error bar is √(0.120² + 0.049² + 0.006²), which is rounded to 0.13 eV.

Against the pure elements, with E_F = 0, E_f = 38.666 + (0.342) + (−29.542) + (−1)(0.750) = 8.72 ± 0.13 eV. It becomes 8.72 + (−5.69) = 3.03 eV when Cl-rich and 8.72 + (−5.34) = 3.38 eV when Cl-poor.

##### Charge −2

VASP printed this energy after each step of the relaxation, in eV, and then these last iterations.

```
   1 F= -.93449074E+03 E0= -.93449007E+03  d E =-.135698E-02  mag=     0.9979
   1 F= -.93520100E+03 E0= -.93520100E+03  d E =-.935201E+03  mag=     1.0000
   2 F= -.93530897E+03 E0= -.93530897E+03  d E =-.935309E+03  mag=     1.0000
   3 F= -.93546732E+03 E0= -.93546732E+03  d E =-.935467E+03  mag=     1.0000
   4 F= -.93549126E+03 E0= -.93549126E+03  d E =-.935491E+03  mag=     1.0000
   5 F= -.93553976E+03 E0= -.93553976E+03  d E =-.935540E+03  mag=     1.0000
   6 F= -.93555188E+03 E0= -.93555188E+03  d E =-.935552E+03  mag=     1.0000
   7 F= -.93556948E+03 E0= -.93556948E+03  d E =-.935569E+03  mag=     1.0000
   8 F= -.93557439E+03 E0= -.93557439E+03  d E =-.935574E+03  mag=     1.0000
   9 F= -.93558240E+03 E0= -.93558240E+03  d E =-.935582E+03  mag=     1.0000
  10 F= -.93558967E+03 E0= -.93558967E+03  d E =-.935590E+03  mag=     1.0000
  11 F= -.93560181E+03 E0= -.93560181E+03  d E =-.935602E+03  mag=     1.0000
  12 F= -.93561640E+03 E0= -.93561640E+03  d E =-.935616E+03  mag=     1.0000
  13 F= -.93562168E+03 E0= -.93562168E+03  d E =-.935622E+03  mag=     1.0000
  14 F= -.93562665E+03 E0= -.93562665E+03  d E =-.935627E+03  mag=     1.0000
  15 F= -.93563151E+03 E0= -.93563151E+03  d E =-.935632E+03  mag=     1.0000
  16 F= -.93563383E+03 E0= -.93563383E+03  d E =-.935634E+03  mag=     1.0000
  17 F= -.93563652E+03 E0= -.93563652E+03  d E =-.935637E+03  mag=     1.0000
  18 F= -.93563976E+03 E0= -.93563976E+03  d E =-.935640E+03  mag=     1.0000
  19 F= -.93564226E+03 E0= -.93564226E+03  d E =-.935642E+03  mag=     1.0000
  20 F= -.93564440E+03 E0= -.93564440E+03  d E =-.935644E+03  mag=     1.0000
   1 F= -.93564412E+03 E0= -.93564412E+03  d E =-.457683E-51  mag=     1.0000

       N       E                     dE             d eps       ncg     rms          rms(c)
...
DAV:   3    -0.935644468029E+03    0.95159E-01   -0.22834E-01   936   0.122E+00    0.625E-01
DAV:   4    -0.935643129021E+03    0.13390E-02   -0.16701E-01  1184   0.814E-01    0.473E-01
DAV:   5    -0.935644022473E+03   -0.89345E-03   -0.19771E-02  1192   0.347E-01    0.466E-01
DAV:   6    -0.935643701430E+03    0.32104E-03   -0.29875E-03  1216   0.141E-01    0.222E-01
DAV:   7    -0.935643995741E+03   -0.29431E-03   -0.36913E-03  1120   0.148E-01    0.856E-02
DAV:   8    -0.935644115942E+03   -0.12020E-03   -0.10227E-03   872   0.913E-02
   1 F= -.93564412E+03 E0= -.93564412E+03  d E =-.457683E-51  mag=     1.0000

  free  energy   TOTEN  =      -935.64411594 eV
  energy  without entropy=     -935.64411594  energy(sigma->0) =     -935.64411594
```

It has 1 hole more than the nominal charges would give. It started from the perfect crystal's positions, with the bonds round one or two ions bent to hold the extra charge, slightly shaken. In 22 steps F fell by 1.15 eV, E0 ended at −935.6441 eV, and the largest force ended at 0.033 eV/Å. The cell's moment is 1.00 μB. The relaxation and the second sampling of k took 56 min of wall time on 16 CPU cores.

Its atoms are Li 1 to 4, Cl 5 to 8, Ge 9 to 20, Se 21 to 56, Y 57 to 60 and La 61 to 63. These are the relaxed atoms nearest to the defect, and any others that moved far or hold much spin, with the moments that VASP found in their spheres.

| Atom | From the defect (Å) | Offset x, y, z (Å) | Moved (Å) | Moment (μB) |
|---|---|---|---|---|
| Se38 | 2.78 | −1.46 −1.89 −1.42 | 0.44 | 0.32 |
| Li3 | 2.85 | 0.12 −0.13 −2.85 | 1.24 | 0.00 |
| Se32 | 2.94 | 2.28 −0.86 −1.65 | 0.16 | 0.00 |
| Se55 | 2.94 | −1.47 −1.92 1.68 | 0.34 | 0.21 |
| Se30 | 3.00 | −0.61 2.23 1.92 | 0.15 | 0.00 |
| Se29 | 3.06 | −0.68 2.31 −1.88 | 0.06 | 0.00 |
| Se49 | 3.32 | 2.40 −0.94 2.09 | 0.26 | 0.00 |
| Se43 | 3.65 | −3.63 0.41 0.17 | 0.26 | 0.00 |
| La63 | 3.72 | 0.05 −0.06 3.72 | 0.31 | 0.01 |
| Ge9 | 3.76 | −2.88 1.68 −1.74 | 0.08 | 0.00 |
| Se24 | 3.76 | 2.68 2.63 0.19 | 0.43 | 0.00 |
| Ge14 | 3.85 | 3.24 1.17 −1.71 | 0.07 | 0.00 |
| Ge16 | 3.93 | −2.84 1.81 2.02 | 0.12 | 0.00 |
| Ge13 | 4.02 | 3.24 1.16 2.08 | 0.12 | 0.00 |
| Li2 | 5.46 | 3.61 −2.19 −3.47 | 0.30 | 0.00 |

VASP's levels round the last filled one were these, in eV.

```
 spin component 1
 k-point     1 :       0.1880   -0.1470   -0.4170
  band No.  band energies     occupation
    183       0.4325      1.00000
    184       0.5606      1.00000
    185       0.6026      1.00000
    186       0.7271      1.00000
    187       0.8048      1.00000
    188       0.9492      1.00000
    189       2.3528      0.00000
    190       2.5923      0.00000
    191       2.6103      0.00000
    192       2.6869      0.00000
    193       2.7793      0.00000
    194       2.8388      0.00000
 spin component 2
 k-point     1 :       0.1880   -0.1470   -0.4170
  band No.  band energies     occupation
    182       0.4399      1.00000
    183       0.4618      1.00000
    184       0.5703      1.00000
    185       0.6165      1.00000
    186       0.8051      1.00000
    187       0.9508      1.00000
    188       1.5708      0.00000
    189       2.3675      0.00000
    190       2.5987      0.00000
    191       2.6194      0.00000
    192       2.6978      0.00000
    193       2.7894      0.00000
```

The mean potential at the atoms differs from the perfect cell's so that +0.173 eV is added to each, and the perfect cell's highest filled level, 0.836 eV, is taken away. The shares are from VASP's projections on the atoms.

| Spin | Band | Level (eV) | Filling | Atoms spanned | Largest shares |
|---|---|---|---|---|---|
| up | 187 | 0.14 | 1.00 | 5.1 | Se30 37%, Se29 22%, Se48 6% |
| up | 188 | 0.29 | 1.00 | 4.2 | Se32 34%, Se49 33%, Se31 8% |
| up | 189 | 1.69 | 0.00 | 26.6 | Ge15 8%, Se25 7%, Se40 6% |
| down | 186 | 0.14 | 1.00 | 4.7 | Se30 39%, Se29 22%, Se48 6% |
| down | 187 | 0.29 | 1.00 | 4.2 | Se32 34%, Se49 34%, Se31 8% |
| down | 188 | 0.91 | 0.00 | 3.6 | Se38 43%, Se55 30%, Se37 3% |

VASP's potentials at the atoms were these, in eV.

```
       1 -30.7129       2 -30.2499       3 -30.5947       4 -30.8159       5 -96.8514
       6 -97.5143       7 -97.3594       8 -97.2489       9 -39.9833      10 -40.2279
      11 -40.0748      12 -40.1422      13 -39.8288      14 -39.7344      15 -40.1916
      16 -39.8755      17 -40.2122      18 -40.0847      19 -40.0263      20 -40.1399
      21 -61.6049      22 -61.3296      23 -61.4195      24 -61.1914      25 -61.6634
      26 -61.5759      27 -61.1612      28 -60.9501      29 -60.3999      30 -60.1492
      31 -60.5141      32 -60.0415      33 -60.7638      34 -60.5144      35 -60.7260
      36 -60.7512      37 -60.6267      38 -61.0522      39 -61.4780      40 -61.4322
      41 -61.2969      42 -61.5195      43 -61.2542      44 -61.5891      45 -60.6624
      46 -60.9329      47 -60.6335      48 -60.7372      49 -60.1570      50 -60.6508
      51 -60.6193      52 -60.8655      53 -60.8728      54 -60.8167      55 -60.9722
      56 -60.7962      57 -43.5454      58 -43.6088      59 -43.8161      60 -43.6901
      61-108.7609      62-108.4825      63-108.2597
```

The point-charge model gives +0.651 eV for the images. Beyond 6.09 Å the 34 far atoms' potentials differ from the model's by +0.125 V, with a scatter of 0.070 V. So E_corr = 0.651 − (−2)(0.125) = +0.901 eV.

E_defect − E_perfect = −935.6441 − (−975.3983) = 39.754 eV.

With the second sampling of k the same atoms gave this.

```
   1 F= -.93521207E+03 E0= -.93521207E+03  d E =-.129059E-16  mag=     1.0000
```

There the difference is −935.2121 − (−974.9118) = 39.700 eV. The error bar is √(0.054² + 0.140² + 0.004²), which is rounded to 0.15 eV.

Against the pure elements, with E_F = 0, E_f = 39.754 + (0.901) + (−29.542) + (−2)(0.750) = 9.61 ± 0.15 eV. It becomes 9.61 + (−5.69) = 3.93 eV when Cl-rich and 9.61 + (−5.34) = 4.28 eV when Cl-poor.

##### Charge −3

VASP printed this energy after each step of the relaxation, in eV, and then these last iterations.

```
   1 F= -.93342148E+03 E0= -.93342148E+03  d E =-.587001E-32
   1 F= -.93407694E+03 E0= -.93407694E+03  d E =-.934077E+03
   2 F= -.93414110E+03 E0= -.93414110E+03  d E =-.934141E+03
   3 F= -.93426772E+03 E0= -.93426772E+03  d E =-.934268E+03
   4 F= -.93427887E+03 E0= -.93427887E+03  d E =-.934279E+03
   5 F= -.93431786E+03 E0= -.93431786E+03  d E =-.934318E+03
   6 F= -.93432388E+03 E0= -.93432388E+03  d E =-.934324E+03
   7 F= -.93434723E+03 E0= -.93434723E+03  d E =-.934347E+03
   8 F= -.93435081E+03 E0= -.93435081E+03  d E =-.934351E+03
   9 F= -.93435729E+03 E0= -.93435729E+03  d E =-.934357E+03
  10 F= -.93436042E+03 E0= -.93436042E+03  d E =-.934360E+03
  11 F= -.93436533E+03 E0= -.93436533E+03  d E =-.934365E+03
  12 F= -.93436844E+03 E0= -.93436844E+03  d E =-.934368E+03
  13 F= -.93437210E+03 E0= -.93437210E+03  d E =-.934372E+03
  14 F= -.93437527E+03 E0= -.93437527E+03  d E =-.934375E+03
  15 F= -.93437901E+03 E0= -.93437901E+03  d E =-.934379E+03
  16 F= -.93438631E+03 E0= -.93438631E+03  d E =-.934386E+03
  17 F= -.93439038E+03 E0= -.93439038E+03  d E =-.934390E+03
  18 F= -.93438775E+03 E0= -.93438775E+03  d E =-.934388E+03
  19 F= -.93440037E+03 E0= -.93440037E+03  d E =-.934400E+03
  20 F= -.93440149E+03 E0= -.93440149E+03  d E =-.934401E+03
  21 F= -.93440738E+03 E0= -.93440738E+03  d E =-.934407E+03
  22 F= -.93441141E+03 E0= -.93441141E+03  d E =-.934411E+03
  23 F= -.93441664E+03 E0= -.93441664E+03  d E =-.934417E+03
  24 F= -.93441844E+03 E0= -.93441844E+03  d E =-.934418E+03
  25 F= -.93442122E+03 E0= -.93442122E+03  d E =-.934421E+03
  26 F= -.93442308E+03 E0= -.93442308E+03  d E =-.934423E+03
  27 F= -.93442561E+03 E0= -.93442561E+03  d E =-.934426E+03
   1 F= -.93442576E+03 E0= -.93442576E+03  d E =-.161841E-49
   1 F= -.93439712E+03 E0= -.93439712E+03  d E =-.813890E-12
   1 F= -.93442773E+03 E0= -.93442773E+03  d E =-.460183E-62

       N       E                     dE             d eps       ncg     rms          rms(c)
DAV:   1    -0.934426699566E+03   -0.93443E+03   -0.10777E-03   264   0.180E-01    0.216E-02
DAV:   2    -0.934426813204E+03   -0.11364E-03   -0.42939E-04   248   0.125E-01    0.265E-02
DAV:   3    -0.934427726179E+03   -0.91297E-03   -0.62253E-03   336   0.199E-01
   1 F= -.93442773E+03 E0= -.93442773E+03  d E =-.460183E-62

  free  energy   TOTEN  =      -934.42772618 eV
  energy  without entropy=     -934.42772618  energy(sigma->0) =     -934.42772618
```

At this charge every ion could keep its nominal one. It started from the perfect crystal's positions, slightly shaken. In 31 steps F fell by 1.01 eV, E0 ended at −934.4277 eV, and the largest force ended at 0.045 eV/Å. Its electrons are even in number, and this run had no unpaired spins. The relaxation and the second sampling of k took 52 min of wall time on 16 CPU cores.

Its atoms are Li 1 to 4, Cl 5 to 8, Ge 9 to 20, Se 21 to 56, Y 57 to 60 and La 61 to 63. These are the relaxed atoms nearest to the defect, and any others that moved far.

| Atom | From the defect (Å) | Offset x, y, z (Å) | Moved (Å) |
|---|---|---|---|
| Li3 | 2.56 | −0.10 −0.17 −2.56 | 1.48 |
| Se32 | 2.92 | 2.21 −0.85 −1.71 | 0.15 |
| Se29 | 3.07 | −0.71 2.37 −1.81 | 0.05 |
| Se30 | 3.07 | −0.62 2.27 1.98 | 0.12 |
| Se38 | 3.11 | −1.69 −1.98 −1.70 | 0.30 |
| Se49 | 3.25 | 2.34 −0.93 2.06 | 0.17 |
| Se55 | 3.29 | −1.61 −1.96 2.09 | 0.19 |
| Se43 | 3.67 | −3.63 0.44 0.18 | 0.31 |
| Se24 | 3.75 | 2.67 2.62 0.18 | 0.38 |
| La63 | 3.75 | 0.01 −0.06 3.75 | 0.26 |
| Ge9 | 3.79 | −2.91 1.73 −1.71 | 0.09 |
| Ge14 | 3.84 | 3.22 1.18 −1.73 | 0.06 |
| Ge16 | 3.96 | −2.86 1.84 2.04 | 0.09 |
| Ge13 | 4.00 | 3.22 1.16 2.08 | 0.09 |
| Li2 | 5.43 | 3.59 −2.12 −3.48 | 0.37 |
| Cl8 | 8.47 | 4.49 −4.30 −5.75 | 0.32 |

VASP's levels round the last filled one were these, in eV.

```
 k-point     1 :       0.1880   -0.1470   -0.4170
  band No.  band energies     occupation
    183       0.5262      2.00000
    184       0.5735      2.00000
    185       0.6743      2.00000
    186       0.7816      2.00000
    187       0.8721      2.00000
    188       1.1028      2.00000
    189       2.3775      0.00000
    190       2.5894      0.00000
    191       2.6493      0.00000
    192       2.7098      0.00000
    193       2.8001      0.00000
    194       2.8580      0.00000
```

The mean potential at the atoms differs from the perfect cell's so that +0.137 eV is added to each, and the perfect cell's highest filled level, 0.836 eV, is taken away. The shares are from VASP's projections on the atoms.

| Band | Level (eV) | Filling | Atoms spanned | Largest shares |
|---|---|---|---|---|
| 187 | 0.17 | 1.00 | 4.3 | Se49 37%, Se32 30%, Se31 6% |
| 188 | 0.40 | 1.00 | 3.6 | Se38 49%, Se55 17%, Se37 9% |
| 189 | 1.68 | 0.00 | 22.8 | Ge15 9%, Se25 9%, Ge10 8% |

VASP's potentials at the atoms were these, in eV.

```
       1 -30.7574       2 -30.3255       3 -30.3081       4 -30.9325       5 -96.9430
       6 -97.5607       7 -97.4141       8 -97.2351       9 -40.0245      10 -40.2571
      11 -39.7757      12 -40.0748      13 -39.8847      14 -39.8224      15 -40.2059
      16 -39.9063      17 -40.1901      18 -39.8774      19 -40.0720      20 -40.2019
      21 -61.5828      22 -61.3259      23 -61.4524      24 -61.2434      25 -61.6875
      26 -61.4249      27 -61.1975      28 -60.9929      29 -60.4562      30 -60.1638
      31 -60.5363      32 -60.1397      33 -60.7974      34 -60.5602      35 -60.5969
      36 -60.6545      37 -60.4518      38 -60.0050      39 -61.2569      40 -61.4470
      41 -61.3461      42 -61.5865      43 -61.2356      44 -61.4936      45 -60.6874
      46 -60.9579      47 -60.6645      48 -60.7758      49 -60.1944      50 -60.6990
      51 -60.6485      52 -60.9197      53 -60.8866      54 -60.7990      55 -60.1991
      56 -60.7295      57 -43.5300      58 -43.5971      59 -43.8381      60 -43.6960
      61-108.8123      62-108.3308      63-108.1280
```

The point-charge model gives +1.465 eV for the images. Beyond 6.09 Å the 34 far atoms' potentials differ from the model's by +0.072 V, with a scatter of 0.094 V. So E_corr = 1.465 − (−3)(0.072) = +1.683 eV.

E_defect − E_perfect = −934.4277 − (−975.3983) = 40.971 eV.

With the second sampling of k the same atoms gave this.

```
   1 F= -.93394635E+03 E0= -.93394635E+03  d E =-.126920E-28
```

There the difference is −933.9464 − (−974.9118) = 40.965 eV. The error bar is √(0.005² + 0.282² + 0.002²), which is rounded to 0.28 eV.

Against the pure elements, with E_F = 0, E_f = 40.971 + (1.683) + (−29.542) + (−3)(0.750) = 10.86 ± 0.28 eV. It becomes 10.86 + (−5.69) = 5.17 eV when Cl-rich and 10.86 + (−5.34) = 5.52 eV when Cl-poor.

##### Its transition levels

Its lowest states cross where E_F = (8.72 − (7.39))/2 = 0.66 eV, from +1 to −1 and E_F = (9.61 − (8.72))/1 = 0.90 eV, from −1 to −2.

#### The La interstitial, from void 6

##### Charge +3

VASP printed this energy after each step of the relaxation, in eV, and then these last iterations.

```
   1 F= -.10119546E+04 E0= -.10119546E+04  d E =-.138098E-28
   1 F= -.10123256E+04 E0= -.10123256E+04  d E =-.101233E+04
   2 F= -.10125223E+04 E0= -.10125223E+04  d E =-.101252E+04
   3 F= -.10125825E+04 E0= -.10125825E+04  d E =-.101258E+04
   4 F= -.10126340E+04 E0= -.10126340E+04  d E =-.101263E+04
   5 F= -.10126411E+04 E0= -.10126411E+04  d E =-.101264E+04
   6 F= -.10126790E+04 E0= -.10126790E+04  d E =-.101268E+04
   7 F= -.10126767E+04 E0= -.10126767E+04  d E =-.101268E+04
   8 F= -.10126904E+04 E0= -.10126904E+04  d E =-.101269E+04
   9 F= -.10126864E+04 E0= -.10126864E+04  d E =-.101269E+04
  10 F= -.10127050E+04 E0= -.10127050E+04  d E =-.101270E+04
  11 F= -.10126840E+04 E0= -.10126840E+04  d E =-.101268E+04
  12 F= -.10127180E+04 E0= -.10127180E+04  d E =-.101272E+04
  13 F= -.10127145E+04 E0= -.10127145E+04  d E =-.101271E+04
  14 F= -.10127184E+04 E0= -.10127184E+04  d E =-.101272E+04
  15 F= -.10127020E+04 E0= -.10127020E+04  d E =-.101270E+04
  16 F= -.10127211E+04 E0= -.10127211E+04  d E =-.101272E+04
  17 F= -.10126592E+04 E0= -.10126592E+04  d E =-.101266E+04
  18 F= -.10127249E+04 E0= -.10127249E+04  d E =-.101272E+04
  19 F= -.10127126E+04 E0= -.10127126E+04  d E =-.101271E+04
  20 F= -.10127254E+04 E0= -.10127254E+04  d E =-.101273E+04
  21 F= -.10127239E+04 E0= -.10127239E+04  d E =-.101272E+04
  22 F= -.10127262E+04 E0= -.10127262E+04  d E =-.101273E+04
  23 F= -.10127249E+04 E0= -.10127249E+04  d E =-.101272E+04
   1 F= -.10127267E+04 E0= -.10127267E+04  d E =-.201405E-33

       N       E                     dE             d eps       ncg     rms          rms(c)
DAV:   1    -0.101272668387E+04   -0.10127E+04   -0.30701E-04   232   0.890E-02    0.120E-02
DAV:   2    -0.101272669961E+04   -0.15747E-04   -0.16103E-04   232   0.827E-02    0.112E-02
DAV:   3    -0.101272671034E+04   -0.10730E-04   -0.10728E-04   208   0.491E-02
   1 F= -.10127267E+04 E0= -.10127267E+04  d E =-.201405E-33

  free  energy   TOTEN  =     -1012.72671034 eV
  energy  without entropy=    -1012.72671034  energy(sigma->0) =    -1012.72671034
```

At this charge every ion could keep its nominal one. It started from PET-MAD's structure, slightly shaken. In 25 steps F fell by 0.77 eV, E0 ended at −1012.7267 eV, and the largest force ended at 0.105 eV/Å. Its electrons are even in number, and this run had no unpaired spins. The relaxation and the second sampling of k took 45 min of wall time on 16 CPU cores.

Its atoms are Li 1 to 4, Cl 5 to 8, Ge 9 to 20, Se 21 to 56, Y 57 to 60 and La 61 to 65. These are the relaxed atoms nearest to the defect, and any others that moved far.

| Atom | From the defect (Å) | Offset x, y, z (Å) | Moved (Å) |
|---|---|---|---|
| La65 (the defect's) | 0.00 | 0.00 0.00 0.00 |  |
| Se40 | 2.80 | 1.22 1.68 −1.87 | 0.21 |
| Se25 | 2.86 | 1.25 1.59 2.01 | 0.14 |
| Se56 | 3.07 | 2.95 −0.83 0.17 | 0.19 |
| Se52 | 3.09 | −2.03 2.33 0.06 | 0.22 |
| Ge15 | 3.59 | 1.78 3.12 0.09 | 0.22 |
| Ge20 | 4.93 | −4.43 2.16 0.09 | 0.18 |
| Se55 | 4.94 | 3.02 −0.73 −3.83 | 0.09 |
| Se51 | 4.95 | −2.04 2.47 −3.78 | 0.10 |
| Se33 | 4.96 | −1.97 2.43 3.84 | 0.06 |
| La64 | 5.06 | 4.61 0.94 −1.86 | 0.15 |
| Se46 | 5.06 | 0.49 5.04 0.08 | 0.09 |
| Ge17 | 5.07 | 4.19 −2.86 0.07 | 0.18 |
| Se37 | 5.11 | 3.03 −0.75 4.05 | 0.09 |
| Li1 | 5.28 | −0.90 −2.33 4.65 | 0.35 |
| Ge16 | 5.39 | 1.76 3.13 −4.03 | 0.36 |
| Cl6 | 7.37 | −0.39 −4.02 6.16 | 0.33 |

VASP's levels round the last filled one were these, in eV.

```
 k-point     1 :       0.1880   -0.1470   -0.4170
  band No.  band energies     occupation
    191       0.8217      2.00000
    192       0.8494      2.00000
    193       0.9665      2.00000
    194       1.0619      2.00000
    195       1.1013      2.00000
    196       1.2135      2.00000
    197       2.4521      0.00000
    198       2.5433      0.00000
    199       2.5595      0.00000
    200       2.6033      0.00000
    201       2.6160      0.00000
    202       2.6457      0.00000
```

The mean potential at the atoms differs from the perfect cell's so that −0.307 eV is added to each, and the perfect cell's highest filled level, 0.836 eV, is taken away. The shares are from VASP's projections on the atoms.

| Band | Level (eV) | Filling | Atoms spanned | Largest shares |
|---|---|---|---|---|
| 196 | 0.07 | 1.00 | 5.2 | Se38 35%, Se37 25%, Se32 4% |
| 197 | 1.31 | 0.00 | 2.5 | La65 62%, Ge10 7%, Ge16 4% |
| 198 | 1.40 | 0.00 | 1.2 | La65 93% |
| 199 | 1.42 | 0.00 | 1.4 | La65 84% |
| 200 | 1.46 | 0.00 | 1 | La65 99% |
| 201 | 1.47 | 0.00 | 1.1 | La65 96% |
| 202 | 1.50 | 0.00 | 2.4 | La65 65%, Ge16 5%, Ge10 3% |

VASP's potentials at the atoms were these, in eV.

```
       1 -29.7640       2 -29.4512       3 -29.7951       4 -29.9577       5 -95.9017
       6 -96.6438       7 -96.5163       8 -96.5155       9 -39.5040      10 -39.7554
      11 -39.3481      12 -39.4431      13 -39.5244      14 -39.3189      15 -39.9145
      16 -39.8536      17 -39.7907      18 -39.5002      19 -39.4381      20 -39.8011
      21 -61.0617      22 -60.8555      23 -61.0639      24 -60.8525      25 -61.4794
      26 -60.8436      27 -60.5889      28 -60.3945      29 -60.0619      30 -60.3187
      31 -60.0434      32 -59.8719      33 -60.1544      34 -59.9966      35 -60.0278
      36 -60.1865      37 -59.9888      38 -59.8313      39 -60.8527      40 -61.3937
      41 -60.7778      42 -61.0711      43 -61.1443      44 -61.0709      45 -60.5089
      46 -60.5524      47 -60.3832      48 -60.2521      49 -60.0879      50 -60.3521
      51 -60.2622      52 -60.8811      53 -60.4501      54 -60.1596      55 -60.1485
      56 -60.7545      57 -43.0815      58 -42.9861      59 -43.4562      60 -43.4297
      61-107.7984      62-108.0821      63-108.1203      64-108.0076      65-109.9018
```

The point-charge model gives +1.465 eV for the images. Beyond 6.09 Å the 40 far atoms' potentials differ from the model's by −0.224 V, with a scatter of 0.089 V. So E_corr = 1.465 − (+3)(−0.224) = +2.137 eV.

E_defect − E_perfect = −1012.7267 − (−975.3983) = −37.328 eV.

With the second sampling of k the same atoms gave this.

```
   1 F= -.10122564E+04 E0= -.10122564E+04  d E =-.244673E-13
```

There the difference is −1012.2564 − (−974.9118) = −37.345 eV. The error bar is √(0.016² + 0.268² + 0.006²), which is rounded to 0.27 eV.

Against the pure elements, with E_F = 0, E_f = −37.328 + (2.137) − (−29.542) + (+3)(0.750) = −3.40 ± 0.27 eV. It becomes −3.40 − (−5.69) = 2.29 eV when Cl-rich and −3.40 − (−5.34) = 1.94 eV when Cl-poor.

##### Charge +2

VASP printed this energy after each step of the relaxation, in eV, and then these last iterations.

```
   1 F= -.10096762E+04 E0= -.10096762E+04  d E =-.894533E-13  mag=     1.0000
   1 F= -.10103049E+04 E0= -.10103049E+04  d E =-.192266E-11  mag=     1.0000
   1 F= -.10103552E+04 E0= -.10103552E+04  d E =-.806206E-43  mag=     1.0000
   1 F= -.10104754E+04 E0= -.10104754E+04  d E =-.202274E-17  mag=     1.0014
   1 F= -.10105125E+04 E0= -.10105125E+04  d E =-.486127E-58  mag=     1.0071
   1 F= -.10105584E+04 E0= -.10105584E+04  d E =-.497751E-16  mag=     1.0000
   1 F= -.10105617E+04 E0= -.10105617E+04  d E =-.942388E-34  mag=     1.0000
   1 F= -.10105841E+04 E0= -.10105841E+04  d E =-.256125E-19  mag=     1.0000
   1 F= -.10105808E+04 E0= -.10105808E+04  d E =-.122289E-15  mag=     1.0000
   1 F= -.10105907E+04 E0= -.10105907E+04  d E =-.324231E-20  mag=     1.0000
   1 F= -.10105908E+04 E0= -.10105908E+04  d E =-.191713E-20  mag=     1.0000
   1 F= -.10105945E+04 E0= -.10105945E+04  d E =-.332692E-20  mag=     1.0000
   1 F= -.10105921E+04 E0= -.10105921E+04  d E =-.211809E-19  mag=     1.0000

       N       E                     dE             d eps       ncg     rms          rms(c)
...
DAV:   8    -0.101058695693E+04   -0.36644E-03   -0.91960E-03  1224   0.269E-01    0.257E-01
DAV:   9    -0.101058724891E+04   -0.29198E-03   -0.29484E-03  1208   0.130E-01    0.197E-01
DAV:  10    -0.101058761811E+04   -0.36920E-03   -0.33172E-04   632   0.734E-02    0.173E-01
DAV:  11    -0.101059096388E+04   -0.33458E-02   -0.37698E-03   976   0.144E-01    0.139E-01
DAV:  12    -0.101059209376E+04   -0.11299E-02   -0.19504E-03  1128   0.111E-01    0.177E-01
DAV:  13    -0.101059207741E+04    0.16352E-04   -0.34707E-04   640   0.603E-02
   1 F= -.10105921E+04 E0= -.10105921E+04  d E =-.211809E-19  mag=     1.0000

  free  energy   TOTEN  =     -1010.59207741 eV
  energy  without entropy=    -1010.59207741  energy(sigma->0) =    -1010.59207741
```

It has 1 electron more than the nominal charges would give. It started from PET-MAD's structure, with the bonds round one or two ions bent to hold the extra charge, slightly shaken. In 13 steps F fell by 0.92 eV, E0 ended at −1010.5921 eV, and the largest force ended at 0.068 eV/Å. The cell's moment is 1.00 μB. The relaxation and the second sampling of k took 103 min of wall time on 16 CPU cores.

Its atoms are Li 1 to 4, Cl 5 to 8, Ge 9 to 20, Se 21 to 56, Y 57 to 60 and La 61 to 65. These are the relaxed atoms nearest to the defect, and any others that moved far or hold much spin, with the moments that VASP found in their spheres.

| Atom | From the defect (Å) | Offset x, y, z (Å) | Moved (Å) | Moment (μB) |
|---|---|---|---|---|
| La65 (the defect's) | 0.00 | 0.00 0.00 0.00 |  | 0.10 |
| Se40 | 2.82 | 1.19 1.18 −2.26 | 0.37 | 0.13 |
| Se25 | 2.84 | 1.26 0.97 2.35 | 0.44 | 0.15 |
| Ge15 | 3.03 | 1.51 2.63 0.02 | 0.14 | 0.11 |
| Se52 | 3.04 | −2.12 2.17 −0.01 | 0.09 | 0.00 |
| Se56 | 3.15 | 2.96 −1.08 0.10 | 0.16 | 0.00 |
| Se46 | 4.74 | 0.46 4.72 −0.01 | 0.08 | 0.06 |
| Se33 | 4.76 | −2.02 2.16 3.73 | 0.04 | 0.00 |
| Se47 | 4.80 | 3.81 2.93 0.09 | 0.17 | 0.01 |
| Se51 | 4.89 | −2.10 2.23 −3.81 | 0.03 | 0.00 |
| Ge20 | 4.93 | −4.53 1.96 0.03 | 0.14 | 0.00 |
| La64 | 4.97 | 4.52 0.75 −1.93 | 0.08 | 0.00 |
| Se55 | 5.09 | 3.06 −1.02 −3.93 | 0.06 | 0.01 |
| Ge10 | 5.11 | 1.65 2.59 4.09 | 0.18 | 0.00 |

These pairs are much closer than any of their kind in the perfect crystal: Ge–La at 3.03 Å.

VASP's levels round the last filled one were these, in eV.

```
 spin component 1
 k-point     1 :       0.1880   -0.1470   -0.4170
  band No.  band energies     occupation
    192       0.8194      1.00000
    193       0.9274      1.00000
    194       1.0412      1.00000
    195       1.1194      1.00000
    196       1.1721      1.00000
    197       1.4510      1.00000
    198       2.6232      0.00000
    199       2.7947      0.00000
    200       2.8757      0.00000
    201       3.0528      0.00000
    202       3.0903      0.00000
    203       3.1135      0.00000
 spin component 2
 k-point     1 :       0.1880   -0.1470   -0.4170
  band No.  band energies     occupation
    191       0.7894      1.00000
    192       0.8294      1.00000
    193       0.9385      1.00000
    194       1.0492      1.00000
    195       1.1314      1.00000
    196       1.2253      1.00000
    197       1.9954      0.00000
    198       2.6631      0.00000
    199       2.8354      0.00000
    200       2.8949      0.00000
    201       3.0869      0.00000
    202       3.1240      0.00000
```

The mean potential at the atoms differs from the perfect cell's so that −0.319 eV is added to each, and the perfect cell's highest filled level, 0.836 eV, is taken away. The shares are from VASP's projections on the atoms.

| Spin | Band | Level (eV) | Filling | Atoms spanned | Largest shares |
|---|---|---|---|---|---|
| up | 197 | 0.30 | 1.00 | 10.2 | Se25 17%, Se40 14%, La65 13% |
| up | 198 | 1.47 | 0.00 | 9.7 | La65 27%, Ge20 11%, Ge17 7% |
| down | 196 | 0.07 | 1.00 | 5.6 | Se38 33%, Se37 25%, Se55 5% |
| down | 197 | 0.84 | 0.00 | 8.2 | Se25 18%, Ge15 17%, La65 16% |
| down | 198 | 1.51 | 0.00 | 11 | La65 24%, Ge20 11%, Ge17 8% |

VASP's potentials at the atoms were these, in eV.

```
       1 -29.8677       2 -29.5763       3 -29.8192       4 -30.0233       5 -95.9771
       6 -96.6983       7 -96.5589       8 -96.5983       9 -39.3993      10 -39.6178
      11 -39.4124      12 -39.4696      13 -39.5851      14 -39.3953      15 -39.3494
      16 -39.6856      17 -39.8443      18 -39.5277      19 -39.4937      20 -39.8544
      21 -61.1109      22 -60.7438      23 -61.1142      24 -60.9180      25 -61.1111
      26 -60.9241      27 -60.5737      28 -60.4106      29 -60.0364      30 -60.1771
      31 -60.0427      32 -59.9431      33 -60.1993      34 -60.0706      35 -60.0916
      36 -60.2298      37 -60.0115      38 -59.8663      39 -60.9085      40 -61.0955
      41 -60.8397      42 -61.1057      43 -61.0517      44 -61.1170      45 -60.4214
      46 -60.3959      47 -60.2029      48 -60.1668      49 -60.1202      50 -60.3524
      51 -60.3037      52 -60.9390      53 -60.4638      54 -60.1968      55 -60.1615
      56 -60.7051      57 -43.1257      58 -43.0490      59 -43.3884      60 -43.3618
      61-107.7899      62-108.1469      63-107.9952      64-107.8792      65-109.3080
```

The point-charge model gives +0.651 eV for the images. Beyond 6.09 Å the 38 far atoms' potentials differ from the model's by −0.256 V, with a scatter of 0.059 V. So E_corr = 0.651 − (+2)(−0.256) = +1.163 eV.

E_defect − E_perfect = −1010.5921 − (−975.3983) = −35.194 eV.

With the second sampling of k the same atoms gave this.

```
   1 F= -.10102172E+04 E0= -.10102172E+04  d E =-.211683E-35  mag=     1.0000
```

There the difference is −1010.2172 − (−974.9118) = −35.305 eV. The error bar is √(0.112² + 0.118² + 0.006²), which is rounded to 0.16 eV.

Against the pure elements, with E_F = 0, E_f = −35.194 + (1.163) − (−29.542) + (+2)(0.750) = −2.99 ± 0.16 eV. It becomes −2.99 − (−5.69) = 2.70 eV when Cl-rich and −2.99 − (−5.34) = 2.35 eV when Cl-poor.

##### Charge +1

VASP printed this energy after each step of the relaxation, in eV, and then these last iterations.

```
   1 F= -.10072238E+04 E0= -.10072207E+04  d E =-.625659E-02
   1 F= -.10076629E+04 E0= -.10076629E+04  d E =-.100766E+04
   2 F= -.10081626E+04 E0= -.10081626E+04  d E =-.100816E+04
   3 F= -.10085782E+04 E0= -.10085782E+04  d E =-.100858E+04
   4 F= -.10088117E+04 E0= -.10088117E+04  d E =-.100881E+04
   5 F= -.10088993E+04 E0= -.10088993E+04  d E =-.100890E+04
   6 F= -.10089442E+04 E0= -.10089442E+04  d E =-.100894E+04
   7 F= -.10089547E+04 E0= -.10089547E+04  d E =-.100895E+04
   8 F= -.10089855E+04 E0= -.10089855E+04  d E =-.100899E+04
   9 F= -.10089941E+04 E0= -.10089941E+04  d E =-.100899E+04
  10 F= -.10090054E+04 E0= -.10090054E+04  d E =-.100901E+04
  11 F= -.10090086E+04 E0= -.10090086E+04  d E =-.100901E+04
  12 F= -.10090131E+04 E0= -.10090131E+04  d E =-.100901E+04
  13 F= -.10090134E+04 E0= -.10090134E+04  d E =-.100901E+04
  14 F= -.10090152E+04 E0= -.10090152E+04  d E =-.100902E+04
  15 F= -.10090149E+04 E0= -.10090149E+04  d E =-.100901E+04
  16 F= -.10090162E+04 E0= -.10090162E+04  d E =-.100902E+04
   1 F= -.10090155E+04 E0= -.10090155E+04  d E =-.554934E-46

       N       E                     dE             d eps       ncg     rms          rms(c)
...
DAV:   3    -0.100901520357E+04    0.39707E-01   -0.12312E-01   564   0.913E-01    0.374E-01
DAV:   4    -0.100901507475E+04    0.12882E-03   -0.71631E-02   608   0.582E-01    0.258E-01
DAV:   5    -0.100901576750E+04   -0.69275E-03   -0.10382E-02   640   0.272E-01    0.225E-01
DAV:   6    -0.100901557082E+04    0.19668E-03   -0.19134E-03   616   0.119E-01    0.104E-01
DAV:   7    -0.100901564685E+04   -0.76034E-04   -0.18669E-03   560   0.119E-01    0.512E-02
DAV:   8    -0.100901553740E+04    0.10946E-03   -0.99869E-04   448   0.116E-01
   1 F= -.10090155E+04 E0= -.10090155E+04  d E =-.554934E-46

  free  energy   TOTEN  =     -1009.01553740 eV
  energy  without entropy=    -1009.01553740  energy(sigma->0) =    -1009.01553740
```

It has 2 electrons more than the nominal charges would give. It started from PET-MAD's structure, slightly shaken. In 18 steps F fell by 1.79 eV, E0 ended at −1009.0155 eV, and the largest force ended at 0.064 eV/Å. Its electrons are even in number, and this run had no unpaired spins. The relaxation and the second sampling of k took 34 min of wall time on 16 CPU cores.

Its atoms are Li 1 to 4, Cl 5 to 8, Ge 9 to 20, Se 21 to 56, Y 57 to 60 and La 61 to 65. These are the relaxed atoms nearest to the defect, and any others that moved far.

| Atom | From the defect (Å) | Offset x, y, z (Å) | Moved (Å) |
|---|---|---|---|
| La65 (the defect's) | 0.00 | 0.00 0.00 0.00 |  |
| Se40 | 2.80 | 0.94 0.88 −2.48 | 0.62 |
| Se25 | 2.82 | 1.03 0.67 2.54 | 0.73 |
| Ge15 | 2.85 | 1.29 2.54 0.00 | 0.28 |
| Se52 | 3.08 | −2.24 2.12 −0.05 | 0.07 |
| Se56 | 3.13 | 2.90 −1.19 0.07 | 0.14 |
| Se47 | 4.58 | 3.60 2.82 0.08 | 0.28 |
| Se33 | 4.71 | −2.15 2.05 3.66 | 0.08 |
| Se46 | 4.72 | 0.40 4.70 −0.07 | 0.15 |
| La64 | 4.82 | 4.36 0.68 −1.95 | 0.12 |
| Se51 | 4.94 | −2.24 2.15 −3.84 | 0.05 |
| La63 | 4.95 | 4.40 0.68 2.15 | 0.12 |
| Ge10 | 4.96 | 1.54 2.41 4.05 | 0.19 |
| Ge20 | 5.02 | −4.65 1.90 0.00 | 0.14 |

These pairs are much closer than any of their kind in the perfect crystal: Ge–La at 2.85 Å.

VASP's levels round the last filled one were these, in eV.

```
 k-point     1 :       0.1880   -0.1470   -0.4170
  band No.  band energies     occupation
    192       0.8043      2.00000
    193       0.9015      2.00000
    194       0.9916      2.00000
    195       1.1014      2.00000
    196       1.1737      2.00000
    197       1.3376      2.00000
    198       2.7266      0.00000
    199       2.9165      0.00000
    200       2.9918      0.00000
    201       3.1165      0.00000
    202       3.2049      0.00000
    203       3.2830      0.00000
```

The mean potential at the atoms differs from the perfect cell's so that −0.334 eV is added to each, and the perfect cell's highest filled level, 0.836 eV, is taken away. The shares are from VASP's projections on the atoms.

| Band | Level (eV) | Filling | Atoms spanned | Largest shares |
|---|---|---|---|---|
| 197 | 0.17 | 1.00 | 11.8 | Se37 16%, Se25 14%, Se40 10% |
| 198 | 1.56 | 0.00 | 14.2 | La65 15%, Ge20 14%, Ge17 9% |

VASP's potentials at the atoms were these, in eV.

```
       1 -29.9902       2 -29.7124       3 -29.8677       4 -30.1256       5 -96.0944
       6 -96.8030       7 -96.6715       8 -96.6933       9 -39.3584      10 -39.5188
      11 -39.4763      12 -39.4346      13 -39.6132      14 -39.4794      15 -38.8189
      16 -39.5497      17 -39.8697      18 -39.5017      19 -39.5360      20 -39.8481
      21 -61.1166      22 -60.6981      23 -61.1030      24 -60.9615      25 -60.5720
      26 -60.9515      27 -60.5754      28 -60.4539      29 -60.0896      30 -60.1369
      31 -60.0849      32 -60.0306      33 -60.2241      34 -60.1529      35 -60.1480
      36 -60.2307      37 -59.9362      38 -59.9182      39 -60.9435      40 -60.6196
      41 -60.8986      42 -61.0941      43 -60.9826      44 -61.1061      45 -60.3682
      46 -60.1935      47 -60.0481      48 -60.1881      49 -60.1393      50 -60.3345
      51 -60.3072      52 -60.8626      53 -60.4622      54 -60.2072      55 -60.1214
      56 -60.6741      57 -43.1493      58 -43.1030      59 -43.3577      60 -43.3094
      61-107.8338      62-108.2189      63-107.9545      64-107.8509      65-108.6829
```

The point-charge model gives +0.163 eV for the images. Beyond 6.09 Å the 37 far atoms' potentials differ from the model's by −0.288 V, with a scatter of 0.058 V. So E_corr = 0.163 − (+1)(−0.288) = +0.451 eV.

E_defect − E_perfect = −1009.0155 − (−975.3983) = −33.617 eV.

With the second sampling of k the same atoms gave this.

```
   1 F= -.10086183E+04 E0= -.10086183E+04  d E =-.105687E-11
```

There the difference is −1008.6183 − (−974.9118) = −33.706 eV. The error bar is √(0.089² + 0.058² + 0.002²), which is rounded to 0.11 eV.

Against the pure elements, with E_F = 0, E_f = −33.617 + (0.451) − (−29.542) + (+1)(0.750) = −2.88 ± 0.11 eV. It becomes −2.88 − (−5.69) = 2.81 eV when Cl-rich and −2.88 − (−5.34) = 2.46 eV when Cl-poor.

##### Its transition levels

Its lowest states cross where E_F = (−2.88 − (−3.40))/2 = 0.26 eV, from +3 to +1.

#### The La-on-Li antisite, on site Li3

##### Charge +2

VASP printed this energy after each step of the relaxation, in eV, and then these last iterations.

```
   1 F= -.10071144E+04 E0= -.10071144E+04  d E =-.368691E-38
   1 F= -.10090242E+04 E0= -.10090242E+04  d E =-.100902E+04
   2 F= -.10093779E+04 E0= -.10093779E+04  d E =-.100938E+04
   3 F= -.10095119E+04 E0= -.10095119E+04  d E =-.100951E+04
   4 F= -.10095477E+04 E0= -.10095477E+04  d E =-.100955E+04
   5 F= -.10095973E+04 E0= -.10095973E+04  d E =-.100960E+04
   6 F= -.10095872E+04 E0= -.10095872E+04  d E =-.100959E+04
   7 F= -.10096252E+04 E0= -.10096252E+04  d E =-.100963E+04
   8 F= -.10096222E+04 E0= -.10096222E+04  d E =-.100962E+04
   9 F= -.10096543E+04 E0= -.10096543E+04  d E =-.100965E+04
  10 F= -.10096575E+04 E0= -.10096575E+04  d E =-.100966E+04
  11 F= -.10096705E+04 E0= -.10096705E+04  d E =-.100967E+04
  12 F= -.10096734E+04 E0= -.10096734E+04  d E =-.100967E+04
  13 F= -.10096793E+04 E0= -.10096793E+04  d E =-.100968E+04
  14 F= -.10096794E+04 E0= -.10096794E+04  d E =-.100968E+04
  15 F= -.10096822E+04 E0= -.10096822E+04  d E =-.100968E+04
  16 F= -.10096814E+04 E0= -.10096814E+04  d E =-.100968E+04
  17 F= -.10096829E+04 E0= -.10096829E+04  d E =-.100968E+04
  18 F= -.10096820E+04 E0= -.10096820E+04  d E =-.100968E+04
   1 F= -.10096826E+04 E0= -.10096826E+04  d E =-.970326E-53

       N       E                     dE             d eps       ncg     rms          rms(c)
DAV:   1    -0.100975891421E+04   -0.10098E+04   -0.16201E+00   488   0.271E+00    0.187E+00
DAV:   2    -0.100970532603E+04    0.53588E-01   -0.25356E-01   616   0.143E+00    0.711E-01
DAV:   3    -0.100968207135E+04    0.23255E-01   -0.86524E-02   576   0.754E-01    0.281E-01
DAV:   4    -0.100968245185E+04   -0.38051E-03   -0.37869E-02   680   0.440E-01    0.193E-01
DAV:   5    -0.100968262295E+04   -0.17110E-03   -0.42593E-03   704   0.184E-01    0.150E-01
DAV:   6    -0.100968256218E+04    0.60773E-04   -0.84795E-04   432   0.788E-02
   1 F= -.10096826E+04 E0= -.10096826E+04  d E =-.970326E-53

  free  energy   TOTEN  =     -1009.68256218 eV
  energy  without entropy=    -1009.68256218  energy(sigma->0) =    -1009.68256218
```

At this charge every ion could keep its nominal one. It started from the perfect crystal's positions, slightly shaken. In 20 steps F fell by 2.57 eV, E0 ended at −1009.6826 eV, and the largest force ended at 0.026 eV/Å. Its electrons are even in number, and this run had no unpaired spins. The relaxation and the second sampling of k took 34 min of wall time on 16 CPU cores.

Its atoms are Li 1 to 3, Cl 4 to 7, Ge 8 to 19, Se 20 to 55, Y 56 to 59 and La 60 to 64. These are the relaxed atoms nearest to the defect, and any others that moved far.

| Atom | From the defect (Å) | Offset x, y, z (Å) | Moved (Å) |
|---|---|---|---|
| La60 (the defect's) | 0.00 | 0.00 0.00 0.00 | 1.01 |
| Se36 | 3.04 | −1.49 −1.84 −1.91 | 0.12 |
| Se37 | 3.05 | −1.49 −1.84 1.92 | 0.12 |
| Se31 | 3.07 | 2.26 −0.81 1.91 | 0.06 |
| Se30 | 3.07 | 2.26 −0.81 −1.91 | 0.06 |
| Se28 | 3.10 | −0.70 2.35 1.90 | 0.11 |
| Se47 | 3.10 | −0.70 2.35 −1.91 | 0.11 |
| Se21 | 3.37 | −3.36 0.32 0.00 | 0.31 |
| Se40 | 3.52 | 2.41 2.56 0.00 | 0.30 |
| La63 | 3.86 | 0.02 0.00 −3.86 | 0.22 |
| La61 | 3.86 | 0.02 0.00 3.86 | 0.23 |
| Ge8 | 3.96 | −2.98 1.74 1.94 | 0.09 |
| Ge9 | 3.96 | −2.98 1.74 −1.94 | 0.09 |
| Ge13 | 3.99 | 3.24 1.30 1.94 | 0.04 |

VASP's levels round the last filled one were these, in eV.

```
 k-point     1 :       0.1880   -0.1470   -0.4170
  band No.  band energies     occupation
    191       0.4589      2.00000
    192       0.5155      2.00000
    193       0.5637      2.00000
    194       0.6587      2.00000
    195       0.7051      2.00000
    196       0.8475      2.00000
    197       2.6104      0.00000
    198       2.8607      0.00000
    199       2.9055      0.00000
    200       2.9493      0.00000
    201       2.9661      0.00000
    202       3.0441      0.00000
```

The mean potential at the atoms differs from the perfect cell's so that −0.109 eV is added to each, and the perfect cell's highest filled level, 0.836 eV, is taken away. The shares are from VASP's projections on the atoms.

| Band | Level (eV) | Filling | Atoms spanned | Largest shares |
|---|---|---|---|---|
| 196 | −0.10 | 1.00 | 19.1 | Se54 10%, Se55 10%, Se29 8% |
| 197 | 1.66 | 0.00 | 25.2 | Ge8 8%, Ge9 8%, Se21 7% |

VASP's potentials at the atoms were these, in eV.

```
       1 -30.3254       2 -29.9395       3 -30.3223       4 -96.2114       5 -97.0239
       6 -96.9425       7 -96.9435       8 -39.9756       9 -39.9778      10 -39.8102
      11 -39.8126      12 -39.6919      13 -39.8266      14 -39.6781      15 -39.6769
      16 -39.6595      17 -39.6588      18 -39.8291      19 -39.6929      20 -61.1681
      21 -61.3306      22 -61.0812      23 -61.1745      24 -61.2656      25 -61.3176
      26 -60.8916      27 -60.8931      28 -60.7442      29 -60.2401      30 -60.5477
      31 -60.5451      32 -60.4713      33 -60.4706      34 -60.4178      35 -60.2880
      36 -60.4611      37 -60.4588      38 -61.1682      39 -61.0614      40 -61.2581
      41 -61.1786      42 -61.2641      43 -61.0843      44 -60.3810      45 -60.3847
      46 -60.2404      47 -60.7476      48 -60.2792      49 -60.2783      50 -60.3522
      51 -60.3517      52 -60.2900      53 -60.4179      54 -60.2864      55 -60.2847
      56 -43.3370      57 -43.4281      58 -43.3334      59 -43.2150      60-108.2200
      61-108.0638      62-108.5604      63-108.0690      64-107.8311
```

The point-charge model gives +0.651 eV for the images. Beyond 6.09 Å the 33 far atoms' potentials differ from the model's by −0.092 V, with a scatter of 0.041 V. So E_corr = 0.651 − (+2)(−0.092) = +0.836 eV.

E_defect − E_perfect = −1009.6826 − (−975.3983) = −34.284 eV.

With the second sampling of k the same atoms gave this.

```
   1 F= -.10091832E+04 E0= -.10091832E+04  d E =-.141972E-60
```

There the difference is −1009.1832 − (−974.9118) = −34.271 eV. The error bar is √(0.013² + 0.083² + 0.001²), which is rounded to 0.09 eV.

Against the pure elements, with E_F = 0, E_f = −34.284 + (0.836) + (−2.320) − (−29.542) + (+2)(0.750) = −4.73 ± 0.09 eV. It becomes −4.73 + (−2.27) − (−5.69) = −1.31 eV when Cl-rich and −4.73 + (−2.15) − (−5.34) = −1.54 eV when Cl-poor.

##### Charge +1

VASP printed this energy after each step of the relaxation, in eV, and then these last iterations.

```
   1 F= -.10051462E+04 E0= -.10051459E+04  d E =-.513144E-03  mag=    -0.9990
   1 F= -.10063822E+04 E0= -.10063822E+04  d E =-.100638E+04  mag=    -0.9998
   2 F= -.10067338E+04 E0= -.10067338E+04  d E =-.100673E+04  mag=    -0.9998
   3 F= -.10069035E+04 E0= -.10069035E+04  d E =-.100690E+04  mag=    -0.9999
   4 F= -.10069980E+04 E0= -.10069980E+04  d E =-.100700E+04  mag=    -1.0000
   5 F= -.10070415E+04 E0= -.10070415E+04  d E =-.100704E+04  mag=    -1.0000
   6 F= -.10070593E+04 E0= -.10070593E+04  d E =-.100706E+04  mag=    -1.0000
   7 F= -.10070918E+04 E0= -.10070918E+04  d E =-.100709E+04  mag=    -1.0000
   8 F= -.10071088E+04 E0= -.10071088E+04  d E =-.100711E+04  mag=    -1.0000
   9 F= -.10071389E+04 E0= -.10071389E+04  d E =-.100714E+04  mag=    -1.0000
  10 F= -.10071522E+04 E0= -.10071522E+04  d E =-.100715E+04  mag=    -1.0000
  11 F= -.10071819E+04 E0= -.10071819E+04  d E =-.100718E+04  mag=    -1.0000
  12 F= -.10071172E+04 E0= -.10071172E+04  d E =-.100712E+04  mag=    -1.0000
  13 F= -.10072107E+04 E0= -.10072107E+04  d E =-.100721E+04  mag=    -1.0000
  14 F= -.10071991E+04 E0= -.10071991E+04  d E =-.100720E+04  mag=    -1.0000
  15 F= -.10072213E+04 E0= -.10072213E+04  d E =-.100722E+04  mag=    -1.0000
  16 F= -.10072191E+04 E0= -.10072191E+04  d E =-.100722E+04  mag=    -1.0000
  17 F= -.10072240E+04 E0= -.10072240E+04  d E =-.100722E+04  mag=    -1.0000
   1 F= -.10072237E+04 E0= -.10072237E+04  d E =-.217225E-32  mag=    -1.0000

       N       E                     dE             d eps       ncg     rms          rms(c)
...
DAV:  10    -0.100722255773E+04   -0.58554E-03   -0.63965E-04   792   0.814E-02    0.477E-02
DAV:  11    -0.100722301227E+04   -0.45455E-03   -0.27597E-04   648   0.726E-02    0.304E-02
DAV:  12    -0.100722383517E+04   -0.82289E-03   -0.41837E-03   920   0.139E-01    0.582E-02
DAV:  13    -0.100722345680E+04    0.37837E-03   -0.36355E-03   848   0.143E-01    0.288E-02
DAV:  14    -0.100722370480E+04   -0.24800E-03   -0.43097E-04   672   0.610E-02    0.278E-02
DAV:  15    -0.100722373459E+04   -0.29794E-04   -0.25233E-04   600   0.642E-02
   1 F= -.10072237E+04 E0= -.10072237E+04  d E =-.217225E-32  mag=    -1.0000

  free  energy   TOTEN  =     -1007.22373459 eV
  energy  without entropy=    -1007.22373459  energy(sigma->0) =    -1007.22373459
```

It has 1 electron more than the nominal charges would give. It started from the perfect crystal's positions, with the bonds round one or two ions bent to hold the extra charge, slightly shaken. In 19 steps F fell by 2.08 eV, E0 ended at −1007.2237 eV, and the largest force ended at 0.047 eV/Å. The cell's moment is −1.00 μB. The relaxation and the second sampling of k took 53 min of wall time on 16 CPU cores.

Its atoms are Li 1 to 3, Cl 4 to 7, Ge 8 to 19, Se 20 to 55, Y 56 to 59 and La 60 to 64. These are the relaxed atoms nearest to the defect, and any others that moved far or hold much spin, with the moments that VASP found in their spheres.

| Atom | From the defect (Å) | Offset x, y, z (Å) | Moved (Å) | Moment (μB) |
|---|---|---|---|---|
| La60 (the defect's) | 0.00 | 0.00 0.00 0.00 | 1.09 | −0.01 |
| Se36 | 3.05 | −1.41 −1.90 −1.93 | 0.15 | 0.00 |
| Se28 | 3.05 | −0.75 2.26 1.91 | 0.19 | −0.02 |
| Se37 | 3.06 | −1.45 −1.88 1.92 | 0.13 | 0.00 |
| Se31 | 3.09 | 2.27 −0.84 1.91 | 0.13 | 0.00 |
| Se47 | 3.09 | −0.62 2.34 −1.93 | 0.12 | 0.00 |
| Se30 | 3.10 | 2.31 −0.84 −1.89 | 0.09 | 0.00 |
| Se21 | 3.28 | −3.27 0.20 −0.23 | 0.42 | −0.10 |
| Se40 | 3.56 | 2.49 2.53 0.00 | 0.29 | 0.00 |
| La63 | 3.86 | 0.10 −0.03 −3.85 | 0.22 | 0.00 |
| La61 | 3.87 | 0.02 0.01 3.87 | 0.22 | 0.00 |
| Ge9 | 3.89 | −2.88 1.68 −2.01 | 0.16 | −0.01 |
| Ge8 | 3.97 | −3.08 1.55 1.96 | 0.32 | −0.16 |
| Ge13 | 4.03 | 3.29 1.26 1.94 | 0.05 | 0.00 |
| Se42 | 5.28 | −3.28 0.19 4.13 | 0.34 | −0.15 |

VASP's levels round the last filled one were these, in eV.

```
 spin component 1
 k-point     1 :       0.1880   -0.1470   -0.4170
  band No.  band energies     occupation
    191       0.5036      1.00000
    192       0.5331      1.00000
    193       0.5933      1.00000
    194       0.6731      1.00000
    195       0.7341      1.00000
    196       0.8819      1.00000
    197       2.5268      0.00000
    198       2.8394      0.00000
    199       2.8923      0.00000
    200       2.9915      0.00000
    201       3.0396      0.00000
    202       3.0869      0.00000
 spin component 2
 k-point     1 :       0.1880   -0.1470   -0.4170
  band No.  band energies     occupation
    192       0.5223      1.00000
    193       0.5794      1.00000
    194       0.6651      1.00000
    195       0.7194      1.00000
    196       0.8683      1.00000
    197       2.1058      1.00000
    198       2.8148      0.00000
    199       2.8686      0.00000
    200       2.9819      0.00000
    201       3.0187      0.00000
    202       3.0782      0.00000
    203       3.1246      0.00000
```

The mean potential at the atoms differs from the perfect cell's so that −0.166 eV is added to each, and the perfect cell's highest filled level, 0.836 eV, is taken away. The shares are from VASP's projections on the atoms.

| Spin | Band | Level (eV) | Filling | Atoms spanned | Largest shares |
|---|---|---|---|---|---|
| up | 196 | −0.12 | 1.00 | 19.8 | Se54 11%, Se55 9%, Se29 8% |
| up | 197 | 1.52 | 0.00 | 12 | Ge8 19%, Se42 15%, Se21 10% |
| down | 197 | 1.10 | 1.00 | 8 | Ge8 23%, Se42 19%, Se21 14% |
| down | 198 | 1.81 | 0.00 | 27.9 | Ge10 11%, Se38 6%, Se25 6% |

VASP's potentials at the atoms were these, in eV.

```
       1 -30.3017       2 -29.9616       3 -30.2981       4 -96.2320       5 -97.0042
       6 -96.9275       7 -96.8974       8 -39.2265       9 -39.7729      10 -39.8125
      11 -39.7465      12 -39.7131      13 -39.8297      14 -39.5872      15 -39.5026
      16 -39.6762      17 -39.6092      18 -39.8428      19 -39.7424      20 -61.1544
      21 -60.8561      22 -61.1101      23 -61.1663      24 -61.1762      25 -61.2655
      26 -60.8088      27 -60.5569      28 -60.4466      29 -60.1760      30 -60.5494
      31 -60.5175      32 -60.4841      33 -60.4765      34 -60.3955      35 -60.2894
      36 -60.4245      37 -60.4503      38 -61.1384      39 -60.9966      40 -61.2542
      41 -61.2043      42 -60.7786      43 -61.0818      44 -60.3276      45 -60.3747
      46 -60.2510      47 -60.6752      48 -60.2776      49 -60.3273      50 -60.3726
      51 -60.4024      52 -60.3130      53 -60.4076      54 -60.2709      55 -60.3116
      56 -43.2894      57 -43.3529      58 -43.3458      59 -43.2152      60-108.1137
      61-107.9654      62-108.4819      63-108.0813      64-107.8474
```

The point-charge model gives +0.163 eV for the images. Beyond 6.09 Å the 35 far atoms' potentials differ from the model's by −0.153 V, with a scatter of 0.061 V. So E_corr = 0.163 − (+1)(−0.153) = +0.316 eV.

E_defect − E_perfect = −1007.2237 − (−975.3983) = −31.825 eV.

With the second sampling of k the same atoms gave this.

```
   1 F= -.10069408E+04 E0= -.10069408E+04  d E =-.720145E-11  mag=    -1.0000
```

There the difference is −1006.9408 − (−974.9118) = −32.029 eV. The error bar is √(0.204² + 0.061² + 0.002²), which is rounded to 0.21 eV.

Against the pure elements, with E_F = 0, E_f = −31.825 + (0.316) + (−2.320) − (−29.542) + (+1)(0.750) = −3.54 ± 0.21 eV. It becomes −3.54 + (−2.27) − (−5.69) = −0.12 eV when Cl-rich and −3.54 + (−2.15) − (−5.34) = −0.35 eV when Cl-poor.

##### Charge 0

VASP printed this energy after each step of the relaxation, in eV, and then these last iterations.

```
   1 F= -.10041658E+04 E0= -.10041658E+04  d E =-.111483E-04
   1 F= -.10042345E+04 E0= -.10042345E+04  d E =-.100423E+04
   2 F= -.10044395E+04 E0= -.10044395E+04  d E =-.100444E+04
   3 F= -.10044045E+04 E0= -.10044045E+04  d E =-.100440E+04
   4 F= -.10045510E+04 E0= -.10045510E+04  d E =-.100455E+04
   5 F= -.10046285E+04 E0= -.10046285E+04  d E =-.100463E+04
   6 F= -.10046373E+04 E0= -.10046373E+04  d E =-.100464E+04
   7 F= -.10046617E+04 E0= -.10046617E+04  d E =-.100466E+04
   8 F= -.10046723E+04 E0= -.10046723E+04  d E =-.100467E+04
   9 F= -.10046889E+04 E0= -.10046889E+04  d E =-.100469E+04
  10 F= -.10047470E+04 E0= -.10047470E+04  d E =-.100475E+04
  11 F= -.10044749E+04 E0= -.10044749E+04  d E =-.100447E+04
  12 F= -.10048351E+04 E0= -.10048351E+04  d E =-.100484E+04
  13 F= -.10047898E+04 E0= -.10047898E+04  d E =-.100479E+04
  14 F= -.10049049E+04 E0= -.10049049E+04  d E =-.100490E+04
  15 F= -.10048982E+04 E0= -.10048982E+04  d E =-.100490E+04
  16 F= -.10049304E+04 E0= -.10049304E+04  d E =-.100493E+04
  17 F= -.10049313E+04 E0= -.10049313E+04  d E =-.100493E+04
  18 F= -.10049387E+04 E0= -.10049387E+04  d E =-.100494E+04
  19 F= -.10049407E+04 E0= -.10049407E+04  d E =-.100494E+04
  20 F= -.10049455E+04 E0= -.10049455E+04  d E =-.100495E+04
  21 F= -.10049470E+04 E0= -.10049470E+04  d E =-.100495E+04
  22 F= -.10049498E+04 E0= -.10049498E+04  d E =-.100495E+04
  23 F= -.10049509E+04 E0= -.10049509E+04  d E =-.100495E+04
   1 F= -.10049517E+04 E0= -.10049517E+04  d E =-.204952E-13
   1 F= -.10049258E+04 E0= -.10049258E+04  d E =-.542154E-15
   1 F= -.10049531E+04 E0= -.10049531E+04  d E =-.105071E-12

       N       E                     dE             d eps       ncg     rms          rms(c)
...
DAV:  15    -0.100495145517E+04   -0.55467E-03   -0.52960E-04   416   0.891E-02    0.127E-01
DAV:  16    -0.100495222376E+04   -0.76859E-03   -0.30138E-03   456   0.113E-01    0.754E-02
DAV:  17    -0.100495245331E+04   -0.22955E-03   -0.55555E-04   352   0.918E-02    0.360E-02
DAV:  18    -0.100495269031E+04   -0.23700E-03   -0.22772E-04   288   0.491E-02    0.178E-02
DAV:  19    -0.100495297706E+04   -0.28675E-03   -0.18691E-04   288   0.428E-02    0.408E-02
DAV:  20    -0.100495308706E+04   -0.11000E-03   -0.89439E-05   256   0.420E-02
   1 F= -.10049531E+04 E0= -.10049531E+04  d E =-.105071E-12

  free  energy   TOTEN  =     -1004.95308706 eV
  energy  without entropy=    -1004.95308706  energy(sigma->0) =    -1004.95308706
```

It has 2 electrons more than the nominal charges would give. It started from PET-MAD's structure, slightly shaken. In 27 steps F fell by 0.79 eV, E0 ended at −1004.9531 eV, and the largest force ended at 0.045 eV/Å. Its electrons are even in number, and this run had no unpaired spins. The relaxation and the second sampling of k took 53 min of wall time on 16 CPU cores.

Its atoms are Li 1 to 3, Cl 4 to 7, Ge 8 to 19, Se 20 to 55, Y 56 to 59 and La 60 to 64. These are the relaxed atoms nearest to the defect, and any others that moved far.

| Atom | From the defect (Å) | Offset x, y, z (Å) | Moved (Å) |
|---|---|---|---|
| La60 (the defect's) | 0.00 | 0.00 0.00 0.00 | 1.14 |
| Se28 | 3.01 | −0.86 2.15 1.92 | 0.41 |
| Se36 | 3.04 | −1.32 −1.93 −1.95 | 0.20 |
| Se37 | 3.07 | −1.43 −1.91 1.93 | 0.17 |
| Se47 | 3.09 | −0.51 2.36 −1.93 | 0.14 |
| Se31 | 3.11 | 2.30 −0.83 1.92 | 0.19 |
| Se30 | 3.13 | 2.37 −0.84 −1.86 | 0.12 |
| Se21 | 3.21 | −3.18 0.09 −0.42 | 0.61 |
| Se40 | 3.59 | 2.55 2.53 0.00 | 0.32 |
| Ge9 | 3.82 | −2.77 1.67 −2.03 | 0.20 |
| La63 | 3.85 | 0.19 −0.02 −3.85 | 0.24 |
| La61 | 3.88 | 0.02 0.01 3.88 | 0.25 |
| Ge13 | 4.06 | 3.33 1.26 1.95 | 0.09 |
| Ge8 | 4.07 | −3.30 1.37 1.96 | 0.65 |
| Se42 | 5.35 | −3.16 0.06 4.31 | 0.53 |

VASP's levels round the last filled one were these, in eV.

```
 k-point     1 :       0.1880   -0.1470   -0.4170
  band No.  band energies     occupation
    192       0.5787      2.00000
    193       0.6509      2.00000
    194       0.7041      2.00000
    195       0.7914      2.00000
    196       0.9149      2.00000
    197       2.0400      2.00000
    198       2.8237      0.00000
    199       2.8748      0.00000
    200       3.0032      0.00000
    201       3.0662      0.00000
    202       3.0925      0.00000
    203       3.1383      0.00000
```

The mean potential at the atoms differs from the perfect cell's so that −0.225 eV is added to each, and the perfect cell's highest filled level, 0.836 eV, is taken away. The shares are from VASP's projections on the atoms.

| Band | Level (eV) | Filling | Atoms spanned | Largest shares |
|---|---|---|---|---|
| 197 | 0.98 | 1.00 | 8.6 | Se42 20%, Ge8 19%, Se21 15% |
| 198 | 1.76 | 0.00 | 30.8 | Ge10 7%, Ge13 6%, Ge19 5% |

E_defect − E_perfect = −1004.9531 − (−975.3983) = −29.555 eV.

With the second sampling of k the same atoms gave this.

```
   1 F= -.10047504E+04 E0= -.10047504E+04  d E =-.761811E-15
```

There the difference is −1004.7505 − (−974.9118) = −29.839 eV. The error bar is √(0.284² + 0.001²), which is rounded to 0.29 eV.

Against the pure elements, with E_F = 0, E_f = −29.555 + (−2.320) − (−29.542) = −2.33 ± 0.29 eV. It becomes −2.33 + (−2.27) − (−5.69) = 1.09 eV when Cl-rich and −2.33 + (−2.15) − (−5.34) = 0.85 eV when Cl-poor.

##### Its transition levels

Its lowest states cross where E_F = (−3.54 − (−4.73))/1 = 1.19 eV, from +2 to +1 and E_F = (−2.33 − (−3.54))/1 = 1.21 eV, from +1 to 0.

#### The La-on-Y antisite, on site Y2

##### Charge 0

VASP printed this energy after each step of the relaxation, in eV, and then these last iterations.

```
   1 F= -.98514625E+03 E0= -.98514625E+03  d E =-.160033E-17
   1 F= -.98510859E+03 E0= -.98510859E+03  d E =-.985109E+03
   2 F= -.98519894E+03 E0= -.98519894E+03  d E =-.985199E+03
   3 F= -.98519072E+03 E0= -.98519072E+03  d E =-.985191E+03
   4 F= -.98521069E+03 E0= -.98521069E+03  d E =-.985211E+03
   5 F= -.98520659E+03 E0= -.98520659E+03  d E =-.985207E+03
   6 F= -.98520879E+03 E0= -.98520879E+03  d E =-.985209E+03
   7 F= -.98519548E+03 E0= -.98519548E+03  d E =-.985195E+03
   8 F= -.98521389E+03 E0= -.98521389E+03  d E =-.985214E+03
   9 F= -.98520872E+03 E0= -.98520872E+03  d E =-.985209E+03
  10 F= -.98521597E+03 E0= -.98521597E+03  d E =-.985216E+03
  11 F= -.98521401E+03 E0= -.98521401E+03  d E =-.985214E+03
  12 F= -.98521656E+03 E0= -.98521656E+03  d E =-.985217E+03
   1 F= -.98521569E+03 E0= -.98521569E+03  d E =-.266753E-11

       N       E                     dE             d eps       ncg     rms          rms(c)
...
DAV:   2    -0.985251967251E+03    0.92832E-01   -0.43205E-01   568   0.171E+00    0.914E-01
DAV:   3    -0.985214945194E+03    0.37022E-01   -0.14862E-01   552   0.929E-01    0.389E-01
DAV:   4    -0.985215903052E+03   -0.95786E-03   -0.58796E-02   608   0.523E-01    0.268E-01
DAV:   5    -0.985216014596E+03   -0.11154E-03   -0.74522E-03   656   0.253E-01    0.165E-01
DAV:   6    -0.985215737025E+03    0.27757E-03   -0.14636E-03   576   0.100E-01    0.720E-02
DAV:   7    -0.985215693303E+03    0.43722E-04   -0.35516E-04   264   0.633E-02
   1 F= -.98521569E+03 E0= -.98521569E+03  d E =-.266753E-11

  free  energy   TOTEN  =      -985.21569330 eV
  energy  without entropy=     -985.21569330  energy(sigma->0) =     -985.21569330
```

At this charge every ion could keep its nominal one. It started from PET-MAD's structure, slightly shaken. In 14 steps F fell by 0.07 eV, E0 ended at −985.2157 eV, and the largest force ended at 0.070 eV/Å. Its electrons are even in number, and this run had no unpaired spins. The relaxation and the second sampling of k took 41 min of wall time on 16 CPU cores.

Its atoms are Li 1 to 4, Cl 5 to 8, Ge 9 to 20, Se 21 to 56, Y 57 to 59 and La 60 to 64. These are the relaxed atoms nearest to the defect, and any others that moved far.

| Atom | From the defect (Å) | Offset x, y, z (Å) | Moved (Å) |
|---|---|---|---|
| La60 (the defect's) | 0.00 | 0.00 0.00 0.00 | 0.17 |
| Se33 | 3.02 | −0.34 −2.06 −2.18 | 0.19 |
| Se34 | 3.02 | −0.34 −2.06 2.18 | 0.19 |
| Se54 | 3.07 | −1.64 1.69 −1.97 | 0.06 |
| Se35 | 3.07 | −1.64 1.69 1.98 | 0.06 |
| Se27 | 3.08 | 2.26 0.54 −2.02 | 0.19 |
| Se28 | 3.08 | 2.26 0.54 2.03 | 0.19 |
| Se41 | 3.28 | −3.20 −0.74 0.00 | 0.06 |
| Se26 | 3.55 | 1.23 3.33 0.00 | 0.05 |
| Se22 | 3.69 | 2.48 −2.73 0.01 | 0.22 |
| Y58 | 3.91 | −0.02 0.29 −3.90 | 0.04 |
| Y57 | 3.91 | −0.02 0.28 3.90 | 0.04 |
| Ge19 | 3.91 | −2.65 −2.14 −1.93 | 0.04 |
| Ge14 | 3.92 | −2.65 −2.14 1.93 | 0.04 |

These pairs are much closer than any of their kind in the perfect crystal: La–Y at 3.91 Å and Y–La at 3.91 Å.

VASP's levels round the last filled one were these, in eV.

```
 k-point     1 :       0.1880   -0.1470   -0.4170
  band No.  band energies     occupation
    187       0.5674      2.00000
    188       0.6692      2.00000
    189       0.7257      2.00000
    190       0.8113      2.00000
    191       0.8631      2.00000
    192       0.9562      2.00000
    193       2.6360      0.00000
    194       2.8307      0.00000
    195       2.9120      0.00000
    196       2.9810      0.00000
    197       3.0099      0.00000
    198       3.0287      0.00000
```

The mean potential at the atoms differs from the perfect cell's so that −0.105 eV is added to each, and the perfect cell's highest filled level, 0.836 eV, is taken away. The shares are from VASP's projections on the atoms.

| Band | Level (eV) | Filling | Atoms spanned | Largest shares |
|---|---|---|---|---|
| 192 | 0.02 | 1.00 | 6 | Se38 28%, Se37 28%, Se55 5% |
| 193 | 1.70 | 0.00 | 28.6 | Ge15 7%, Se25 6%, Se40 6% |

E_defect − E_perfect = −985.2157 − (−975.3983) = −9.817 eV.

With the second sampling of k the same atoms gave this.

```
   1 F= -.98475274E+03 E0= -.98475274E+03  d E =-.101599E-63
```

There the difference is −984.7527 − (−974.9118) = −9.841 eV. The error bar is √(0.024² + 0.002²), which is rounded to 0.03 eV.

Against the pure elements, with E_F = 0, E_f = −9.817 − (−29.542) + (−20.040) = −0.32 ± 0.03 eV. It becomes −0.32 − (−5.69) + (−5.17) = 0.20 eV when Cl-rich and −0.32 − (−5.34) + (−4.82) = 0.20 eV when Cl-poor.

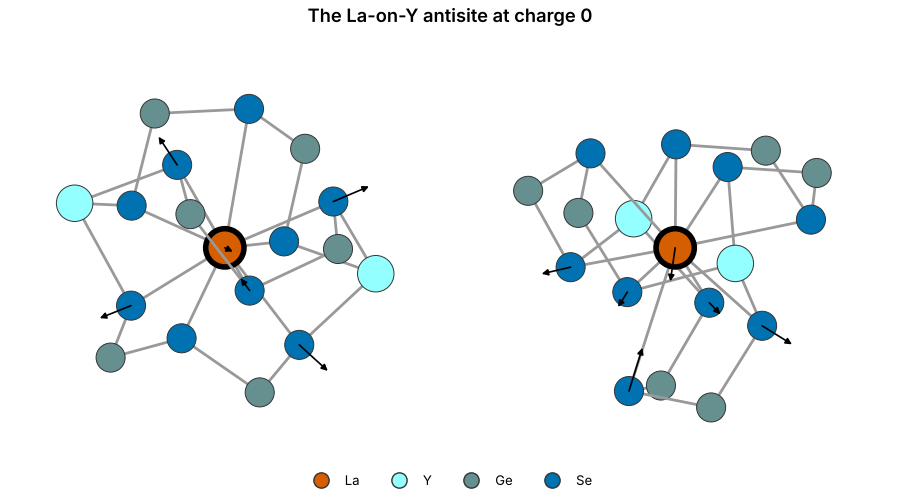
The relaxed atoms within 4.2 Å of the La-on-Y antisite at charge 0, in two views. The defect's own atom has a thick black ring. An arrow starts at an atom's new place and shows the move that brought it there, 5 times enlarged, where that is over 0.1 Å.

##### Its transition levels

Only charge 0 counts as a state of its own, so no level is found.

#### The La-on-Ge antisite, on site Ge2

##### Charge +1

VASP printed this energy after each step of the relaxation, in eV, and then these last iterations.

```
   1 F= -.98866915E+03 E0= -.98866845E+03  d E =-.140021E-02  mag=     0.0006
   1 F= -.99251357E+03 E0= -.99251080E+03  d E =-.992514E+03  mag=    -0.0000
   2 F= -.99390091E+03 E0= -.99389688E+03  d E =-.993901E+03  mag=    -0.0006
   3 F= -.99448562E+03 E0= -.99448088E+03  d E =-.994486E+03  mag=    -0.0002
   4 F= -.99468695E+03 E0= -.99468562E+03  d E =-.994687E+03  mag=    -0.0001
   5 F= -.99485870E+03 E0= -.99485870E+03  d E =-.994859E+03  mag=     0.0000
   6 F= -.99501210E+03 E0= -.99501210E+03  d E =-.995012E+03  mag=     0.0000
   7 F= -.99510003E+03 E0= -.99510003E+03  d E =-.995100E+03  mag=    -0.0001
   8 F= -.99518051E+03 E0= -.99518051E+03  d E =-.995181E+03  mag=     0.0001
   9 F= -.99524205E+03 E0= -.99524205E+03  d E =-.995242E+03  mag=     0.0000
  10 F= -.99531271E+03 E0= -.99531271E+03  d E =-.995313E+03  mag=     0.0000
  11 F= -.99538567E+03 E0= -.99538567E+03  d E =-.995386E+03  mag=     0.0000
  12 F= -.99542755E+03 E0= -.99542755E+03  d E =-.995428E+03  mag=     0.0000
  13 F= -.99547940E+03 E0= -.99547940E+03  d E =-.995479E+03  mag=    -0.0000
  14 F= -.99550027E+03 E0= -.99550027E+03  d E =-.995500E+03  mag=    -0.0000
  15 F= -.99552688E+03 E0= -.99552688E+03  d E =-.995527E+03  mag=    -0.0000
  16 F= -.99553969E+03 E0= -.99553969E+03  d E =-.995540E+03  mag=    -0.0000
  17 F= -.99554896E+03 E0= -.99554896E+03  d E =-.995549E+03  mag=    -0.0000
  18 F= -.99555498E+03 E0= -.99555498E+03  d E =-.995555E+03  mag=     0.0000
  19 F= -.99555968E+03 E0= -.99555968E+03  d E =-.995560E+03  mag=     0.0000
  20 F= -.99556418E+03 E0= -.99556418E+03  d E =-.995564E+03  mag=    -0.0000
  21 F= -.99556586E+03 E0= -.99556586E+03  d E =-.995566E+03  mag=     0.0000
  22 F= -.99556761E+03 E0= -.99556761E+03  d E =-.995568E+03  mag=    -0.0000
   1 F= -.99556786E+03 E0= -.99556786E+03  d E =-.617824E-28  mag=    -0.0000

       N       E                     dE             d eps       ncg     rms          rms(c)
...
DAV:   3    -0.995567458930E+03    0.53293E-01   -0.13586E-01  1056   0.101E+00    0.442E-01
DAV:   4    -0.995568397506E+03   -0.93858E-03   -0.99380E-02  1248   0.685E-01    0.301E-01
DAV:   5    -0.995568236617E+03    0.16089E-03   -0.24355E-02  1344   0.449E-01    0.282E-01
DAV:   6    -0.995567821722E+03    0.41490E-03   -0.56736E-03  1416   0.196E-01    0.140E-01
DAV:   7    -0.995567819923E+03    0.17989E-05   -0.14021E-03   904   0.113E-01    0.703E-02
DAV:   8    -0.995567859199E+03   -0.39275E-04   -0.37642E-04   568   0.893E-02
   1 F= -.99556786E+03 E0= -.99556786E+03  d E =-.617824E-28  mag=    -0.0000

  free  energy   TOTEN  =      -995.56785920 eV
  energy  without entropy=     -995.56785920  energy(sigma->0) =     -995.56785920
```

It started from the perfect crystal's positions, with the bonds round one or two ions bent to hold the extra charge, slightly shaken. In 24 steps F fell by 6.90 eV, E0 ended at −995.5679 eV, and the largest force ended at 0.040 eV/Å. The cell's moment is 0.00 μB. The relaxation and the second sampling of k took 130 min of wall time on 16 CPU cores.

Its atoms are Li 1 to 4, Cl 5 to 8, Ge 9 to 19, Se 20 to 55, Y 56 to 59 and La 60 to 64. These are the relaxed atoms nearest to the defect, and any others that moved far or hold much spin, with the moments that VASP found in their spheres.

| Atom | From the defect (Å) | Offset x, y, z (Å) | Moved (Å) | Moment (μB) |
|---|---|---|---|---|
| La60 (the defect's) | 0.00 | 0.00 0.00 0.00 | 1.72 | 0.01 |
| Se24 | 2.82 | 0.52 −0.33 −2.75 | 0.59 | 0.00 |
| Se21 | 2.94 | 0.15 −0.88 2.80 | 1.51 | 0.26 |
| Cl5 | 2.99 | −1.70 −2.43 0.35 | 1.32 | 0.00 |
| Se26 | 3.00 | −0.32 2.97 −0.26 | 0.44 | 0.00 |
| Se32 | 3.04 | −2.83 1.05 −0.37 | 0.24 | 0.00 |
| Se47 | 3.09 | 2.81 1.23 0.35 | 1.05 | −0.28 |
| Se36 | 3.35 | 2.41 −2.31 −0.15 | 0.13 | 0.00 |
| Ge9 | 4.07 | 0.94 1.13 3.80 | 0.41 | 0.00 |
| Y57 | 4.37 | −2.55 3.16 1.60 | 0.22 | 0.00 |
| La63 | 4.38 | 3.85 −0.46 −2.04 | 0.15 | −0.02 |
| Ge14 | 4.50 | 1.05 1.48 −4.12 | 0.09 | 0.00 |
| Se33 | 4.52 | −2.60 0.99 3.56 | 0.08 | 0.04 |
| Y58 | 4.58 | −2.34 3.23 −2.26 | 0.05 | 0.00 |
| Li3 | 4.63 | 4.23 −1.01 1.58 | 0.41 | 0.00 |
| La62 | 4.66 | 1.99 4.02 1.27 | 0.46 | 0.01 |
| Li4 | 4.79 | −1.43 −4.05 2.12 | 0.98 | 0.00 |
| Se37 | 4.82 | 2.68 −2.15 3.38 | 0.22 | 0.15 |
| Se28 | 4.85 | 3.19 1.68 3.24 | 0.35 | −0.24 |
| Li1 | 4.88 | −1.78 −4.46 −0.87 | 1.18 | 0.00 |
| Li2 | 5.24 | −4.19 −3.01 0.92 | 0.72 | 0.00 |
| Se42 | 5.87 | 0.64 0.01 5.84 | 0.45 | −0.01 |
| Cl6 | 6.16 | −1.21 −5.98 0.81 | 0.89 | 0.00 |
| Cl8 | 6.31 | 1.85 5.99 −0.73 | 0.54 | 0.00 |
| Cl7 | 6.36 | −3.61 −4.41 2.83 | 0.70 | 0.00 |

These pairs are much closer than any of their kind in the perfect crystal: Se–Se at 2.90 Å.

VASP's levels round the last filled one were these, in eV.

```
 spin component 1
 k-point     1 :       0.1880   -0.1470   -0.4170
  band No.  band energies     occupation
    190       0.5819      1.00000
    191       0.6541      1.00000
    192       0.7355      1.00000
    193       0.7937      1.00000
    194       0.8640      1.00000
    195       0.9537      1.00000
    196       1.7592      0.00000
    197       2.7406      0.00000
    198       2.8401      0.00000
    199       2.9917      0.00000
    200       3.0368      0.00000
    201       3.0941      0.00000
 spin component 2
 k-point     1 :       0.1880   -0.1470   -0.4170
  band No.  band energies     occupation
    190       0.5993      1.00000
    191       0.6529      1.00000
    192       0.7791      1.00000
    193       0.8136      1.00000
    194       0.8854      1.00000
    195       0.9406      1.00000
    196       1.4532      0.00000
    197       2.7525      0.00000
    198       2.8347      0.00000
    199       3.0062      0.00000
    200       3.0514      0.00000
    201       3.1076      0.00000
```

The mean potential at the atoms differs from the perfect cell's so that −0.106 eV is added to each, and the perfect cell's highest filled level, 0.836 eV, is taken away. The shares are from VASP's projections on the atoms.

| Spin | Band | Level (eV) | Filling | Atoms spanned | Largest shares |
|---|---|---|---|---|---|
| up | 195 | 0.01 | 1.00 | 15.9 | Se21 14%, Se37 13%, Se24 7% |
| up | 196 | 0.82 | 0.00 | 3.7 | Se47 39%, Se28 34%, La63 5% |
| down | 195 | 0.00 | 1.00 | 8.1 | Se47 24%, Se28 23%, Se29 7% |
| down | 196 | 0.51 | 0.00 | 6.1 | Se21 32%, Se37 22%, Se38 6% |

The orbital that holds the hole, or part of it, spans 6.1 atoms and lies near the valence band's edge, so the hole has gone to the band. From this start the defect doesn't localise that carrier, so this isn't counted as a charge state of its own. The carrier is taken as free, which leaves out any weaker binding.

##### Charge 0

VASP printed this energy after each step of the relaxation, in eV, and then these last iterations.

```
   1 F= -.99341850E+03 E0= -.99341704E+03  d E =-.290469E-02  mag=     1.0000
   1 F= -.99343447E+03 E0= -.99343447E+03  d E =-.993434E+03  mag=     0.9999
   2 F= -.99385003E+03 E0= -.99385003E+03  d E =-.993850E+03  mag=     1.0001
   3 F= -.99382803E+03 E0= -.99382803E+03  d E =-.993828E+03  mag=     0.9999
   4 F= -.99398851E+03 E0= -.99398851E+03  d E =-.993989E+03  mag=     1.0000
   5 F= -.99406518E+03 E0= -.99406518E+03  d E =-.994065E+03  mag=     1.0000
   6 F= -.99412714E+03 E0= -.99412714E+03  d E =-.994127E+03  mag=     0.9999
   7 F= -.99417500E+03 E0= -.99417500E+03  d E =-.994175E+03  mag=     1.0001
   8 F= -.99422570E+03 E0= -.99422570E+03  d E =-.994226E+03  mag=     1.0000
   9 F= -.99423381E+03 E0= -.99423381E+03  d E =-.994234E+03  mag=     1.0000
  10 F= -.99425518E+03 E0= -.99425518E+03  d E =-.994255E+03  mag=     0.9999
  11 F= -.99426353E+03 E0= -.99426353E+03  d E =-.994264E+03  mag=     1.0000
  12 F= -.99427336E+03 E0= -.99427336E+03  d E =-.994273E+03  mag=     1.0000
  13 F= -.99428243E+03 E0= -.99428243E+03  d E =-.994282E+03  mag=     1.0000
  14 F= -.99429164E+03 E0= -.99429164E+03  d E =-.994292E+03  mag=     0.9999
  15 F= -.99430620E+03 E0= -.99430620E+03  d E =-.994306E+03  mag=     0.9999
  16 F= -.99431646E+03 E0= -.99431646E+03  d E =-.994316E+03  mag=     0.9999
  17 F= -.99431916E+03 E0= -.99431916E+03  d E =-.994319E+03  mag=     1.0000
  18 F= -.99432626E+03 E0= -.99432626E+03  d E =-.994326E+03  mag=     1.0000
  19 F= -.99432738E+03 E0= -.99432738E+03  d E =-.994327E+03  mag=     1.0000
  20 F= -.99432854E+03 E0= -.99432854E+03  d E =-.994329E+03  mag=     1.0000
   1 F= -.99432890E+03 E0= -.99432890E+03  d E =-.341032E-44  mag=     1.0000

       N       E                     dE             d eps       ncg     rms          rms(c)
...
DAV:  11    -0.994327833426E+03   -0.97045E-03   -0.10076E-03   832   0.847E-02    0.425E-02
DAV:  12    -0.994328129547E+03   -0.29612E-03   -0.39086E-04   624   0.646E-02    0.678E-02
DAV:  13    -0.994328373554E+03   -0.24401E-03   -0.20660E-04   520   0.670E-02    0.476E-02
DAV:  14    -0.994328654631E+03   -0.28108E-03   -0.38928E-04   688   0.629E-02    0.160E-02
DAV:  15    -0.994328830645E+03   -0.17601E-03   -0.13069E-04   504   0.480E-02    0.896E-03
DAV:  16    -0.994328903641E+03   -0.72996E-04   -0.79190E-05   464   0.479E-02
   1 F= -.99432890E+03 E0= -.99432890E+03  d E =-.341032E-44  mag=     1.0000

  free  energy   TOTEN  =      -994.32890364 eV
  energy  without entropy=     -994.32890364  energy(sigma->0) =     -994.32890364
```

It has 1 hole more than the nominal charges would give. It started from PET-MAD's structure, with the bonds round one or two ions bent to hold the extra charge, slightly shaken. In 22 steps F fell by 0.91 eV, E0 ended at −994.3289 eV, and the largest force ended at 0.037 eV/Å. The cell's moment is 1.00 μB. The relaxation and the second sampling of k took 45 min of wall time on 16 CPU cores.

Its atoms are Li 1 to 4, Cl 5 to 8, Ge 9 to 19, Se 20 to 55, Y 56 to 59 and La 60 to 64. These are the relaxed atoms nearest to the defect, and any others that moved far or hold much spin, with the moments that VASP found in their spheres.

| Atom | From the defect (Å) | Offset x, y, z (Å) | Moved (Å) | Moment (μB) |
|---|---|---|---|---|
| La60 (the defect's) | 0.00 | 0.00 0.00 0.00 | 1.69 | 0.00 |
| Se21 | 2.82 | −0.01 −0.71 2.73 | 1.33 | 0.00 |
| Se24 | 2.82 | 0.53 −0.37 −2.75 | 0.65 | 0.01 |
| Cl5 | 2.98 | −1.72 −2.41 0.35 | 1.38 | 0.00 |
| Se26 | 2.99 | −0.33 2.97 −0.19 | 0.43 | 0.01 |
| Se32 | 3.05 | −2.86 1.05 −0.27 | 0.27 | 0.00 |
| Se47 | 3.11 | 2.80 1.29 0.34 | 0.96 | 0.28 |
| Se36 | 3.36 | 2.44 −2.30 −0.08 | 0.10 | 0.00 |
| Ge9 | 4.03 | 0.91 1.12 3.76 | 0.33 | 0.00 |
| La63 | 4.33 | 3.83 −0.43 −1.99 | 0.15 | 0.02 |
| Y57 | 4.38 | −2.52 3.15 1.71 | 0.20 | 0.00 |
| Ge14 | 4.48 | 1.03 1.43 −4.12 | 0.05 | 0.00 |
| Y58 | 4.54 | −2.36 3.22 −2.17 | 0.07 | 0.00 |
| Li3 | 4.59 | 4.13 −1.09 1.70 | 0.39 | 0.00 |
| La62 | 4.70 | 1.97 4.04 1.36 | 0.43 | −0.01 |
| Li4 | 4.72 | −1.41 −3.96 2.16 | 0.99 | 0.00 |
| Se28 | 4.84 | 3.18 1.67 3.25 | 0.38 | 0.25 |
| Li1 | 4.87 | −1.82 −4.45 −0.78 | 1.15 | 0.00 |
| Li2 | 5.35 | −4.30 −2.99 1.07 | 0.61 | 0.00 |
| Se42 | 5.84 | 0.62 −0.03 5.81 | 0.35 | 0.01 |
| Cl6 | 6.13 | −1.23 −5.94 0.89 | 0.85 | 0.00 |
| Cl8 | 6.32 | 1.82 6.02 −0.63 | 0.50 | 0.00 |
| Cl7 | 6.36 | −3.58 −4.36 2.93 | 0.69 | 0.00 |

VASP's levels round the last filled one were these, in eV.

```
 spin component 1
 k-point     1 :       0.1880   -0.1470   -0.4170
  band No.  band energies     occupation
    191       0.6570      1.00000
    192       0.8091      1.00000
    193       0.8974      1.00000
    194       0.9222      1.00000
    195       0.9797      1.00000
    196       1.1381      1.00000
    197       2.7977      0.00000
    198       2.8254      0.00000
    199       3.0223      0.00000
    200       3.1097      0.00000
    201       3.1313      0.00000
    202       3.1975      0.00000
 spin component 2
 k-point     1 :       0.1880   -0.1470   -0.4170
  band No.  band energies     occupation
    190       0.6259      1.00000
    191       0.6815      1.00000
    192       0.8158      1.00000
    193       0.9026      1.00000
    194       0.9483      1.00000
    195       1.1425      1.00000
    196       1.8170      0.00000
    197       2.8070      0.00000
    198       2.8373      0.00000
    199       3.0291      0.00000
    200       3.1190      0.00000
    201       3.1370      0.00000
```

The mean potential at the atoms differs from the perfect cell's so that −0.155 eV is added to each, and the perfect cell's highest filled level, 0.836 eV, is taken away. The shares are from VASP's projections on the atoms.

| Spin | Band | Level (eV) | Filling | Atoms spanned | Largest shares |
|---|---|---|---|---|---|
| up | 196 | 0.15 | 1.00 | 7.6 | Se21 31%, Se37 14%, Se33 10% |
| up | 197 | 1.81 | 0.00 | 28.2 | Ge11 10%, Se20 6%, Se25 5% |
| down | 195 | 0.15 | 1.00 | 7.2 | Se21 32%, Se37 14%, Se33 10% |
| down | 196 | 0.83 | 0.00 | 3.7 | Se47 39%, Se28 34%, La63 5% |

E_defect − E_perfect = −994.3289 − (−975.3983) = −18.931 eV.

With the second sampling of k the same atoms gave this.

```
   1 F= -.99392244E+03 E0= -.99392244E+03  d E =-.172538E-15  mag=     1.0000
```

There the difference is −993.9224 − (−974.9118) = −19.011 eV. The error bar is √(0.080² + 0.001²), which is rounded to 0.08 eV.

Against the pure elements, with E_F = 0, E_f = −18.931 − (−29.542) + (−13.784) = −3.17 ± 0.08 eV. It becomes −3.17 − (−5.69) + (−0.46) = 2.06 eV when Cl-rich and −3.17 − (−5.34) + (0.01) = 2.18 eV when Cl-poor.

##### Charge −1

VASP printed this energy after each step of the relaxation, in eV, and then these last iterations.

```
   1 F= -.98648378E+03 E0= -.98648378E+03  d E =-.166865E-24
   1 F= -.99060685E+03 E0= -.99060685E+03  d E =-.990607E+03
   2 F= -.99175065E+03 E0= -.99175065E+03  d E =-.991751E+03
   3 F= -.99223376E+03 E0= -.99223376E+03  d E =-.992234E+03
   4 F= -.99240183E+03 E0= -.99240183E+03  d E =-.992402E+03
   5 F= -.99247136E+03 E0= -.99247136E+03  d E =-.992471E+03
   6 F= -.99255748E+03 E0= -.99255748E+03  d E =-.992557E+03
   7 F= -.99261681E+03 E0= -.99261681E+03  d E =-.992617E+03
   8 F= -.99267658E+03 E0= -.99267658E+03  d E =-.992677E+03
   9 F= -.99272958E+03 E0= -.99272958E+03  d E =-.992730E+03
  10 F= -.99279065E+03 E0= -.99279065E+03  d E =-.992791E+03
  11 F= -.99285550E+03 E0= -.99285550E+03  d E =-.992855E+03
  12 F= -.99290997E+03 E0= -.99290997E+03  d E =-.992910E+03
  13 F= -.99294398E+03 E0= -.99294398E+03  d E =-.992944E+03
  14 F= -.99296814E+03 E0= -.99296814E+03  d E =-.992968E+03
  15 F= -.99297782E+03 E0= -.99297782E+03  d E =-.992978E+03
  16 F= -.99298937E+03 E0= -.99298937E+03  d E =-.992989E+03
  17 F= -.99299897E+03 E0= -.99299897E+03  d E =-.992999E+03
  18 F= -.99300857E+03 E0= -.99300857E+03  d E =-.993009E+03
  19 F= -.99301205E+03 E0= -.99301205E+03  d E =-.993012E+03
  20 F= -.99301809E+03 E0= -.99301809E+03  d E =-.993018E+03
  21 F= -.99302020E+03 E0= -.99302020E+03  d E =-.993020E+03
  22 F= -.99302367E+03 E0= -.99302367E+03  d E =-.993024E+03
  23 F= -.99302404E+03 E0= -.99302404E+03  d E =-.993024E+03
  24 F= -.99302726E+03 E0= -.99302726E+03  d E =-.993027E+03
  25 F= -.99302851E+03 E0= -.99302851E+03  d E =-.993029E+03
  26 F= -.99303143E+03 E0= -.99303143E+03  d E =-.993031E+03
  27 F= -.99303300E+03 E0= -.99303300E+03  d E =-.993033E+03
   1 F= -.99303472E+03 E0= -.99303472E+03  d E =-.732929E-46

       N       E                     dE             d eps       ncg     rms          rms(c)
...
DAV:   7    -0.993032141354E+03   -0.61755E-03   -0.94614E-03   616   0.221E-01    0.165E-01
DAV:   8    -0.993032470763E+03   -0.32941E-03   -0.19512E-03   528   0.130E-01    0.183E-01
DAV:   9    -0.993032838270E+03   -0.36751E-03   -0.73067E-04   360   0.616E-02    0.927E-02
DAV:  10    -0.993033442882E+03   -0.60461E-03   -0.15233E-04   256   0.626E-02    0.484E-02
DAV:  11    -0.993034676436E+03   -0.12336E-02   -0.13970E-03   408   0.810E-02    0.274E-02
DAV:  12    -0.993034719833E+03   -0.43396E-04   -0.18749E-04   272   0.598E-02
   1 F= -.99303472E+03 E0= -.99303472E+03  d E =-.732929E-46

  free  energy   TOTEN  =      -993.03471983 eV
  energy  without entropy=     -993.03471983  energy(sigma->0) =     -993.03471983
```

At this charge every ion could keep its nominal one. It started from the perfect crystal's positions, slightly shaken. In 29 steps F fell by 6.55 eV, E0 ended at −993.0347 eV, and the largest force ended at 0.044 eV/Å. Its electrons are even in number, and this run had no unpaired spins. The relaxation and the second sampling of k took 46 min of wall time on 16 CPU cores.

Its atoms are Li 1 to 4, Cl 5 to 8, Ge 9 to 19, Se 20 to 55, Y 56 to 59 and La 60 to 64. These are the relaxed atoms nearest to the defect, and any others that moved far.

| Atom | From the defect (Å) | Offset x, y, z (Å) | Moved (Å) |
|---|---|---|---|
| La60 (the defect's) | 0.00 | 0.00 0.00 0.00 | 1.54 |
| Se21 | 2.83 | −0.19 −0.65 2.75 | 1.22 |
| Se24 | 2.83 | 0.11 −0.55 −2.78 | 0.87 |
| Se47 | 2.96 | 2.70 1.21 0.14 | 0.83 |
| Se26 | 2.99 | −0.48 2.95 −0.09 | 0.40 |
| Cl5 | 3.10 | −1.79 −2.51 0.30 | 1.55 |
| Se32 | 3.13 | −2.97 0.96 −0.20 | 0.19 |
| Se36 | 3.28 | 2.26 −2.38 0.00 | 0.10 |
| Ge9 | 4.09 | 0.74 1.15 3.86 | 0.30 |
| La63 | 4.23 | 3.72 −0.59 −1.91 | 0.14 |
| Li3 | 4.28 | 3.81 −0.83 1.76 | 0.72 |
| Ge14 | 4.30 | 0.81 1.27 −4.03 | 0.09 |
| Y57 | 4.46 | −2.71 3.07 1.78 | 0.18 |
| Y58 | 4.51 | −2.48 3.13 −2.09 | 0.05 |
| La62 | 4.52 | 1.94 3.83 1.41 | 0.52 |
| Li4 | 4.79 | −1.60 −3.93 2.22 | 1.01 |
| Li1 | 5.00 | −1.81 −4.61 −0.69 | 1.22 |
| Li2 | 5.39 | −4.29 −3.17 0.76 | 1.07 |
| Se42 | 5.89 | 0.39 −0.05 5.87 | 0.34 |
| Cl8 | 6.07 | 1.84 5.74 −0.74 | 0.75 |
| Cl6 | 6.21 | −1.29 −5.97 1.09 | 0.73 |
| Cl7 | 6.45 | −3.81 −4.39 2.80 | 0.88 |

VASP's levels round the last filled one were these, in eV.

```
 k-point     1 :       0.1880   -0.1470   -0.4170
  band No.  band energies     occupation
    191       0.7080      2.00000
    192       0.8619      2.00000
    193       0.9327      2.00000
    194       0.9824      2.00000
    195       1.0703      2.00000
    196       1.1629      2.00000
    197       2.8209      0.00000
    198       2.8596      0.00000
    199       3.0166      0.00000
    200       3.1111      0.00000
    201       3.1480      0.00000
    202       3.2140      0.00000
```

The mean potential at the atoms differs from the perfect cell's so that −0.199 eV is added to each, and the perfect cell's highest filled level, 0.836 eV, is taken away. The shares are from VASP's projections on the atoms.

| Band | Level (eV) | Filling | Atoms spanned | Largest shares |
|---|---|---|---|---|
| 196 | 0.13 | 1.00 | 7.7 | Se21 31%, Se37 13%, Se33 9% |
| 197 | 1.79 | 0.00 | 19.4 | Ge12 10%, Ge19 9%, Se22 8% |

VASP's potentials at the atoms were these, in eV.

```
       1 -30.7527       2 -30.3848       3 -30.1654       4 -30.8666       5 -97.3195
       6 -97.1416       7 -96.9793       8 -97.0746       9 -39.5425      10 -39.5825
      11 -39.8202      12 -39.8010      13 -39.5719      14 -39.4560      15 -39.3611
      16 -39.6315      17 -39.7609      18 -39.8488      19 -39.7890      20 -61.1897
      21 -60.0760      22 -61.1682      23 -61.1193      24 -60.1534      25 -61.1617
      26 -59.9462      27 -60.7052      28 -60.3515      29 -60.1825      30 -60.4213
      31 -60.0709      32 -60.6859      33 -60.3275      34 -60.3361      35 -60.3830
      36 -60.3102      37 -60.0889      38 -61.1416      39 -60.9014      40 -61.0810
      41 -61.2139      42 -60.9617      43 -61.1580      44 -60.3765      45 -60.4044
      46 -60.2155      47 -59.4770      48 -60.3111      49 -60.3078      50 -60.4730
      51 -60.4579      52 -60.3679      53 -60.4427      54 -60.3335      55 -60.2944
      56 -43.3361      57 -43.1869      58 -43.2731      59 -43.2822      60-107.6720
      61-107.8856      62-108.4459      63-107.8334      64-107.8916
```

The point-charge model gives +0.163 eV for the images. Beyond 6.09 Å the 33 far atoms' potentials differ from the model's by −0.236 V, with a scatter of 0.107 V. So E_corr = 0.163 − (−1)(−0.236) = −0.073 eV.

E_defect − E_perfect = −993.0347 − (−975.3983) = −17.636 eV.

With the second sampling of k the same atoms gave this.

```
   1 F= -.99258887E+03 E0= -.99258887E+03  d E =-.221768E-13
```

There the difference is −992.5889 − (−974.9118) = −17.677 eV. The error bar is √(0.041² + 0.107² + 0.002²), which is rounded to 0.12 eV.

Against the pure elements, with E_F = 0, E_f = −17.636 + (−0.073) − (−29.542) + (−13.784) + (−1)(0.750) = −2.70 ± 0.12 eV. It becomes −2.70 − (−5.69) + (−0.46) = 2.53 eV when Cl-rich and −2.70 − (−5.34) + (0.01) = 2.65 eV when Cl-poor.

##### Its transition levels

Its lowest states cross where E_F = (−2.70 − (−3.17))/1 = 0.47 eV, from 0 to −1.

#### The Y vacancy, on site Y1

##### Charge +1

VASP printed this energy after each step of the relaxation, in eV, and then these last iterations.

```
   1 F= -.94696718E+03 E0= -.94696649E+03  d E =-.138266E-02  mag=     4.0000
   1 F= -.94729295E+03 E0= -.94729094E+03  d E =-.947293E+03  mag=     4.0000
   2 F= -.94753598E+03 E0= -.94753093E+03  d E =-.947536E+03  mag=     4.0000
   3 F= -.94763779E+03 E0= -.94763437E+03  d E =-.947638E+03  mag=     4.0000
   4 F= -.94780499E+03 E0= -.94780469E+03  d E =-.947805E+03  mag=     4.0000
   5 F= -.94775908E+03 E0= -.94775908E+03  d E =-.947759E+03  mag=     4.0000
   6 F= -.94789677E+03 E0= -.94789675E+03  d E =-.947897E+03  mag=     4.0000
   7 F= -.94794769E+03 E0= -.94794769E+03  d E =-.947948E+03  mag=     4.0000
   8 F= -.94795293E+03 E0= -.94795293E+03  d E =-.947953E+03  mag=     4.0000
   9 F= -.94797291E+03 E0= -.94797291E+03  d E =-.947973E+03  mag=     4.0000
  10 F= -.94797997E+03 E0= -.94797997E+03  d E =-.947980E+03  mag=     4.0000
  11 F= -.94800241E+03 E0= -.94800241E+03  d E =-.948002E+03  mag=     4.0000
  12 F= -.94800425E+03 E0= -.94800425E+03  d E =-.948004E+03  mag=     4.0000
  13 F= -.94802320E+03 E0= -.94802320E+03  d E =-.948023E+03  mag=     4.0000
  14 F= -.94802185E+03 E0= -.94802185E+03  d E =-.948022E+03  mag=     4.0000
  15 F= -.94805209E+03 E0= -.94805209E+03  d E =-.948052E+03  mag=     4.0000
  16 F= -.94802843E+03 E0= -.94802843E+03  d E =-.948028E+03  mag=     4.0000
  17 F= -.94807125E+03 E0= -.94807125E+03  d E =-.948071E+03  mag=     4.0000
  18 F= -.94807032E+03 E0= -.94807032E+03  d E =-.948070E+03  mag=     4.0000
  19 F= -.94808259E+03 E0= -.94808259E+03  d E =-.948083E+03  mag=     4.0000
  20 F= -.94807113E+03 E0= -.94807113E+03  d E =-.948071E+03  mag=     4.0000
  21 F= -.94808589E+03 E0= -.94808589E+03  d E =-.948086E+03  mag=     4.0000
  22 F= -.94805374E+03 E0= -.94805374E+03  d E =-.948054E+03  mag=     4.0000
  23 F= -.94808812E+03 E0= -.94808812E+03  d E =-.948088E+03  mag=     4.0000
  24 F= -.94808715E+03 E0= -.94808715E+03  d E =-.948087E+03  mag=     4.0000
  25 F= -.94808535E+03 E0= -.94808535E+03  d E =-.948085E+03  mag=     4.0000
  26 F= -.94808906E+03 E0= -.94808906E+03  d E =-.948089E+03  mag=     4.0000
  27 F= -.94808638E+03 E0= -.94808638E+03  d E =-.948086E+03  mag=     4.0000
  28 F= -.94808998E+03 E0= -.94808998E+03  d E =-.948090E+03  mag=     4.0000
   1 F= -.94809134E+03 E0= -.94809134E+03  d E =-.206141E-14  mag=     4.0000

       N       E                     dE             d eps       ncg     rms          rms(c)
DAV:   1    -0.948091325617E+03   -0.94809E+03   -0.23164E-04   448   0.778E-02    0.101E-02
DAV:   2    -0.948091336149E+03   -0.10532E-04   -0.11172E-04   448   0.712E-02    0.916E-03
DAV:   3    -0.948091343191E+03   -0.70415E-05   -0.70947E-05   424   0.410E-02
   1 F= -.94809134E+03 E0= -.94809134E+03  d E =-.206141E-14  mag=     4.0000

  free  energy   TOTEN  =      -948.09134319 eV
  energy  without entropy=     -948.09134319  energy(sigma->0) =     -948.09134319
```

It has 4 holes more than the nominal charges would give. It started from the perfect crystal's positions, with the bonds round one or two ions bent to hold the extra charge, slightly shaken. In 30 steps F fell by 1.12 eV, E0 ended at −948.0913 eV, and the largest force ended at 0.109 eV/Å. The cell's moment is 4.00 μB. The relaxation and the second sampling of k took 66 min of wall time on 16 CPU cores.

Its atoms are Li 1 to 4, Cl 5 to 8, Ge 9 to 20, Se 21 to 56, Y 57 to 59 and La 60 to 63. These are the relaxed atoms nearest to the defect, and any others that moved far or hold much spin, with the moments that VASP found in their spheres.

| Atom | From the defect (Å) | Offset x, y, z (Å) | Moved (Å) | Moment (μB) |
|---|---|---|---|---|
| Se45 | 2.39 | 1.75 −0.18 1.62 | 0.72 | 0.33 |
| Se36 | 2.51 | −1.54 1.38 1.43 | 0.52 | 0.23 |
| Se35 | 2.58 | −1.42 1.35 −1.68 | 0.31 | 0.31 |
| Se51 | 2.77 | −0.35 −2.27 1.54 | 0.41 | 0.41 |
| Se34 | 2.90 | −0.33 −2.46 −1.51 | 0.39 | 0.31 |
| Se28 | 3.01 | 2.33 0.19 −1.89 | 0.17 | 0.00 |
| Y57 | 3.67 | 0.09 −0.37 −3.65 | 0.35 | 0.02 |
| Y59 | 3.72 | −0.22 0.01 3.71 | 0.28 | 0.03 |
| Ge18 | 3.77 | −0.28 3.32 1.76 | 0.15 | 0.00 |
| Ge11 | 3.85 | −0.16 3.30 −1.96 | 0.11 | −0.01 |
| Se39 | 3.94 | 1.28 3.72 −0.06 | 0.68 | 0.03 |
| Se24 | 3.95 | −3.76 −1.21 −0.08 | 0.23 | 0.01 |
| Ge13 | 4.00 | −2.73 −2.31 1.81 | 0.10 | 0.02 |
| Ge14 | 4.04 | −2.63 −2.42 −1.87 | 0.08 | −0.01 |
| Se23 | 5.10 | −3.33 −0.93 3.75 | 0.32 | 0.01 |
| Se38 | 5.93 | −1.50 5.18 −2.44 | 0.44 | 0.27 |
| Se29 | 6.26 | 5.70 −1.48 −2.13 | 0.33 | 0.00 |
| Li3 | 7.65 | −5.54 −3.63 −3.83 | 0.98 | 0.00 |
| Se37 | 7.70 | −1.39 5.25 −5.45 | 0.19 | 0.27 |

VASP's levels round the last filled one were these, in eV.

```
 spin component 1
 k-point     1 :       0.1880   -0.1470   -0.4170
  band No.  band energies     occupation
    183       0.4322      1.00000
    184       0.4498      1.00000
    185       0.5161      1.00000
    186       0.5558      1.00000
    187       0.6191      1.00000
    188       0.6503      1.00000
    189       2.3393      0.00000
    190       2.5314      0.00000
    191       2.6337      0.00000
    192       2.6843      0.00000
    193       2.7709      0.00000
    194       2.8626      0.00000
 spin component 2
 k-point     1 :       0.1880   -0.1470   -0.4170
  band No.  band energies     occupation
    179       0.2782      1.00000
    180       0.3390      1.00000
    181       0.4021      1.00000
    182       0.4655      1.00000
    183       0.6013      1.00000
    184       0.6210      1.00000
    185       1.2106      0.00000
    186       1.3313      0.00000
    187       1.4416      0.00000
    188       1.5013      0.00000
    189       2.3772      0.00000
    190       2.5805      0.00000
```

The mean potential at the atoms differs from the perfect cell's so that +0.206 eV is added to each, and the perfect cell's highest filled level, 0.836 eV, is taken away. The shares are from VASP's projections on the atoms.

| Spin | Band | Level (eV) | Filling | Atoms spanned | Largest shares |
|---|---|---|---|---|---|
| up | 188 | 0.02 | 1.00 | 16.9 | Se32 13%, Se38 10%, Se37 9% |
| up | 189 | 1.71 | 0.00 | 31 | Ge12 6%, Se21 6%, Ge17 5% |
| down | 184 | −0.01 | 1.00 | 6.1 | Se32 30%, Se31 26%, Se50 5% |
| down | 185 | 0.58 | 0.00 | 7.1 | Se45 25%, Se51 22%, Se34 14% |
| down | 186 | 0.70 | 0.00 | 6.5 | Se35 30%, Se36 23%, Se45 6% |
| down | 187 | 0.81 | 0.00 | 8.6 | Se37 21%, Se38 21%, Se34 11% |
| down | 188 | 0.87 | 0.00 | 9.5 | Se51 21%, Se34 16%, Se38 11% |

VASP's potentials at the atoms were these, in eV.

```
       1 -30.5133       2 -30.0793       3 -30.6633       4 -30.4876       5 -96.5474
       6 -97.1702       7 -97.0479       8 -97.0866       9 -39.8826      10 -40.0647
      11 -40.0636      12 -40.1151      13 -40.0633      14 -39.9259      15 -40.0546
      16 -40.0532      17 -40.0762      18 -39.9721      19 -39.9713      20 -40.0663
      21 -61.5250      22 -61.3204      23 -61.5632      24 -61.4581      25 -61.5245
      26 -61.5251      27 -60.9447      28 -60.5589      29 -60.6204      30 -60.6076
      31 -60.5330      32 -60.5017      33 -60.6519      34 -61.1417      35 -61.1594
      36 -60.9876      37 -61.2513      38 -61.1831      39 -61.4424      40 -61.4297
      41 -61.4007      42 -61.4371      43 -61.4061      44 -61.4972      45 -61.3100
      46 -60.7583      47 -60.5810      48 -60.7607      49 -60.6634      50 -60.6384
      51 -61.5348      52 -60.7513      53 -60.7383      54 -60.7182      55 -60.6091
      56 -60.7161      57 -43.8591      58 -43.8298      59 -43.8440      60-108.3749
      61-108.6070      62-108.3521      63-108.2632
```

The point-charge model gives +0.163 eV for the images. Beyond 6.09 Å the 31 far atoms' potentials differ from the model's by +0.233 V, with a scatter of 0.178 V. So E_corr = 0.163 − (+1)(0.233) = −0.070 eV.

E_defect − E_perfect = −948.0913 − (−975.3983) = 27.307 eV.

With the second sampling of k the same atoms gave this.

```
   1 F= -.94781738E+03 E0= -.94781738E+03  d E =-.128718E-12  mag=     4.0000
```

There the difference is −947.8174 − (−974.9118) = 27.094 eV. The error bar is √(0.213² + 0.178² + 0.006²), which is rounded to 0.28 eV.

Against the pure elements, with E_F = 0, E_f = 27.307 + (−0.070) + (−20.040) + (+1)(0.750) = 7.95 ± 0.28 eV. It becomes 7.95 + (−5.17) = 2.78 eV when Cl-rich and 7.95 + (−4.82) = 3.12 eV when Cl-poor.

##### Charge 0

VASP printed this energy after each step of the relaxation, in eV, and then these last iterations.

```
   1 F= -.94656505E+03 E0= -.94656260E+03  d E =-.489609E-02  mag=     0.9650
   1 F= -.94676006E+03 E0= -.94675499E+03  d E =-.946760E+03  mag=     2.1956
   1 F= -.94702005E+03 E0= -.94701835E+03  d E =-.338531E-02  mag=     3.0015
   1 F= -.94704888E+03 E0= -.94704784E+03  d E =-.208786E-02  mag=     3.0000
   1 F= -.94712386E+03 E0= -.94712367E+03  d E =-.381805E-03  mag=     3.0000
   1 F= -.94713022E+03 E0= -.94713022E+03  d E =-.110985E-05  mag=     3.0000
   1 F= -.94716877E+03 E0= -.94716877E+03  d E =-.438155E-07  mag=     3.0000
   1 F= -.94719635E+03 E0= -.94719635E+03  d E =-.165427E-21  mag=     3.0000
   1 F= -.94718937E+03 E0= -.94718937E+03  d E =-.747086E-29  mag=     3.0000
   1 F= -.94722799E+03 E0= -.94722799E+03  d E =-.683626E-23  mag=     3.0000
   1 F= -.94723345E+03 E0= -.94723345E+03  d E =-.216738E-17  mag=     3.0000
   1 F= -.94724482E+03 E0= -.94724482E+03  d E =-.295383E-16  mag=     3.0000
   1 F= -.94725707E+03 E0= -.94725707E+03  d E =-.528733E-21  mag=     3.0000
   1 F= -.94727487E+03 E0= -.94727487E+03  d E =-.201173E-23  mag=     3.0000
   1 F= -.94728408E+03 E0= -.94728408E+03  d E =-.381902E-25  mag=     3.0000
   1 F= -.94728894E+03 E0= -.94728894E+03  d E =-.207109E-17  mag=     3.0000
   1 F= -.94729718E+03 E0= -.94729718E+03  d E =-.199672E-18  mag=     3.0000
   1 F= -.94729723E+03 E0= -.94729723E+03  d E =-.198429E-22  mag=     3.0000
   1 F= -.94730135E+03 E0= -.94730135E+03  d E =-.264040E-21  mag=     3.0000

       N       E                     dE             d eps       ncg     rms          rms(c)
...
DAV:   3    -0.947297883615E+03    0.13299E+00   -0.38053E-01   960   0.155E+00    0.620E-01
DAV:   4    -0.947300853610E+03   -0.29700E-02   -0.20868E-01  1160   0.919E-01    0.532E-01
DAV:   5    -0.947301377255E+03   -0.52364E-03   -0.20786E-02  1272   0.398E-01    0.409E-01
DAV:   6    -0.947300970251E+03    0.40700E-03   -0.50145E-03  1200   0.167E-01    0.167E-01
DAV:   7    -0.947301368817E+03   -0.39857E-03   -0.28795E-03  1264   0.137E-01    0.990E-02
DAV:   8    -0.947301347895E+03    0.20921E-04   -0.90824E-04   816   0.919E-02
   1 F= -.94730135E+03 E0= -.94730135E+03  d E =-.264040E-21  mag=     3.0000

  free  energy   TOTEN  =      -947.30134790 eV
  energy  without entropy=     -947.30134790  energy(sigma->0) =     -947.30134790
```

It has 3 holes more than the nominal charges would give. It started from PET-MAD's structure, with the bonds round one or two ions bent to hold the extra charge, slightly shaken. In 19 steps F fell by 0.74 eV, E0 ended at −947.3013 eV, and the largest force ended at 0.046 eV/Å. The cell's moment is 3.00 μB. The relaxation and the second sampling of k took 104 min of wall time on 16 CPU cores.

Its atoms are Li 1 to 4, Cl 5 to 8, Ge 9 to 20, Se 21 to 56, Y 57 to 59 and La 60 to 63. These are the relaxed atoms nearest to the defect, and any others that moved far or hold much spin, with the moments that VASP found in their spheres.

| Atom | From the defect (Å) | Offset x, y, z (Å) | Moved (Å) | Moment (μB) |
|---|---|---|---|---|
| Se36 | 2.52 | −1.52 1.39 1.46 | 0.49 | 0.26 |
| Se35 | 2.58 | −1.42 1.36 −1.68 | 0.32 | 0.28 |
| Se34 | 2.81 | −0.30 −2.38 −1.46 | 0.40 | 0.24 |
| Se51 | 2.88 | −0.42 −2.26 1.73 | 0.23 | 0.29 |
| Se45 | 2.93 | 2.29 0.26 1.81 | 0.12 | 0.02 |
| Se28 | 2.98 | 2.30 0.22 −1.89 | 0.16 | 0.00 |
| Y59 | 3.55 | 0.08 0.01 3.55 | 0.29 | 0.01 |
| Y57 | 3.68 | 0.07 −0.41 −3.65 | 0.37 | 0.02 |
| Ge18 | 3.80 | −0.30 3.36 1.76 | 0.15 | 0.00 |
| Ge11 | 3.87 | −0.20 3.32 −1.98 | 0.11 | −0.01 |
| Se24 | 3.95 | −3.75 −1.25 −0.05 | 0.22 | 0.01 |
| Se39 | 3.95 | 1.24 3.75 −0.09 | 0.71 | 0.02 |
| Ge14 | 4.00 | −2.59 −2.42 −1.85 | 0.12 | −0.01 |
| Ge13 | 4.09 | −2.75 −2.38 1.87 | 0.06 | −0.01 |
| Se38 | 5.96 | −1.53 5.22 −2.45 | 0.43 | 0.27 |
| Se29 | 6.23 | 5.68 −1.45 −2.13 | 0.30 | 0.00 |
| Li3 | 7.64 | −5.56 −3.59 −3.80 | 1.02 | 0.00 |
| Se37 | 7.73 | −1.44 5.25 −5.48 | 0.17 | 0.26 |

VASP's levels round the last filled one were these, in eV.

```
 spin component 1
 k-point     1 :       0.1880   -0.1470   -0.4170
  band No.  band energies     occupation
    183       0.4757      1.00000
    184       0.5220      1.00000
    185       0.5755      1.00000
    186       0.6239      1.00000
    187       0.6537      1.00000
    188       0.7568      1.00000
    189       2.3950      0.00000
    190       2.6003      0.00000
    191       2.6636      0.00000
    192       2.7380      0.00000
    193       2.8046      0.00000
    194       2.9045      0.00000
 spin component 2
 k-point     1 :       0.1880   -0.1470   -0.4170
  band No.  band energies     occupation
    180       0.3547      1.00000
    181       0.4230      1.00000
    182       0.5231      1.00000
    183       0.6261      1.00000
    184       0.6362      1.00000
    185       0.7838      1.00000
    186       1.2755      0.00000
    187       1.4009      0.00000
    188       1.4177      0.00000
    189       2.4264      0.00000
    190       2.6292      0.00000
    191       2.6931      0.00000
```

The mean potential at the atoms differs from the perfect cell's so that +0.165 eV is added to each, and the perfect cell's highest filled level, 0.836 eV, is taken away. The shares are from VASP's projections on the atoms.

| Spin | Band | Level (eV) | Filling | Atoms spanned | Largest shares |
|---|---|---|---|---|---|
| up | 188 | 0.09 | 1.00 | 3.9 | Se45 50%, Se28 8%, Se43 4% |
| up | 189 | 1.72 | 0.00 | 26.1 | Ge12 9%, Se21 7%, Ge17 6% |
| down | 185 | 0.11 | 1.00 | 3.9 | Se45 49%, Se28 8%, Se46 4% |
| down | 186 | 0.60 | 0.00 | 8.7 | Se51 24%, Se34 19%, Se35 8% |
| down | 187 | 0.73 | 0.00 | 6.3 | Se38 28%, Se37 26%, Se34 7% |
| down | 188 | 0.75 | 0.00 | 6.7 | Se35 27%, Se36 24%, Se51 9% |

E_defect − E_perfect = −947.3013 − (−975.3983) = 28.097 eV.

With the second sampling of k the same atoms gave this.

```
   1 F= -.94702487E+03 E0= -.94702487E+03  d E =-.181086E-17  mag=     3.0000
```

There the difference is −947.0249 − (−974.9118) = 27.887 eV. The error bar is √(0.210² + 0.003²), which is rounded to 0.21 eV.

Against the pure elements, with E_F = 0, E_f = 28.097 + (−20.040) = 8.06 ± 0.21 eV. It becomes 8.06 + (−5.17) = 2.89 eV when Cl-rich and 8.06 + (−4.82) = 3.24 eV when Cl-poor.

##### Charge −1

VASP printed this energy after each step of the relaxation, in eV, and then these last iterations.

```
   1 F= -.94547439E+03 E0= -.94547439E+03  d E =-.863645E-10  mag=    -0.0104
   1 F= -.94594549E+03 E0= -.94594549E+03  d E =-.945945E+03  mag=    -0.0000
   2 F= -.94611948E+03 E0= -.94611948E+03  d E =-.946119E+03  mag=    -0.0000
   3 F= -.94618213E+03 E0= -.94618213E+03  d E =-.946182E+03  mag=     0.0000
   4 F= -.94626192E+03 E0= -.94626192E+03  d E =-.946262E+03  mag=    -0.0000
   5 F= -.94626593E+03 E0= -.94626593E+03  d E =-.946266E+03  mag=     0.0000
   6 F= -.94630507E+03 E0= -.94630507E+03  d E =-.946305E+03  mag=    -0.0000
   7 F= -.94631879E+03 E0= -.94631879E+03  d E =-.946319E+03  mag=    -0.0000
   8 F= -.94631925E+03 E0= -.94631925E+03  d E =-.946319E+03  mag=    -0.0000
   9 F= -.94631591E+03 E0= -.94631591E+03  d E =-.946316E+03  mag=    -0.0000
  10 F= -.94632757E+03 E0= -.94632757E+03  d E =-.946328E+03  mag=    -0.0000
  11 F= -.94632712E+03 E0= -.94632712E+03  d E =-.946327E+03  mag=    -0.0000
  12 F= -.94632974E+03 E0= -.94632974E+03  d E =-.946330E+03  mag=    -0.0000
  13 F= -.94633073E+03 E0= -.94633073E+03  d E =-.946331E+03  mag=    -0.0000
  14 F= -.94633235E+03 E0= -.94633235E+03  d E =-.946332E+03  mag=    -0.0000
   1 F= -.94633187E+03 E0= -.94633187E+03  d E =-.711601E-27  mag=     0.0000

       N       E                     dE             d eps       ncg     rms          rms(c)
...
DAV:   2    -0.946378168841E+03    0.77573E-01   -0.46810E-01  1056   0.194E+00    0.104E+00
DAV:   3    -0.946333548482E+03    0.44620E-01   -0.11747E-01  1016   0.936E-01    0.429E-01
DAV:   4    -0.946332178680E+03    0.13698E-02   -0.80892E-02  1152   0.635E-01    0.269E-01
DAV:   5    -0.946332199110E+03   -0.20430E-04   -0.18635E-02  1184   0.379E-01    0.239E-01
DAV:   6    -0.946331931269E+03    0.26784E-03   -0.22634E-03  1256   0.140E-01    0.116E-01
DAV:   7    -0.946331874439E+03    0.56831E-04   -0.10168E-03   920   0.959E-02
   1 F= -.94633187E+03 E0= -.94633187E+03  d E =-.711601E-27  mag=     0.0000

  free  energy   TOTEN  =      -946.33187444 eV
  energy  without entropy=     -946.33187444  energy(sigma->0) =     -946.33187444
```

It has 2 holes more than the nominal charges would give. It started from the perfect crystal's positions, with the bonds round one or two ions bent to hold the extra charge, slightly shaken. In 16 steps F fell by 0.86 eV, E0 ended at −946.3319 eV, and the largest force ended at 0.077 eV/Å. The cell's moment is 0.00 μB. The relaxation and the second sampling of k took 65 min of wall time on 16 CPU cores.

Its atoms are Li 1 to 4, Cl 5 to 8, Ge 9 to 20, Se 21 to 56, Y 57 to 59 and La 60 to 63. These are the relaxed atoms nearest to the defect, and any others that moved far or hold much spin, with the moments that VASP found in their spheres.

| Atom | From the defect (Å) | Offset x, y, z (Å) | Moved (Å) | Moment (μB) |
|---|---|---|---|---|
| Se35 | 2.56 | −1.47 1.34 −1.62 | 0.36 | −0.27 |
| Se36 | 2.57 | −1.53 1.41 1.51 | 0.41 | −0.25 |
| Se51 | 2.82 | −0.39 −2.24 1.68 | 0.24 | 0.26 |
| Se34 | 2.84 | −0.31 −2.37 −1.53 | 0.34 | 0.26 |
| Se28 | 2.95 | 2.26 0.23 −1.88 | 0.15 | 0.00 |
| Se45 | 2.99 | 2.33 0.30 1.85 | 0.13 | 0.00 |
| Y59 | 3.55 | 0.11 0.01 3.55 | 0.27 | −0.01 |
| Y57 | 3.66 | 0.02 −0.30 −3.65 | 0.27 | 0.00 |
| Ge18 | 3.81 | −0.25 3.36 1.79 | 0.11 | 0.00 |
| Ge11 | 3.83 | −0.26 3.33 −1.87 | 0.06 | 0.01 |
| Se39 | 3.85 | 1.31 3.63 −0.04 | 0.61 | −0.01 |
| Se24 | 3.94 | −3.73 −1.26 −0.08 | 0.21 | 0.01 |
| Ge14 | 4.05 | −2.62 −2.45 −1.89 | 0.08 | −0.01 |
| Ge13 | 4.05 | −2.71 −2.38 1.84 | 0.04 | 0.00 |

VASP's levels round the last filled one were these, in eV.

```
 spin component 1
 k-point     1 :       0.1880   -0.1470   -0.4170
  band No.  band energies     occupation
    182       0.4982      1.00000
    183       0.5479      1.00000
    184       0.6061      1.00000
    185       0.6790      1.00000
    186       0.7477      1.00000
    187       0.7897      1.00000
    188       1.3911      0.00000
    189       2.4611      0.00000
    190       2.6148      0.00000
    191       2.7306      0.00000
    192       2.7790      0.00000
    193       2.8443      0.00000
 spin component 2
 k-point     1 :       0.1880   -0.1470   -0.4170
  band No.  band energies     occupation
    182       0.5223      1.00000
    183       0.5597      1.00000
    184       0.6119      1.00000
    185       0.6731      1.00000
    186       0.7577      1.00000
    187       0.7922      1.00000
    188       1.2840      0.00000
    189       2.4585      0.00000
    190       2.6085      0.00000
    191       2.7339      0.00000
    192       2.7766      0.00000
    193       2.8456      0.00000
```

The mean potential at the atoms differs from the perfect cell's so that +0.117 eV is added to each, and the perfect cell's highest filled level, 0.836 eV, is taken away. The shares are from VASP's projections on the atoms.

| Spin | Band | Level (eV) | Filling | Atoms spanned | Largest shares |
|---|---|---|---|---|---|
| up | 187 | 0.07 | 1.00 | 6.6 | Se45 35%, Se38 12%, Se37 9% |
| up | 188 | 0.67 | 0.00 | 3.7 | Se35 37%, Se36 36%, Y59 3% |
| down | 187 | 0.07 | 1.00 | 7 | Se45 33%, Se38 12%, Se37 9% |
| down | 188 | 0.56 | 0.00 | 3.8 | Se34 37%, Se51 36%, Y57 3% |

VASP's potentials at the atoms were these, in eV.

```
       1 -30.6447       2 -30.2232       3 -30.5134       4 -30.6694       5 -96.7144
       6 -97.2993       7 -97.1784       8 -97.1960       9 -39.8248      10 -40.0605
      11 -39.9035      12 -40.0148      13 -39.9716      14 -39.9071      15 -40.0280
      16 -39.7701      17 -40.0557      18 -39.9393      19 -40.0352      20 -40.0835
      21 -61.4604      22 -61.2174      23 -61.4372      24 -61.3536      25 -61.5209
      26 -61.4107      27 -60.9497      28 -60.5224      29 -60.4758      30 -60.4094
      31 -60.5844      32 -60.4866      33 -60.6814      34 -60.9948      35 -61.0161
      36 -60.9856      37 -60.4834      38 -60.3595      39 -61.2803      40 -61.3166
      41 -61.4198      42 -61.4669      43 -61.2644      44 -61.4574      45 -60.2117
      46 -60.7219      47 -60.5697      48 -60.6478      49 -60.5287      50 -60.6341
      51 -61.0197      52 -60.7800      53 -60.7292      54 -60.6982      55 -60.5306
      56 -60.6428      57 -43.8286      58 -43.8081      59 -43.7185      60-108.1778
      61-108.6251      62-108.3304      63-108.0891
```

The point-charge model gives +0.163 eV for the images. Beyond 6.09 Å the 33 far atoms' potentials differ from the model's by +0.076 V, with a scatter of 0.054 V. So E_corr = 0.163 − (−1)(0.076) = +0.239 eV.

E_defect − E_perfect = −946.3319 − (−975.3983) = 29.066 eV.

With the second sampling of k the same atoms gave this.

```
   1 F= -.94600359E+03 E0= -.94600359E+03  d E =-.155041E-12  mag=     0.0000
```

There the difference is −946.0036 − (−974.9118) = 28.908 eV. The error bar is √(0.158² + 0.054² + 0.002²), which is rounded to 0.17 eV.

Against the pure elements, with E_F = 0, E_f = 29.066 + (0.239) + (−20.040) + (−1)(0.750) = 8.52 ± 0.17 eV. It becomes 8.52 + (−5.17) = 3.34 eV when Cl-rich and 8.52 + (−4.82) = 3.69 eV when Cl-poor.

##### Charge −2

VASP printed this energy after each step of the relaxation, in eV, and then these last iterations.

```
   1 F= -.94448913E+03 E0= -.94448913E+03  d E =-.147222E-07  mag=     1.0003
   1 F= -.94498766E+03 E0= -.94498766E+03  d E =-.944988E+03  mag=     1.0000
   2 F= -.94511438E+03 E0= -.94511438E+03  d E =-.945114E+03  mag=     1.0000
   3 F= -.94517534E+03 E0= -.94517534E+03  d E =-.945175E+03  mag=     1.0000
   4 F= -.94521757E+03 E0= -.94521757E+03  d E =-.945218E+03  mag=     1.0000
   5 F= -.94523590E+03 E0= -.94523590E+03  d E =-.945236E+03  mag=     1.0000
   6 F= -.94525420E+03 E0= -.94525420E+03  d E =-.945254E+03  mag=     1.0000
   7 F= -.94525554E+03 E0= -.94525554E+03  d E =-.945256E+03  mag=     1.0000
   8 F= -.94526458E+03 E0= -.94526458E+03  d E =-.945265E+03  mag=     1.0000
   9 F= -.94526389E+03 E0= -.94526389E+03  d E =-.945264E+03  mag=     1.0000
  10 F= -.94526723E+03 E0= -.94526723E+03  d E =-.945267E+03  mag=     1.0000
  11 F= -.94526717E+03 E0= -.94526717E+03  d E =-.945267E+03  mag=     1.0000
  12 F= -.94526876E+03 E0= -.94526876E+03  d E =-.945269E+03  mag=     1.0000
   1 F= -.94526827E+03 E0= -.94526827E+03  d E =-.179801E-13  mag=     1.0000

       N       E                     dE             d eps       ncg     rms          rms(c)
...
DAV:   4    -0.945267735243E+03    0.12503E-02   -0.53947E-02  1128   0.481E-01    0.309E-01
DAV:   5    -0.945268344197E+03   -0.60895E-03   -0.83202E-03  1152   0.231E-01    0.239E-01
DAV:   6    -0.945268600302E+03   -0.25610E-03   -0.58844E-03  1288   0.176E-01    0.133E-01
DAV:   7    -0.945268100995E+03    0.49931E-03   -0.38134E-03   904   0.164E-01    0.497E-02
DAV:   8    -0.945268229271E+03   -0.12828E-03   -0.97949E-04   720   0.974E-02    0.583E-02
DAV:   9    -0.945268265270E+03   -0.35999E-04   -0.33690E-04   536   0.816E-02
   1 F= -.94526827E+03 E0= -.94526827E+03  d E =-.179801E-13  mag=     1.0000

  free  energy   TOTEN  =      -945.26826527 eV
  energy  without entropy=     -945.26826527  energy(sigma->0) =     -945.26826527
```

It has 1 hole more than the nominal charges would give. It started from the perfect crystal's positions, with the bonds round one or two ions bent to hold the extra charge, slightly shaken. In 14 steps F fell by 0.78 eV, E0 ended at −945.2683 eV, and the largest force ended at 0.045 eV/Å. The cell's moment is 1.00 μB. The relaxation and the second sampling of k took 56 min of wall time on 16 CPU cores.

Its atoms are Li 1 to 4, Cl 5 to 8, Ge 9 to 20, Se 21 to 56, Y 57 to 59 and La 60 to 63. These are the relaxed atoms nearest to the defect, and any others that moved far or hold much spin, with the moments that VASP found in their spheres.

| Atom | From the defect (Å) | Offset x, y, z (Å) | Moved (Å) | Moment (μB) |
|---|---|---|---|---|
| Se35 | 2.72 | −1.54 1.36 −1.79 | 0.17 | 0.12 |
| Se36 | 2.78 | −1.60 1.42 1.77 | 0.14 | 0.10 |
| Se51 | 2.84 | −0.38 −2.17 1.78 | 0.12 | 0.15 |
| Se34 | 2.88 | −0.31 −2.28 −1.72 | 0.13 | 0.17 |
| Se28 | 2.95 | 2.24 0.22 −1.91 | 0.10 | 0.00 |
| Se45 | 3.01 | 2.33 0.29 1.87 | 0.12 | 0.00 |
| Y59 | 3.60 | 0.09 0.02 3.59 | 0.23 | −0.01 |
| Y57 | 3.69 | −0.06 −0.20 −3.68 | 0.18 | −0.01 |
| Se39 | 3.79 | 1.25 3.58 −0.02 | 0.57 | 0.00 |
| Ge11 | 3.80 | −0.30 3.29 −1.87 | 0.08 | 0.00 |
| Ge18 | 3.80 | −0.30 3.32 1.83 | 0.08 | 0.00 |
| Se24 | 3.93 | −3.72 −1.29 −0.08 | 0.21 | 0.01 |
| Ge13 | 4.03 | −2.68 −2.37 1.86 | 0.02 | 0.00 |
| Ge14 | 4.04 | −2.59 −2.42 −1.94 | 0.04 | 0.00 |

VASP's levels round the last filled one were these, in eV.

```
 spin component 1
 k-point     1 :       0.1880   -0.1470   -0.4170
  band No.  band energies     occupation
    183       0.5706      1.00000
    184       0.6115      1.00000
    185       0.6755      1.00000
    186       0.7396      1.00000
    187       0.7801      1.00000
    188       0.8095      1.00000
    189       2.4960      0.00000
    190       2.6564      0.00000
    191       2.7591      0.00000
    192       2.7993      0.00000
    193       2.8641      0.00000
    194       2.9334      0.00000
 spin component 2
 k-point     1 :       0.1880   -0.1470   -0.4170
  band No.  band energies     occupation
    182       0.5845      1.00000
    183       0.6610      1.00000
    184       0.6868      1.00000
    185       0.7564      1.00000
    186       0.8061      1.00000
    187       0.9389      1.00000
    188       1.1476      0.00000
    189       2.5004      0.00000
    190       2.6627      0.00000
    191       2.7628      0.00000
    192       2.8040      0.00000
    193       2.8778      0.00000
```

The mean potential at the atoms differs from the perfect cell's so that +0.070 eV is added to each, and the perfect cell's highest filled level, 0.836 eV, is taken away. The shares are from VASP's projections on the atoms.

| Spin | Band | Level (eV) | Filling | Atoms spanned | Largest shares |
|---|---|---|---|---|---|
| up | 188 | 0.04 | 1.00 | 9.2 | Se45 26%, Se38 15%, Se37 9% |
| up | 189 | 1.73 | 0.00 | 29.4 | Ge15 8%, Se25 6%, Ge12 6% |
| down | 187 | 0.17 | 1.00 | 9.7 | Se36 19%, Se35 17%, Se45 11% |
| down | 188 | 0.38 | 0.00 | 6.5 | Se34 24%, Se51 21%, Se35 17% |

VASP's potentials at the atoms were these, in eV.

```
       1 -30.7185       2 -30.3192       3 -30.4596       4 -30.7582       5 -96.7937
       6 -97.3917       7 -97.2571       8 -97.2875       9 -39.8309      10 -40.0871
      11 -39.7965      12 -40.0296      13 -39.8751      14 -39.8163      15 -40.0553
      16 -39.7777      17 -40.0559      18 -39.8256      19 -40.0262      20 -40.0871
      21 -61.4722      22 -61.1789      23 -61.3658      24 -61.2351      25 -61.5530
      26 -61.3801      27 -60.9776      28 -60.5149      29 -60.4615      30 -60.4125
      31 -60.6030      32 -60.4340      33 -60.6587      34 -60.6155      35 -60.4691
      36 -60.4319      37 -60.4967      38 -60.3017      39 -61.1666      40 -61.3261
      41 -61.3340      42 -61.4864      43 -61.2453      44 -61.3699      45 -60.1880
      46 -60.7346      47 -60.6053      48 -60.6734      49 -60.4662      50 -60.6525
      51 -60.6215      52 -60.7566      53 -60.6813      54 -60.6674      55 -60.4687
      56 -60.6558      57 -43.5407      58 -43.7072      59 -43.5056      60-108.1473
      61-108.6553      62-108.3668      63-108.0853
```

The point-charge model gives +0.651 eV for the images. Beyond 6.09 Å the 33 far atoms' potentials differ from the model's by +0.034 V, with a scatter of 0.058 V. So E_corr = 0.651 − (−2)(0.034) = +0.719 eV.

E_defect − E_perfect = −945.2683 − (−975.3983) = 30.130 eV.

With the second sampling of k the same atoms gave this.

```
   1 F= -.94486080E+03 E0= -.94486080E+03  d E =-.472938E-06  mag=     1.0000
```

There the difference is −944.8608 − (−974.9118) = 30.051 eV. The error bar is √(0.079² + 0.117² + 0.001²), which is rounded to 0.14 eV.

Against the pure elements, with E_F = 0, E_f = 30.130 + (0.719) + (−20.040) + (−2)(0.750) = 9.31 ± 0.14 eV. It becomes 9.31 + (−5.17) = 4.14 eV when Cl-rich and 9.31 + (−4.82) = 4.49 eV when Cl-poor.

##### Charge −3

VASP printed this energy after each step of the relaxation, in eV, and then these last iterations.

```
   1 F= -.94318823E+03 E0= -.94318823E+03  d E =-.388858E-19
   1 F= -.94388858E+03 E0= -.94388858E+03  d E =-.943889E+03
   2 F= -.94395111E+03 E0= -.94395111E+03  d E =-.943951E+03
   3 F= -.94407192E+03 E0= -.94407192E+03  d E =-.944072E+03
   4 F= -.94404192E+03 E0= -.94404192E+03  d E =-.944042E+03
   5 F= -.94412018E+03 E0= -.94412018E+03  d E =-.944120E+03
   6 F= -.94412651E+03 E0= -.94412651E+03  d E =-.944127E+03
   7 F= -.94414281E+03 E0= -.94414281E+03  d E =-.944143E+03
   8 F= -.94414475E+03 E0= -.94414475E+03  d E =-.944145E+03
   9 F= -.94414919E+03 E0= -.94414919E+03  d E =-.944149E+03
  10 F= -.94414903E+03 E0= -.94414903E+03  d E =-.944149E+03
  11 F= -.94415493E+03 E0= -.94415493E+03  d E =-.944155E+03
  12 F= -.94415495E+03 E0= -.94415495E+03  d E =-.944155E+03
  13 F= -.94415779E+03 E0= -.94415779E+03  d E =-.944158E+03
  14 F= -.94415826E+03 E0= -.94415826E+03  d E =-.944158E+03
  15 F= -.94415966E+03 E0= -.94415966E+03  d E =-.944160E+03
   1 F= -.94415941E+03 E0= -.94415941E+03  d E =-.544757E-45
   1 F= -.94414742E+03 E0= -.94414742E+03  d E =-.968182E-53
   1 F= -.94416056E+03 E0= -.94416056E+03  d E =-.229847E-49

       N       E                     dE             d eps       ncg     rms          rms(c)
...
DAV:  12    -0.944160014933E+03    0.29592E-02   -0.22033E-02   512   0.295E-01    0.650E-01
DAV:  13    -0.944159868600E+03    0.14633E-03   -0.71230E-03   656   0.195E-01    0.344E-01
DAV:  14    -0.944160061081E+03   -0.19248E-03   -0.11648E-03   416   0.952E-02    0.308E-01
DAV:  15    -0.944161899574E+03   -0.18385E-02   -0.10424E-02   616   0.262E-01    0.434E-01
DAV:  16    -0.944160602612E+03    0.12970E-02   -0.90402E-03   568   0.258E-01    0.394E-01
DAV:  17    -0.944160555473E+03    0.47139E-04   -0.79098E-04   416   0.811E-02
   1 F= -.94416056E+03 E0= -.94416056E+03  d E =-.229847E-49

  free  energy   TOTEN  =      -944.16055547 eV
  energy  without entropy=     -944.16055547  energy(sigma->0) =     -944.16055547
```

At this charge every ion could keep its nominal one. It started from the perfect crystal's positions, slightly shaken. In 19 steps F fell by 0.97 eV, E0 ended at −944.1606 eV, and the largest force ended at 0.067 eV/Å. Its electrons are even in number, and this run had no unpaired spins. The relaxation and the second sampling of k took 29 min of wall time on 16 CPU cores.

Its atoms are Li 1 to 4, Cl 5 to 8, Ge 9 to 20, Se 21 to 56, Y 57 to 59 and La 60 to 63. These are the relaxed atoms nearest to the defect, and any others that moved far.

| Atom | From the defect (Å) | Offset x, y, z (Å) | Moved (Å) |
|---|---|---|---|
| Se35 | 2.80 | −1.59 1.37 −1.86 | 0.11 |
| Se36 | 2.88 | −1.65 1.44 1.87 | 0.05 |
| Se28 | 2.91 | 2.20 0.28 −1.89 | 0.15 |
| Se51 | 3.03 | −0.36 −2.30 1.94 | 0.13 |
| Se45 | 3.07 | 2.35 0.34 1.95 | 0.18 |
| Se34 | 3.12 | −0.29 −2.46 −1.89 | 0.20 |
| Y59 | 3.60 | 0.05 −0.02 3.60 | 0.20 |
| Y57 | 3.65 | −0.10 −0.26 −3.64 | 0.24 |
| Se39 | 3.79 | 1.19 3.60 −0.02 | 0.60 |
| Ge11 | 3.80 | −0.36 3.28 −1.88 | 0.14 |
| Ge18 | 3.81 | −0.35 3.31 1.86 | 0.11 |
| Se24 | 3.89 | −3.67 −1.31 −0.07 | 0.20 |
| Ge13 | 4.03 | −2.63 −2.40 1.88 | 0.07 |
| Ge14 | 4.05 | −2.56 −2.46 −1.94 | 0.08 |
| Cl5 | 6.82 | 0.28 −5.38 −4.19 | 0.31 |

VASP's levels round the last filled one were these, in eV.

```
 k-point     1 :       0.1880   -0.1470   -0.4170
  band No.  band energies     occupation
    183       0.6510      2.00000
    184       0.7378      2.00000
    185       0.7671      2.00000
    186       0.8335      2.00000
    187       0.9349      2.00000
    188       1.0798      2.00000
    189       2.4970      0.00000
    190       2.6835      0.00000
    191       2.7512      0.00000
    192       2.8048      0.00000
    193       2.8883      0.00000
    194       2.9247      0.00000
```

The mean potential at the atoms differs from the perfect cell's so that +0.034 eV is added to each, and the perfect cell's highest filled level, 0.836 eV, is taken away. The shares are from VASP's projections on the atoms.

| Band | Level (eV) | Filling | Atoms spanned | Largest shares |
|---|---|---|---|---|
| 187 | 0.13 | 1.00 | 10.7 | Se35 16%, Se36 15%, Se51 13% |
| 188 | 0.28 | 1.00 | 6.8 | Se34 20%, Se51 20%, Se35 19% |
| 189 | 1.69 | 0.00 | 25.9 | Ge15 9%, Se25 8%, Se40 6% |

VASP's potentials at the atoms were these, in eV.

```
       1 -30.7185       2 -30.5003       3 -30.3893       4 -30.8699       5 -96.8219
       6 -97.4190       7 -97.3967       8 -97.2968       9 -39.8420      10 -40.1376
      11 -39.6955      12 -40.0503      13 -39.7497      14 -39.6607      15 -40.1008
      16 -39.7947      17 -40.0764      18 -39.7458      19 -40.0201      20 -40.0967
      21 -61.4860      22 -61.1849      23 -61.3256      24 -61.0925      25 -61.5964
      26 -61.3360      27 -61.0136      28 -60.5217      29 -60.4523      30 -60.4253
      31 -60.6227      32 -60.3665      33 -60.6228      34 -60.0328      35 -60.0684
      36 -60.0896      37 -60.5160      38 -60.2331      39 -61.0692      40 -61.3525
      41 -61.2657      42 -61.4892      43 -61.2538      44 -61.3377      45 -60.1819
      46 -60.7648      47 -60.6603      48 -60.7117      49 -60.4189      50 -60.6879
      51 -60.0992      52 -60.7275      53 -60.6777      54 -60.6594      55 -60.4167
      56 -60.6903      57 -43.4271      58 -43.6227      59 -43.4767      60-108.1176
      61-108.6642      62-108.4272      63-108.1009
```

The point-charge model gives +1.465 eV for the images. Beyond 6.09 Å the 33 far atoms' potentials differ from the model's by −0.010 V, with a scatter of 0.085 V. So E_corr = 1.465 − (−3)(−0.010) = +1.436 eV.

E_defect − E_perfect = −944.1606 − (−975.3983) = 31.238 eV.

With the second sampling of k the same atoms gave this.

```
   1 F= -.94369993E+03 E0= -.94369993E+03  d E =-.381228E-24
```

There the difference is −943.6999 − (−974.9118) = 31.212 eV. The error bar is √(0.026² + 0.256² + 0.006²), which is rounded to 0.26 eV.

Against the pure elements, with E_F = 0, E_f = 31.238 + (1.436) + (−20.040) + (−3)(0.750) = 10.38 ± 0.26 eV. It becomes 10.38 + (−5.17) = 5.21 eV when Cl-rich and 10.38 + (−4.82) = 5.56 eV when Cl-poor.

##### Its transition levels

Its lowest states cross where E_F = (8.06 − (7.95))/1 = 0.11 eV, from +1 to 0, E_F = (8.52 − (8.06))/1 = 0.46 eV, from 0 to −1, E_F = (9.31 − (8.52))/1 = 0.79 eV, from −1 to −2 and E_F = (10.38 − (9.31))/1 = 1.08 eV, from −2 to −3.

#### The Y interstitial, from void 7

##### Charge +3

VASP printed this energy after each step of the relaxation, in eV, and then these last iterations.

```
   1 F= -.10015768E+04 E0= -.10015768E+04  d E =-.321377E-24
   1 F= -.10020421E+04 E0= -.10020421E+04  d E =-.100204E+04
   2 F= -.10021857E+04 E0= -.10021857E+04  d E =-.100219E+04
   3 F= -.10022656E+04 E0= -.10022656E+04  d E =-.100227E+04
   4 F= -.10022663E+04 E0= -.10022663E+04  d E =-.100227E+04
   5 F= -.10023049E+04 E0= -.10023049E+04  d E =-.100230E+04
   6 F= -.10023115E+04 E0= -.10023115E+04  d E =-.100231E+04
   7 F= -.10023308E+04 E0= -.10023308E+04  d E =-.100233E+04
   8 F= -.10023339E+04 E0= -.10023339E+04  d E =-.100233E+04
   9 F= -.10023412E+04 E0= -.10023412E+04  d E =-.100234E+04
  10 F= -.10023434E+04 E0= -.10023434E+04  d E =-.100234E+04
  11 F= -.10023467E+04 E0= -.10023467E+04  d E =-.100235E+04
  12 F= -.10023489E+04 E0= -.10023489E+04  d E =-.100235E+04
  13 F= -.10023500E+04 E0= -.10023500E+04  d E =-.100235E+04
  14 F= -.10023503E+04 E0= -.10023503E+04  d E =-.100235E+04
  15 F= -.10023513E+04 E0= -.10023513E+04  d E =-.100235E+04
  16 F= -.10023514E+04 E0= -.10023514E+04  d E =-.100235E+04
   1 F= -.10023516E+04 E0= -.10023516E+04  d E =-.299829E-11

       N       E                     dE             d eps       ncg     rms          rms(c)
...
DAV:   3    -0.100235053891E+04    0.29027E-01   -0.76116E-02   512   0.735E-01    0.376E-01
DAV:   4    -0.100235164984E+04   -0.11109E-02   -0.68263E-02   568   0.515E-01    0.299E-01
DAV:   5    -0.100235176272E+04   -0.11288E-03   -0.92320E-03   600   0.230E-01    0.318E-01
DAV:   6    -0.100235159337E+04    0.16935E-03   -0.13269E-03   496   0.874E-02    0.140E-01
DAV:   7    -0.100235168867E+04   -0.95302E-04   -0.20106E-03   496   0.121E-01    0.774E-02
DAV:   8    -0.100235164921E+04    0.39467E-04   -0.62509E-04   368   0.971E-02
   1 F= -.10023516E+04 E0= -.10023516E+04  d E =-.299829E-11

  free  energy   TOTEN  =     -1002.35164921 eV
  energy  without entropy=    -1002.35164921  energy(sigma->0) =    -1002.35164921
```

At this charge every ion could keep its nominal one. It started from PET-MAD's structure, slightly shaken. In 18 steps F fell by 0.77 eV, E0 ended at −1002.3516 eV, and the largest force ended at 0.022 eV/Å. Its electrons are even in number, and this run had no unpaired spins. The relaxation and the second sampling of k took 38 min of wall time on 16 CPU cores.

Its atoms are Li 1 to 4, Cl 5 to 8, Ge 9 to 20, Se 21 to 56, Y 57 to 61 and La 62 to 65. These are the relaxed atoms nearest to the defect, and any others that moved far.

| Atom | From the defect (Å) | Offset x, y, z (Å) | Moved (Å) |
|---|---|---|---|
| Y61 (the defect's) | 0.00 | 0.00 0.00 0.00 |  |
| Se23 | 2.70 | 0.96 −1.66 −1.90 | 0.24 |
| Se42 | 2.70 | 0.96 −1.61 1.95 | 0.18 |
| Se47 | 2.79 | −2.15 −1.78 0.04 | 0.06 |
| Se53 | 2.89 | 2.69 1.06 0.01 | 0.07 |
| Ge20 | 3.45 | 1.82 −2.93 0.05 | 0.24 |
| Se48 | 4.73 | −2.12 −1.60 3.91 | 0.09 |
| Se30 | 4.74 | −2.07 −1.82 −3.85 | 0.06 |
| Se36 | 4.78 | 2.71 1.00 −3.81 | 0.08 |
| La65 | 4.79 | −1.51 −4.11 −1.94 | 0.09 |
| La64 | 4.81 | −1.49 −4.02 2.18 | 0.04 |
| Y59 | 4.82 | 4.37 −0.38 1.98 | 0.04 |
| Y60 | 4.82 | 4.39 −0.41 −1.94 | 0.08 |
| Se54 | 4.83 | 2.72 1.02 3.86 | 0.08 |
| Ge13 | 5.37 | 1.81 −2.94 −4.11 | 0.39 |
| Ge19 | 5.43 | 1.88 −2.93 4.16 | 0.33 |

VASP's levels round the last filled one were these, in eV.

```
 k-point     1 :       0.1880   -0.1470   -0.4170
  band No.  band energies     occupation
    191       0.6208      2.00000
    192       0.6788      2.00000
    193       0.8303      2.00000
    194       0.8583      2.00000
    195       0.9765      2.00000
    196       1.0815      2.00000
    197       2.4789      0.00000
    198       2.5456      0.00000
    199       2.6024      0.00000
    200       2.7278      0.00000
    201       2.7541      0.00000
    202       3.0399      0.00000
```

The mean potential at the atoms differs from the perfect cell's so that −0.156 eV is added to each, and the perfect cell's highest filled level, 0.836 eV, is taken away. The shares are from VASP's projections on the atoms.

| Band | Level (eV) | Filling | Atoms spanned | Largest shares |
|---|---|---|---|---|
| 196 | 0.09 | 1.00 | 5 | Se38 35%, Se37 26%, Se55 4% |
| 197 | 1.49 | 0.00 | 10.2 | Y61 22%, Ge13 17%, Ge19 8% |
| 198 | 1.55 | 0.00 | 13.9 | Y61 20%, Ge15 10%, Ge20 7% |

VASP's potentials at the atoms were these, in eV.

```
       1 -29.9316       2 -29.5546       3 -29.9880       4 -30.0598       5 -95.9818
       6 -96.7178       7 -96.6249       8 -96.6365       9 -39.5585      10 -39.6421
      11 -39.4837      12 -39.6076      13 -40.0561      14 -39.5940      15 -40.0001
      16 -39.6579      17 -39.9513      18 -39.6498      19 -39.9613      20 -40.0559
      21 -61.2310      22 -60.8195      23 -61.5057      24 -61.2391      25 -61.2956
      26 -61.0224      27 -60.5914      28 -60.5159      29 -60.1293      30 -60.2192
      31 -60.4763      32 -60.1153      33 -60.5780      34 -60.2178      35 -60.1763
      36 -60.3606      37 -60.1084      38 -59.9593      39 -61.0257      40 -61.1997
      41 -61.1853      42 -61.4661      43 -61.0642      44 -61.2349      45 -60.4022
      46 -60.6585      47 -60.8937      48 -60.2630      49 -60.5641      50 -60.5542
      51 -60.6617      52 -60.6690      53 -60.9776      54 -60.3411      55 -60.2603
      56 -60.4964      57 -43.2346      58 -43.1683      59 -43.5534      60 -43.5175
      61 -45.2680      62-107.9157      63-108.1954      64-108.2103      65-108.0896
```

The point-charge model gives +1.465 eV for the images. Beyond 6.09 Å the 39 far atoms' potentials differ from the model's by −0.069 V, with a scatter of 0.117 V. So E_corr = 1.465 − (+3)(−0.069) = +1.673 eV.

E_defect − E_perfect = −1002.3516 − (−975.3983) = −26.953 eV.

With the second sampling of k the same atoms gave this.

```
   1 F= -.10018943E+04 E0= -.10018943E+04  d E =-.189682E-15
```

There the difference is −1001.8943 − (−974.9118) = −26.982 eV. The error bar is √(0.029² + 0.351² + 0.002²), which is rounded to 0.35 eV.

Against the pure elements, with E_F = 0, E_f = −26.953 + (1.673) − (−20.040) + (+3)(0.750) = −2.99 ± 0.35 eV. It becomes −2.99 − (−5.17) = 2.18 eV when Cl-rich and −2.99 − (−4.82) = 1.83 eV when Cl-poor.

##### Charge +2

VASP printed this energy after each step of the relaxation, in eV, and then these last iterations.

```
   1 F= -.99924449E+03 E0= -.99924449E+03  d E =-.853297E-16  mag=     1.0000
   1 F= -.99958230E+03 E0= -.99958230E+03  d E =-.999582E+03  mag=     1.0000
   2 F= -.99985581E+03 E0= -.99985581E+03  d E =-.999856E+03  mag=     1.0008
   3 F= -.99991143E+03 E0= -.99991143E+03  d E =-.999911E+03  mag=     1.0000
   4 F= -.99997520E+03 E0= -.99997520E+03  d E =-.999975E+03  mag=     0.9999
   5 F= -.99999793E+03 E0= -.99999793E+03  d E =-.999998E+03  mag=     1.0000
   6 F= -.10000284E+04 E0= -.10000284E+04  d E =-.100003E+04  mag=     1.0001
   7 F= -.10000338E+04 E0= -.10000338E+04  d E =-.100003E+04  mag=     1.0000
   8 F= -.10000430E+04 E0= -.10000430E+04  d E =-.100004E+04  mag=     1.0002
   9 F= -.10000432E+04 E0= -.10000432E+04  d E =-.100004E+04  mag=     1.0000
  10 F= -.10000478E+04 E0= -.10000478E+04  d E =-.100005E+04  mag=     0.9999
  11 F= -.10000479E+04 E0= -.10000479E+04  d E =-.100005E+04  mag=     1.0000
  12 F= -.10000506E+04 E0= -.10000506E+04  d E =-.100005E+04  mag=     1.0001
  13 F= -.10000513E+04 E0= -.10000513E+04  d E =-.100005E+04  mag=     1.0000
  14 F= -.10000537E+04 E0= -.10000537E+04  d E =-.100005E+04  mag=     1.0000
  15 F= -.10000558E+04 E0= -.10000558E+04  d E =-.100006E+04  mag=     1.0000
  16 F= -.10000579E+04 E0= -.10000579E+04  d E =-.100006E+04  mag=     1.0000
  17 F= -.10000605E+04 E0= -.10000605E+04  d E =-.100006E+04  mag=     1.0000
  18 F= -.10000631E+04 E0= -.10000631E+04  d E =-.100006E+04  mag=     1.0000
  19 F= -.10000652E+04 E0= -.10000652E+04  d E =-.100007E+04  mag=     1.0000
   1 F= -.10000661E+04 E0= -.10000661E+04  d E =-.146143E-34  mag=     1.0000

       N       E                     dE             d eps       ncg     rms          rms(c)
...
DAV:  13    -0.100006495906E+04   -0.10294E-02   -0.44306E-03  1096   0.150E-01    0.539E-02
DAV:  14    -0.100006488248E+04    0.76579E-04   -0.34445E-03   832   0.135E-01    0.471E-02
DAV:  15    -0.100006534367E+04   -0.46119E-03   -0.34057E-04   624   0.587E-02    0.361E-02
DAV:  16    -0.100006580081E+04   -0.45714E-03   -0.53992E-04   824   0.606E-02    0.249E-02
DAV:  17    -0.100006597574E+04   -0.17493E-03   -0.10901E-04   544   0.377E-02    0.225E-02
DAV:  18    -0.100006605617E+04   -0.80428E-04   -0.52963E-05   528   0.431E-02
   1 F= -.10000661E+04 E0= -.10000661E+04  d E =-.146143E-34  mag=     1.0000

  free  energy   TOTEN  =     -1000.06605617 eV
  energy  without entropy=    -1000.06605617  energy(sigma->0) =    -1000.06605617
```

It has 1 electron more than the nominal charges would give. It started from PET-MAD's structure, with the bonds round one or two ions bent to hold the extra charge, slightly shaken. In 21 steps F fell by 0.82 eV, E0 ended at −1000.0661 eV, and the largest force ended at 0.030 eV/Å. The cell's moment is 1.00 μB. The relaxation and the second sampling of k took 54 min of wall time on 16 CPU cores.

Its atoms are Li 1 to 4, Cl 5 to 8, Ge 9 to 20, Se 21 to 56, Y 57 to 61 and La 62 to 65. These are the relaxed atoms nearest to the defect, and any others that moved far or hold much spin, with the moments that VASP found in their spheres.

| Atom | From the defect (Å) | Offset x, y, z (Å) | Moved (Å) | Moment (μB) |
|---|---|---|---|---|
| Y61 (the defect's) | 0.00 | 0.00 0.00 0.00 |  | 0.16 |
| Se23 | 2.69 | 1.09 −1.46 −1.97 | 0.36 | 0.02 |
| Se42 | 2.69 | 0.93 −1.75 1.82 | 0.20 | 0.01 |
| Se47 | 2.83 | −2.09 −1.88 −0.33 | 0.12 | 0.00 |
| Se53 | 2.92 | 2.74 0.98 −0.26 | 0.06 | 0.00 |
| Ge20 | 3.44 | 1.81 −2.91 −0.19 | 0.14 | 0.00 |
| Se48 | 4.48 | −2.09 −1.67 3.60 | 0.12 | 0.00 |
| Se54 | 4.62 | 2.78 0.94 3.57 | 0.05 | 0.00 |
| La64 | 4.73 | −1.43 −4.10 1.87 | 0.03 | 0.00 |
| Y59 | 4.78 | 4.45 −0.46 1.69 | 0.06 | 0.00 |
| Se52 | 4.91 | 4.12 −2.66 −0.20 | 0.11 | 0.00 |
| Y60 | 4.94 | 4.37 −0.56 −2.23 | 0.12 | 0.01 |
| Ge15 | 4.98 | −4.45 −2.22 −0.27 | 0.12 | 0.00 |
| Se50 | 4.99 | 0.71 −4.93 −0.23 | 0.04 | 0.00 |
| Ge19 | 5.28 | 1.95 −3.05 3.84 | 0.34 | 0.01 |
| Ge13 | 5.44 | 1.67 −2.90 −4.29 | 0.20 | 0.20 |
| Li1 | 5.56 | −1.10 3.36 4.29 | 0.30 | 0.00 |

VASP's levels round the last filled one were these, in eV.

```
 spin component 1
 k-point     1 :       0.1880   -0.1470   -0.4170
  band No.  band energies     occupation
    192       0.6967      1.00000
    193       0.8138      1.00000
    194       0.8823      1.00000
    195       0.9503      1.00000
    196       1.0764      1.00000
    197       2.0639      1.00000
    198       2.5796      0.00000
    199       2.6908      0.00000
    200       2.7814      0.00000
    201       2.8182      0.00000
    202       3.0668      0.00000
    203       3.1121      0.00000
 spin component 2
 k-point     1 :       0.1880   -0.1470   -0.4170
  band No.  band energies     occupation
    191       0.6766      1.00000
    192       0.7076      1.00000
    193       0.8233      1.00000
    194       0.8965      1.00000
    195       0.9572      1.00000
    196       1.0784      1.00000
    197       2.5679      0.00000
    198       2.6079      0.00000
    199       2.7749      0.00000
    200       2.8306      0.00000
    201       2.8990      0.00000
    202       3.0824      0.00000
```

The mean potential at the atoms differs from the perfect cell's so that −0.194 eV is added to each, and the perfect cell's highest filled level, 0.836 eV, is taken away. The shares are from VASP's projections on the atoms.

| Spin | Band | Level (eV) | Filling | Atoms spanned | Largest shares |
|---|---|---|---|---|---|
| up | 197 | 1.03 | 1.00 | 7.8 | Ge13 24%, Y61 19%, Se49 12% |
| up | 198 | 1.55 | 0.00 | 15.3 | Y61 15%, Ge15 14%, Se40 7% |
| down | 196 | 0.05 | 1.00 | 5.4 | Se38 35%, Se37 24%, Se55 4% |
| down | 197 | 1.54 | 0.00 | 15.2 | Y61 19%, Ge13 8%, Ge15 8% |
| down | 198 | 1.58 | 0.00 | 23.6 | Y61 12%, Ge17 7%, Ge15 6% |

VASP's potentials at the atoms were these, in eV.

```
       1 -30.0286       2 -29.6888       3 -29.9807       4 -30.1680       5 -96.1119
       6 -96.8244       7 -96.7083       8 -96.7512       9 -39.5743      10 -39.6944
      11 -39.5053      12 -39.6616      13 -39.1583      14 -39.4268      15 -39.9883
      16 -39.6611      17 -39.8913      18 -39.6243      19 -39.8982      20 -39.9778
      21 -61.2471      22 -60.8572      23 -61.2398      24 -60.8779      25 -61.3198
      26 -61.0557      27 -60.6607      28 -60.5384      29 -60.1391      30 -60.1903
      31 -60.4327      32 -60.0407      33 -60.5388      34 -60.1449      35 -60.1916
      36 -60.3224      37 -60.1555      38 -59.9719      39 -60.9937      40 -61.1758
      41 -61.0823      42 -61.5212      43 -61.0550      44 -61.1798      45 -60.3567
      46 -60.6438      47 -60.8649      48 -60.3350      49 -60.1302      50 -60.5152
      51 -60.2060      52 -60.6189      53 -60.9429      54 -60.4082      55 -60.2341
      56 -60.4894      57 -43.1572      58 -43.1743      59 -43.5682      60 -43.4204
      61 -44.9023      62-107.8377      63-108.2490      64-108.2208      65-108.0041
```

The point-charge model gives +0.651 eV for the images. Beyond 6.09 Å the 39 far atoms' potentials differ from the model's by −0.151 V, with a scatter of 0.085 V. So E_corr = 0.651 − (+2)(−0.151) = +0.952 eV.

E_defect − E_perfect = −1000.0661 − (−975.3983) = −24.668 eV.

With the second sampling of k the same atoms gave this.

```
   1 F= -.99973933E+03 E0= -.99973933E+03  d E =-.170640E-11  mag=     1.0000
```

There the difference is −999.7393 − (−974.9118) = −24.828 eV. The error bar is √(0.160² + 0.170² + 0.001²), which is rounded to 0.24 eV.

Against the pure elements, with E_F = 0, E_f = −24.668 + (0.952) − (−20.040) + (+2)(0.750) = −2.18 ± 0.24 eV. It becomes −2.18 − (−5.17) = 2.99 eV when Cl-rich and −2.18 − (−4.82) = 2.65 eV when Cl-poor.

##### Charge +1

VASP printed this energy after each step of the relaxation, in eV, and then these last iterations.

```
   1 F= -.99688672E+03 E0= -.99688225E+03  d E =-.893145E-02
   1 F= -.99714377E+03 E0= -.99714368E+03  d E =-.997144E+03
   2 F= -.99736755E+03 E0= -.99736755E+03  d E =-.997368E+03
   3 F= -.99748187E+03 E0= -.99748187E+03  d E =-.997482E+03
   4 F= -.99769609E+03 E0= -.99769609E+03  d E =-.997696E+03
   5 F= -.99790409E+03 E0= -.99790409E+03  d E =-.997904E+03
   6 F= -.99809838E+03 E0= -.99809838E+03  d E =-.998098E+03
   7 F= -.99823370E+03 E0= -.99823370E+03  d E =-.998234E+03
   8 F= -.99837110E+03 E0= -.99837110E+03  d E =-.998371E+03
   9 F= -.99852370E+03 E0= -.99852370E+03  d E =-.998524E+03
  10 F= -.99857886E+03 E0= -.99857886E+03  d E =-.998579E+03
  11 F= -.99862960E+03 E0= -.99862960E+03  d E =-.998630E+03
  12 F= -.99864570E+03 E0= -.99864570E+03  d E =-.998646E+03
  13 F= -.99866172E+03 E0= -.99866172E+03  d E =-.998662E+03
  14 F= -.99866295E+03 E0= -.99866295E+03  d E =-.998663E+03
  15 F= -.99868094E+03 E0= -.99868094E+03  d E =-.998681E+03
  16 F= -.99868618E+03 E0= -.99868618E+03  d E =-.998686E+03
  17 F= -.99869669E+03 E0= -.99869669E+03  d E =-.998697E+03
  18 F= -.99869930E+03 E0= -.99869930E+03  d E =-.998699E+03
  19 F= -.99870329E+03 E0= -.99870329E+03  d E =-.998703E+03
  20 F= -.99870279E+03 E0= -.99870279E+03  d E =-.998703E+03
  21 F= -.99870418E+03 E0= -.99870418E+03  d E =-.998704E+03
  22 F= -.99870544E+03 E0= -.99870544E+03  d E =-.998705E+03
  23 F= -.99870713E+03 E0= -.99870713E+03  d E =-.998707E+03
   1 F= -.99870695E+03 E0= -.99870695E+03  d E =-.893343E-22

       N       E                     dE             d eps       ncg     rms          rms(c)
...
DAV:   4    -0.998706315232E+03    0.90617E-03   -0.11261E-01   624   0.710E-01    0.361E-01
DAV:   5    -0.998707144615E+03   -0.82938E-03   -0.16635E-02   624   0.312E-01    0.306E-01
DAV:   6    -0.998707024635E+03    0.11998E-03   -0.37163E-03   688   0.167E-01    0.155E-01
DAV:   7    -0.998707288427E+03   -0.26379E-03   -0.64163E-03   728   0.217E-01    0.851E-02
DAV:   8    -0.998706931228E+03    0.35720E-03   -0.43510E-03   584   0.192E-01    0.691E-02
DAV:   9    -0.998706946885E+03   -0.15657E-04   -0.29267E-04   296   0.701E-02
   1 F= -.99870695E+03 E0= -.99870695E+03  d E =-.893343E-22

  free  energy   TOTEN  =      -998.70694688 eV
  energy  without entropy=     -998.70694688  energy(sigma->0) =     -998.70694688
```

It has 2 electrons more than the nominal charges would give. It started from PET-MAD's structure, slightly shaken. In 25 steps F fell by 1.82 eV, E0 ended at −998.7070 eV, and the largest force ended at 0.053 eV/Å. Its electrons are even in number, and this run had no unpaired spins. The relaxation and the second sampling of k took 51 min of wall time on 16 CPU cores.

Its atoms are Li 1 to 4, Cl 5 to 8, Ge 9 to 20, Se 21 to 56, Y 57 to 61 and La 62 to 65. These are the relaxed atoms nearest to the defect, and any others that moved far.

| Atom | From the defect (Å) | Offset x, y, z (Å) | Moved (Å) |
|---|---|---|---|
| Y61 (the defect's) | 0.00 | 0.00 0.00 0.00 |  |
| Se42 | 2.67 | 0.15 −0.75 2.56 | 0.94 |
| Ge20 | 2.72 | 1.47 −2.28 −0.14 | 0.14 |
| Se23 | 2.75 | 0.49 −1.10 −2.48 | 0.42 |
| Se47 | 2.82 | −2.41 −1.46 −0.16 | 0.06 |
| Se53 | 2.89 | 2.52 1.39 −0.20 | 0.06 |
| Se50 | 4.43 | 0.50 −4.40 −0.08 | 0.13 |
| Se52 | 4.43 | 3.82 −2.23 −0.22 | 0.11 |
| La64 | 4.46 | −1.73 −3.60 1.99 | 0.08 |
| Y59 | 4.50 | 4.14 −0.05 1.76 | 0.04 |
| La65 | 4.61 | −1.68 −3.74 −2.11 | 0.12 |
| Se54 | 4.65 | 2.51 1.43 3.65 | 0.07 |
| Y60 | 4.71 | 4.21 −0.09 −2.11 | 0.10 |
| Ge19 | 4.73 | 1.40 −2.33 3.87 | 0.21 |

These pairs are much closer than any of their kind in the perfect crystal: Ge–Y at 2.72 Å.

VASP's levels round the last filled one were these, in eV.

```
 k-point     1 :       0.1880   -0.1470   -0.4170
  band No.  band energies     occupation
    192       0.6712      2.00000
    193       0.8513      2.00000
    194       0.8842      2.00000
    195       0.9222      2.00000
    196       1.0323      2.00000
    197       1.2009      2.00000
    198       2.5575      0.00000
    199       2.6666      0.00000
    200       2.9190      0.00000
    201       3.0215      0.00000
    202       3.0460      0.00000
    203       3.1638      0.00000
```

The mean potential at the atoms differs from the perfect cell's so that −0.192 eV is added to each, and the perfect cell's highest filled level, 0.836 eV, is taken away. The shares are from VASP's projections on the atoms.

| Band | Level (eV) | Filling | Atoms spanned | Largest shares |
|---|---|---|---|---|
| 197 | 0.17 | 1.00 | 10.4 | Y61 16%, Ge20 15%, Se23 13% |
| 198 | 1.53 | 0.00 | 19.9 | Ge15 12%, Se25 8%, Se40 8% |

VASP's potentials at the atoms were these, in eV.

```
       1 -30.1536       2 -29.7651       3 -29.9947       4 -30.2314       5 -96.2189
       6 -96.9147       7 -96.7824       8 -96.8284       9 -39.6786      10 -39.6341
      11 -39.6154      12 -39.6427      13 -39.7605      14 -39.4392      15 -40.0733
      16 -39.7014      17 -40.0354      18 -39.7279      19 -39.5816      20 -38.9146
      21 -61.2625      22 -60.8922      23 -60.8968      24 -61.0692      25 -61.3328
      26 -61.1065      27 -60.6744      28 -60.6453      29 -60.2591      30 -60.2412
      31 -60.2278      32 -60.1139      33 -60.3603      34 -60.2357      35 -60.3005
      36 -60.4105      37 -60.1170      38 -60.0758      39 -61.1164      40 -61.2310
      41 -60.9438      42 -60.5812      43 -61.1531      44 -61.2879      45 -60.4854
      46 -60.6734      47 -60.8271      48 -60.2898      49 -60.3323      50 -60.1736
      51 -60.4822      52 -60.2894      53 -60.9565      54 -60.3377      55 -60.3310
      56 -60.5220      57 -43.2943      58 -43.2098      59 -43.4923      60 -43.4331
      61 -43.9663      62-107.9561      63-108.3387      64-108.0905      65-107.9922
```

The point-charge model gives +0.163 eV for the images. Beyond 6.09 Å the 36 far atoms' potentials differ from the model's by −0.151 V, with a scatter of 0.065 V. So E_corr = 0.163 − (+1)(−0.151) = +0.314 eV.

E_defect − E_perfect = −998.7070 − (−975.3983) = −23.309 eV.

With the second sampling of k the same atoms gave this.

```
   1 F= -.99829603E+03 E0= -.99829603E+03  d E =-.362401E-37
```

There the difference is −998.2960 − (−974.9118) = −23.384 eV. The error bar is √(0.076² + 0.065² + 0.001²), which is rounded to 0.10 eV.

Against the pure elements, with E_F = 0, E_f = −23.309 + (0.314) − (−20.040) + (+1)(0.750) = −2.21 ± 0.10 eV. It becomes −2.21 − (−5.17) = 2.97 eV when Cl-rich and −2.21 − (−4.82) = 2.62 eV when Cl-poor.

##### Its transition levels

Its lowest states cross where E_F = (−2.21 − (−2.99))/2 = 0.39 eV, from +3 to +1.

#### The Y-on-Li antisite, on site Li3

##### Charge +2

VASP printed this energy after each step of the relaxation, in eV, and then these last iterations.

```
   1 F= -.99804770E+03 E0= -.99804770E+03  d E =-.467736E-11
   1 F= -.99887376E+03 E0= -.99887376E+03  d E =-.998874E+03
   2 F= -.99916924E+03 E0= -.99916924E+03  d E =-.999169E+03
   3 F= -.99935010E+03 E0= -.99935010E+03  d E =-.999350E+03
   4 F= -.99943008E+03 E0= -.99943008E+03  d E =-.999430E+03
   5 F= -.99950959E+03 E0= -.99950959E+03  d E =-.999510E+03
   6 F= -.99953621E+03 E0= -.99953621E+03  d E =-.999536E+03
   7 F= -.99958890E+03 E0= -.99958890E+03  d E =-.999589E+03
   8 F= -.99960443E+03 E0= -.99960443E+03  d E =-.999604E+03
   9 F= -.99963724E+03 E0= -.99963724E+03  d E =-.999637E+03
  10 F= -.99964537E+03 E0= -.99964537E+03  d E =-.999645E+03
  11 F= -.99965761E+03 E0= -.99965761E+03  d E =-.999658E+03
  12 F= -.99965971E+03 E0= -.99965971E+03  d E =-.999660E+03
  13 F= -.99966367E+03 E0= -.99966367E+03  d E =-.999664E+03
  14 F= -.99966398E+03 E0= -.99966398E+03  d E =-.999664E+03
  15 F= -.99966569E+03 E0= -.99966569E+03  d E =-.999666E+03
   1 F= -.99966498E+03 E0= -.99966498E+03  d E =-.135552E-12

       N       E                     dE             d eps       ncg     rms          rms(c)
...
DAV:   3    -0.999662692161E+03    0.63842E-01   -0.20858E-01   552   0.112E+00    0.463E-01
DAV:   4    -0.999664191058E+03   -0.14989E-02   -0.82815E-02   616   0.595E-01    0.491E-01
DAV:   5    -0.999664568918E+03   -0.37786E-03   -0.71288E-03   720   0.247E-01    0.226E-01
DAV:   6    -0.999664650099E+03   -0.81181E-04   -0.16396E-03   560   0.983E-02    0.911E-02
DAV:   7    -0.999664969397E+03   -0.31930E-03   -0.13104E-03   448   0.102E-01    0.770E-02
DAV:   8    -0.999664976854E+03   -0.74574E-05   -0.12315E-03   456   0.124E-01
   1 F= -.99966498E+03 E0= -.99966498E+03  d E =-.135552E-12

  free  energy   TOTEN  =      -999.66497685 eV
  energy  without entropy=     -999.66497685  energy(sigma->0) =     -999.66497685
```

At this charge every ion could keep its nominal one. It started from the perfect crystal's positions, slightly shaken. In 17 steps F fell by 1.62 eV, E0 ended at −999.6650 eV, and the largest force ended at 0.044 eV/Å. Its electrons are even in number, and this run had no unpaired spins. The relaxation and the second sampling of k took 31 min of wall time on 16 CPU cores.

Its atoms are Li 1 to 3, Cl 4 to 7, Ge 8 to 19, Se 20 to 55, Y 56 to 60 and La 61 to 64. These are the relaxed atoms nearest to the defect, and any others that moved far.

| Atom | From the defect (Å) | Offset x, y, z (Å) | Moved (Å) |
|---|---|---|---|
| Y56 (the defect's) | 0.00 | 0.00 0.00 0.00 | 1.05 |
| Se36 | 2.91 | −1.33 −1.81 −1.84 | 0.07 |
| Se37 | 2.91 | −1.33 −1.81 1.85 | 0.06 |
| Se30 | 2.95 | 2.22 −0.72 −1.80 | 0.20 |
| Se31 | 2.95 | 2.23 −0.73 1.80 | 0.20 |
| Se47 | 2.97 | −0.60 2.27 −1.83 | 0.16 |
| Se28 | 2.97 | −0.60 2.27 1.83 | 0.16 |
| Se21 | 3.26 | −3.25 0.26 0.00 | 0.36 |
| Se40 | 3.74 | 2.60 2.69 0.00 | 0.16 |
| La63 | 3.84 | 0.10 0.01 −3.84 | 0.19 |
| La61 | 3.84 | 0.10 0.02 3.84 | 0.20 |
| Ge8 | 3.87 | −2.89 1.70 1.93 | 0.11 |
| Ge9 | 3.87 | −2.89 1.70 −1.94 | 0.11 |
| Ge18 | 4.06 | 3.31 1.35 −1.91 | 0.06 |

These pairs are much closer than any of their kind in the perfect crystal: Y–La at 3.84 Å and Y–La at 3.84 Å.

VASP's levels round the last filled one were these, in eV.

```
 k-point     1 :       0.1880   -0.1470   -0.4170
  band No.  band energies     occupation
    191       0.3659      2.00000
    192       0.4186      2.00000
    193       0.4650      2.00000
    194       0.5607      2.00000
    195       0.5942      2.00000
    196       0.7165      2.00000
    197       2.5029      0.00000
    198       2.7298      0.00000
    199       2.8162      0.00000
    200       2.8312      0.00000
    201       2.8640      0.00000
    202       2.9579      0.00000
```

The mean potential at the atoms differs from the perfect cell's so that −0.002 eV is added to each, and the perfect cell's highest filled level, 0.836 eV, is taken away. The shares are from VASP's projections on the atoms.

| Band | Level (eV) | Filling | Atoms spanned | Largest shares |
|---|---|---|---|---|
| 196 | −0.12 | 1.00 | 21.3 | Se54 9%, Se55 9%, Se29 8% |
| 197 | 1.66 | 0.00 | 24.8 | Ge8 8%, Ge9 8%, Se21 7% |

VASP's potentials at the atoms were these, in eV.

```
       1 -30.4249       2 -30.0866       3 -30.4247       4 -96.3174       5 -97.1418
       6 -97.0709       7 -97.0722       8 -40.1048       9 -40.1081      10 -39.9231
      11 -39.9258      12 -39.7841      13 -39.9301      14 -39.7755      15 -39.7750
      16 -39.7489      17 -39.7500      18 -39.9308      19 -39.7847      20 -61.2640
      21 -61.4766      22 -61.1754      23 -61.2626      24 -61.3728      25 -61.4388
      26 -61.0201      27 -61.0201      28 -60.8978      29 -60.3284      30 -60.6956
      31 -60.6928      32 -60.5645      33 -60.5676      34 -60.5214      35 -60.3867
      36 -60.6174      37 -60.6125      38 -61.2615      39 -61.1566      40 -61.3452
      41 -61.2651      42 -61.3695      43 -61.1796      44 -60.4840      45 -60.4887
      46 -60.3249      47 -60.9040      48 -60.3683      49 -60.3678      50 -60.4456
      51 -60.4455      52 -60.3853      53 -60.5207      54 -60.3756      55 -60.3722
      56 -43.7299      57 -43.4406      58 -43.5364      59 -43.4360      60 -43.2981
      61-108.0970      62-108.7340      63-108.0858      64-107.9751
```

The point-charge model gives +0.651 eV for the images. Beyond 6.09 Å the 35 far atoms' potentials differ from the model's by +0.011 V, with a scatter of 0.046 V. So E_corr = 0.651 − (+2)(0.011) = +0.628 eV.

E_defect − E_perfect = −999.6650 − (−975.3983) = −24.267 eV.

With the second sampling of k the same atoms gave this.

```
   1 F= -.99916590E+03 E0= -.99916590E+03  d E =-.160065E-38
```

There the difference is −999.1659 − (−974.9118) = −24.254 eV. The error bar is √(0.013² + 0.092² + 0.002²), which is rounded to 0.10 eV.

Against the pure elements, with E_F = 0, E_f = −24.267 + (0.628) + (−2.320) − (−20.040) + (+2)(0.750) = −4.42 ± 0.10 eV. It becomes −4.42 + (−2.27) − (−5.17) = −1.52 eV when Cl-rich and −4.42 + (−2.15) − (−4.82) = −1.75 eV when Cl-poor.

##### Charge +1

VASP printed this energy after each step of the relaxation, in eV, and then these last iterations.

```
   1 F= -.99556026E+03 E0= -.99555963E+03  d E =-.125380E-02  mag=     1.0000
   1 F= -.99634958E+03 E0= -.99634957E+03  d E =-.996350E+03  mag=    -0.9996
   2 F= -.99663012E+03 E0= -.99663011E+03  d E =-.996630E+03  mag=    -1.0015
   3 F= -.99679143E+03 E0= -.99679143E+03  d E =-.996791E+03  mag=    -1.0010
   4 F= -.99691430E+03 E0= -.99691430E+03  d E =-.996914E+03  mag=    -1.0012
   5 F= -.99703613E+03 E0= -.99703613E+03  d E =-.997036E+03  mag=    -1.0009
   6 F= -.99703935E+03 E0= -.99703935E+03  d E =-.997039E+03  mag=    -1.0001
   7 F= -.99713473E+03 E0= -.99713473E+03  d E =-.997135E+03  mag=    -0.9998
   8 F= -.99715247E+03 E0= -.99715247E+03  d E =-.997152E+03  mag=    -1.0013
   9 F= -.99722279E+03 E0= -.99722279E+03  d E =-.997223E+03  mag=    -0.9999
  10 F= -.99723877E+03 E0= -.99723877E+03  d E =-.997239E+03  mag=    -1.0000
  11 F= -.99728966E+03 E0= -.99728966E+03  d E =-.997290E+03  mag=    -1.0001
  12 F= -.99728675E+03 E0= -.99728675E+03  d E =-.997287E+03  mag=    -1.0001
  13 F= -.99731308E+03 E0= -.99731308E+03  d E =-.997313E+03  mag=    -0.9999
  14 F= -.99731449E+03 E0= -.99731449E+03  d E =-.997314E+03  mag=    -1.0000
  15 F= -.99731912E+03 E0= -.99731912E+03  d E =-.997319E+03  mag=    -0.9998
  16 F= -.99731896E+03 E0= -.99731896E+03  d E =-.997319E+03  mag=    -1.0001
  17 F= -.99732091E+03 E0= -.99732091E+03  d E =-.997321E+03  mag=    -1.0002
  18 F= -.99732064E+03 E0= -.99732064E+03  d E =-.997321E+03  mag=    -1.0000
   1 F= -.99732131E+03 E0= -.99732131E+03  d E =-.411857E-21  mag=    -1.0000

       N       E                     dE             d eps       ncg     rms          rms(c)
DAV:   1    -0.997402158886E+03   -0.99740E+03   -0.18024E+00   928   0.293E+00    0.221E+00
DAV:   2    -0.997347320763E+03    0.54838E-01   -0.28216E-01  1176   0.158E+00    0.836E-01
DAV:   3    -0.997320798379E+03    0.26522E-01   -0.87259E-02  1120   0.815E-01    0.314E-01
DAV:   4    -0.997321196248E+03   -0.39787E-03   -0.43843E-02  1232   0.447E-01    0.222E-01
DAV:   5    -0.997321414876E+03   -0.21863E-03   -0.51586E-03  1344   0.203E-01    0.191E-01
DAV:   6    -0.997321307083E+03    0.10779E-03   -0.12328E-03  1080   0.930E-02
   1 F= -.99732131E+03 E0= -.99732131E+03  d E =-.411857E-21  mag=    -1.0000

  free  energy   TOTEN  =      -997.32130708 eV
  energy  without entropy=     -997.32130708  energy(sigma->0) =     -997.32130708
```

It has 1 electron more than the nominal charges would give. It started from the perfect crystal's positions, with the bonds round one or two ions bent to hold the extra charge, slightly shaken. In 20 steps F fell by 1.76 eV, E0 ended at −997.3213 eV, and the largest force ended at 0.028 eV/Å. The cell's moment is −1.00 μB. The relaxation and the second sampling of k took 41 min of wall time on 16 CPU cores.

Its atoms are Li 1 to 3, Cl 4 to 7, Ge 8 to 19, Se 20 to 55, Y 56 to 60 and La 61 to 64. These are the relaxed atoms nearest to the defect, and any others that moved far or hold much spin, with the moments that VASP found in their spheres.

| Atom | From the defect (Å) | Offset x, y, z (Å) | Moved (Å) | Moment (μB) |
|---|---|---|---|---|
| Y56 (the defect's) | 0.00 | 0.00 0.00 0.00 | 1.11 | 0.00 |
| Se37 | 2.91 | −1.23 −1.86 1.87 | 0.09 | 0.00 |
| Se36 | 2.92 | −1.29 −1.84 −1.87 | 0.05 | 0.00 |
| Se47 | 2.93 | −0.64 2.19 −1.83 | 0.25 | −0.02 |
| Se28 | 2.97 | −0.49 2.28 1.84 | 0.13 | 0.00 |
| Se30 | 2.98 | 2.25 −0.72 −1.81 | 0.28 | 0.00 |
| Se31 | 2.99 | 2.30 −0.73 1.77 | 0.24 | 0.00 |
| Se21 | 3.14 | −3.13 0.13 0.24 | 0.51 | −0.12 |
| Ge8 | 3.79 | −2.77 1.66 1.99 | 0.18 | −0.01 |
| Se40 | 3.82 | 2.71 2.69 0.00 | 0.15 | 0.00 |
| La61 | 3.83 | 0.21 0.02 3.83 | 0.21 | 0.00 |
| La63 | 3.86 | 0.11 0.04 −3.85 | 0.20 | 0.00 |
| Ge9 | 3.89 | −3.00 1.52 −1.95 | 0.36 | −0.16 |
| Ge18 | 4.10 | 3.37 1.33 −1.92 | 0.09 | 0.00 |
| Se24 | 5.23 | −3.20 0.23 −4.13 | 0.32 | −0.14 |

These pairs are much closer than any of their kind in the perfect crystal: Y–La at 3.83 Å and Y–La at 3.86 Å.

VASP's levels round the last filled one were these, in eV.

```
 spin component 1
 k-point     1 :       0.1880   -0.1470   -0.4170
  band No.  band energies     occupation
    191       0.3948      1.00000
    192       0.4329      1.00000
    193       0.4860      1.00000
    194       0.5768      1.00000
    195       0.6458      1.00000
    196       0.7445      1.00000
    197       2.4283      0.00000
    198       2.7351      0.00000
    199       2.7713      0.00000
    200       2.8816      0.00000
    201       2.9642      0.00000
    202       2.9968      0.00000
 spin component 2
 k-point     1 :       0.1880   -0.1470   -0.4170
  band No.  band energies     occupation
    192       0.4232      1.00000
    193       0.4764      1.00000
    194       0.5691      1.00000
    195       0.6256      1.00000
    196       0.7329      1.00000
    197       2.0050      1.00000
    198       2.7131      0.00000
    199       2.7416      0.00000
    200       2.8679      0.00000
    201       2.9443      0.00000
    202       2.9889      0.00000
    203       3.0367      0.00000
```

The mean potential at the atoms differs from the perfect cell's so that −0.063 eV is added to each, and the perfect cell's highest filled level, 0.836 eV, is taken away. The shares are from VASP's projections on the atoms.

| Spin | Band | Level (eV) | Filling | Atoms spanned | Largest shares |
|---|---|---|---|---|---|
| up | 196 | −0.16 | 1.00 | 22.9 | Se54 9%, Se29 8%, Se55 8% |
| up | 197 | 1.53 | 0.00 | 12 | Ge9 19%, Se24 13%, Se21 11% |
| down | 197 | 1.11 | 1.00 | 8.2 | Ge9 23%, Se24 17%, Se21 15% |
| down | 198 | 1.81 | 0.00 | 29 | Ge11 10%, Se25 6%, Se20 6% |

VASP's potentials at the atoms were these, in eV.

```
       1 -30.4132       2 -30.1102       3 -30.3990       4 -96.3461       5 -97.1128
       6 -97.0197       7 -97.0433       8 -39.9080       9 -39.3408      10 -39.8356
      11 -39.9162      12 -39.8388      13 -39.9364      14 -39.5998      15 -39.6825
      16 -39.7039      17 -39.7701      18 -39.9285      19 -39.8130      20 -61.2320
      21 -61.0046      22 -61.2079      23 -61.2925      24 -60.8790      25 -61.3719
      26 -60.6700      27 -60.9415      28 -60.8252      29 -60.3367      30 -60.6573
      31 -60.6894      32 -60.5578      33 -60.5639      34 -60.4976      35 -60.4077
      36 -60.5895      37 -60.5716      38 -61.2490      39 -61.0916      40 -61.3335
      41 -61.2627      42 -61.2767      43 -61.1756      44 -60.4714      45 -60.4196
      46 -60.2702      47 -60.5807      48 -60.4281      49 -60.3865      50 -60.4966
      51 -60.4586      52 -60.3743      53 -60.4922      54 -60.3988      55 -60.3496
      56 -43.6076      57 -43.4417      58 -43.4570      59 -43.3747      60 -43.2992
      61-108.0988      62-108.6372      63-107.9994      64-107.9788
```

The point-charge model gives +0.163 eV for the images. Beyond 6.09 Å the 35 far atoms' potentials differ from the model's by −0.056 V, with a scatter of 0.063 V. So E_corr = 0.163 − (+1)(−0.056) = +0.219 eV.

E_defect − E_perfect = −997.3213 − (−975.3983) = −21.923 eV.

With the second sampling of k the same atoms gave this.

```
   1 F= -.99703865E+03 E0= -.99703865E+03  d E =-.139538E-11  mag=    -1.0000
```

There the difference is −997.0386 − (−974.9118) = −22.127 eV. The error bar is √(0.204² + 0.063² + 0.001²), which is rounded to 0.22 eV.

Against the pure elements, with E_F = 0, E_f = −21.923 + (0.219) + (−2.320) − (−20.040) + (+1)(0.750) = −3.24 ± 0.22 eV. It becomes −3.24 + (−2.27) − (−5.17) = −0.33 eV when Cl-rich and −3.24 + (−2.15) − (−4.82) = −0.56 eV when Cl-poor.

##### Charge 0

VASP printed this energy after each step of the relaxation, in eV, and then these last iterations.

```
   1 F= -.99433186E+03 E0= -.99432883E+03  d E =-.605423E-02
   1 F= -.99447593E+03 E0= -.99447593E+03  d E =-.994476E+03
   2 F= -.99466065E+03 E0= -.99466065E+03  d E =-.994661E+03
   3 F= -.99468149E+03 E0= -.99468149E+03  d E =-.994681E+03
   4 F= -.99475987E+03 E0= -.99475987E+03  d E =-.994760E+03
   5 F= -.99477442E+03 E0= -.99477442E+03  d E =-.994774E+03
   6 F= -.99482824E+03 E0= -.99482824E+03  d E =-.994828E+03
   7 F= -.99483253E+03 E0= -.99483253E+03  d E =-.994833E+03
   8 F= -.99487710E+03 E0= -.99487710E+03  d E =-.994877E+03
   9 F= -.99494005E+03 E0= -.99494005E+03  d E =-.994940E+03
  10 F= -.99479124E+03 E0= -.99479124E+03  d E =-.994791E+03
  11 F= -.99502440E+03 E0= -.99502440E+03  d E =-.995024E+03
  12 F= -.99498805E+03 E0= -.99498805E+03  d E =-.994988E+03
  13 F= -.99509594E+03 E0= -.99509594E+03  d E =-.995096E+03
  14 F= -.99509010E+03 E0= -.99509010E+03  d E =-.995090E+03
  15 F= -.99512350E+03 E0= -.99512350E+03  d E =-.995123E+03
  16 F= -.99512663E+03 E0= -.99512663E+03  d E =-.995127E+03
  17 F= -.99513884E+03 E0= -.99513884E+03  d E =-.995139E+03
  18 F= -.99514425E+03 E0= -.99514425E+03  d E =-.995144E+03
  19 F= -.99515140E+03 E0= -.99515140E+03  d E =-.995151E+03
  20 F= -.99515243E+03 E0= -.99515243E+03  d E =-.995152E+03
  21 F= -.99515611E+03 E0= -.99515611E+03  d E =-.995156E+03
   1 F= -.99515556E+03 E0= -.99515556E+03  d E =-.559089E-15

       N       E                     dE             d eps       ncg     rms          rms(c)
...
DAV:   6    -0.995153767194E+03    0.33030E-03   -0.59296E-03   768   0.203E-01    0.266E-01
DAV:   7    -0.995154199728E+03   -0.43253E-03   -0.30278E-03   624   0.143E-01    0.976E-02
DAV:   8    -0.995154516354E+03   -0.31663E-03   -0.51827E-04   352   0.832E-02    0.875E-02
DAV:   9    -0.995155042593E+03   -0.52624E-03   -0.79382E-04   416   0.856E-02    0.396E-02
DAV:  10    -0.995155513600E+03   -0.47101E-03   -0.12014E-03   408   0.926E-02    0.463E-02
DAV:  11    -0.995155559688E+03   -0.46088E-04   -0.98248E-04   376   0.110E-01
   1 F= -.99515556E+03 E0= -.99515556E+03  d E =-.559089E-15

  free  energy   TOTEN  =      -995.15555969 eV
  energy  without entropy=     -995.15555969  energy(sigma->0) =     -995.15555969
```

It has 2 electrons more than the nominal charges would give. It started from PET-MAD's structure, slightly shaken. In 23 steps F fell by 0.82 eV, E0 ended at −995.1556 eV, and the largest force ended at 0.056 eV/Å. Its electrons are even in number, and this run had no unpaired spins. The relaxation and the second sampling of k took 36 min of wall time on 16 CPU cores.

Its atoms are Li 1 to 3, Cl 4 to 7, Ge 8 to 19, Se 20 to 55, Y 56 to 60 and La 61 to 64. These are the relaxed atoms nearest to the defect, and any others that moved far.

| Atom | From the defect (Å) | Offset x, y, z (Å) | Moved (Å) |
|---|---|---|---|
| Y56 (the defect's) | 0.00 | 0.00 0.00 0.00 | 1.17 |
| Se28 | 2.88 | −0.77 2.09 1.82 | 0.47 |
| Se36 | 2.90 | −1.13 −1.89 −1.88 | 0.15 |
| Se37 | 2.92 | −1.25 −1.86 1.87 | 0.08 |
| Se47 | 2.97 | −0.38 2.30 −1.83 | 0.11 |
| Se31 | 3.00 | 2.27 −0.70 1.83 | 0.36 |
| Se30 | 3.03 | 2.37 −0.72 −1.74 | 0.26 |
| Se21 | 3.05 | −3.01 −0.01 −0.46 | 0.74 |
| Ge9 | 3.71 | −2.65 1.65 −2.01 | 0.21 |
| La63 | 3.82 | 0.31 0.03 −3.81 | 0.21 |
| La61 | 3.86 | 0.10 0.07 3.86 | 0.26 |
| Se40 | 3.89 | 2.79 2.71 0.00 | 0.18 |
| Ge8 | 4.00 | −3.23 1.35 1.93 | 0.72 |
| Ge13 | 4.14 | 3.41 1.34 1.93 | 0.14 |
| Se42 | 5.29 | −3.10 0.13 4.29 | 0.49 |

These pairs are much closer than any of their kind in the perfect crystal: Y–La at 3.82 Å and Y–La at 3.86 Å.

VASP's levels round the last filled one were these, in eV.

```
 k-point     1 :       0.1880   -0.1470   -0.4170
  band No.  band energies     occupation
    192       0.4709      2.00000
    193       0.5486      2.00000
    194       0.5985      2.00000
    195       0.6776      2.00000
    196       0.7801      2.00000
    197       1.9156      2.00000
    198       2.7020      0.00000
    199       2.7826      0.00000
    200       2.8870      0.00000
    201       2.9672      0.00000
    202       3.0196      0.00000
    203       3.0565      0.00000
```

The mean potential at the atoms differs from the perfect cell's so that −0.122 eV is added to each, and the perfect cell's highest filled level, 0.836 eV, is taken away. The shares are from VASP's projections on the atoms.

| Band | Level (eV) | Filling | Atoms spanned | Largest shares |
|---|---|---|---|---|
| 197 | 0.96 | 1.00 | 8.5 | Ge8 20%, Se21 17%, Se42 17% |
| 198 | 1.74 | 0.00 | 30 | Ge10 7%, Ge13 7%, Se40 5% |

E_defect − E_perfect = −995.1556 − (−975.3983) = −19.757 eV.

With the second sampling of k the same atoms gave this.

```
   1 F= -.99494690E+03 E0= -.99494690E+03  d E =-.432690E-31
```

There the difference is −994.9469 − (−974.9118) = −20.035 eV. The error bar is √(0.278² + 0.002²), which is rounded to 0.28 eV.

Against the pure elements, with E_F = 0, E_f = −19.757 + (−2.320) − (−20.040) = −2.04 ± 0.28 eV. It becomes −2.04 + (−2.27) − (−5.17) = 0.87 eV when Cl-rich and −2.04 + (−2.15) − (−4.82) = 0.63 eV when Cl-poor.

##### Its transition levels

Its lowest states cross where E_F = (−3.24 − (−4.42))/1 = 1.18 eV, from +2 to +1 and E_F = (−2.04 − (−3.24))/1 = 1.20 eV, from +1 to 0.

#### The Y-on-La antisite, on site La4

##### Charge 0

VASP printed this energy after each step of the relaxation, in eV, and then these last iterations.

```
   1 F= -.96553457E+03 E0= -.96553457E+03  d E =-.542018E-17
   1 F= -.96550401E+03 E0= -.96550401E+03  d E =-.965504E+03
   2 F= -.96557991E+03 E0= -.96557991E+03  d E =-.965580E+03
   3 F= -.96556861E+03 E0= -.96556861E+03  d E =-.965569E+03
   4 F= -.96558779E+03 E0= -.96558779E+03  d E =-.965588E+03
   5 F= -.96558232E+03 E0= -.96558232E+03  d E =-.965582E+03
   6 F= -.96559040E+03 E0= -.96559040E+03  d E =-.965590E+03
   7 F= -.96558914E+03 E0= -.96558914E+03  d E =-.965589E+03
   8 F= -.96559106E+03 E0= -.96559106E+03  d E =-.965591E+03
   1 F= -.96559025E+03 E0= -.96559025E+03  d E =-.594658E-49

       N       E                     dE             d eps       ncg     rms          rms(c)
...
DAV:   5    -0.965590882610E+03   -0.10442E-02   -0.15988E-02   664   0.331E-01    0.261E-01
DAV:   6    -0.965590009505E+03    0.87311E-03   -0.75259E-03   584   0.246E-01    0.117E-01
DAV:   7    -0.965590146561E+03   -0.13706E-03   -0.10367E-03   480   0.891E-02    0.568E-02
DAV:   8    -0.965590793213E+03   -0.64665E-03   -0.92938E-03   576   0.228E-01    0.940E-02
DAV:   9    -0.965590135590E+03    0.65762E-03   -0.86831E-03   528   0.248E-01    0.610E-02
DAV:  10    -0.965590249879E+03   -0.11429E-03   -0.76574E-04   376   0.708E-02
   1 F= -.96559025E+03 E0= -.96559025E+03  d E =-.594658E-49

  free  energy   TOTEN  =      -965.59024988 eV
  energy  without entropy=     -965.59024988  energy(sigma->0) =     -965.59024988
```

At this charge every ion could keep its nominal one. It started from PET-MAD's structure, slightly shaken. In 10 steps F fell by 0.06 eV, E0 ended at −965.5902 eV, and the largest force ended at 0.036 eV/Å. Its electrons are even in number, and this run had no unpaired spins. The relaxation and the second sampling of k took 21 min of wall time on 16 CPU cores.

Its atoms are Li 1 to 4, Cl 5 to 8, Ge 9 to 20, Se 21 to 56, Y 57 to 61 and La 62 to 64. These are the relaxed atoms nearest to the defect, and any others that moved far.

| Atom | From the defect (Å) | Offset x, y, z (Å) | Moved (Å) |
|---|---|---|---|
| Y61 (the defect's) | 0.00 | 0.00 0.00 0.00 | 0.07 |
| Se47 | 2.91 | −0.57 2.14 1.88 | 0.11 |
| Se30 | 2.91 | −0.57 2.15 −1.87 | 0.11 |
| Se49 | 2.93 | 2.14 −0.74 −1.86 | 0.17 |
| Se50 | 2.93 | 2.15 −0.74 1.86 | 0.17 |
| Se55 | 2.93 | −1.32 −1.81 −1.90 | 0.13 |
| Se56 | 2.94 | −1.31 −1.81 1.90 | 0.13 |
| Se40 | 3.35 | −3.33 0.31 0.00 | 0.06 |
| Se23 | 3.56 | 2.41 2.63 0.00 | 0.12 |
| Ge16 | 3.87 | −2.86 1.77 −1.91 | 0.04 |
| Ge15 | 3.87 | −2.86 1.78 1.91 | 0.04 |
| Ge13 | 3.97 | 3.22 1.32 −1.90 | 0.05 |
| Ge20 | 3.97 | 3.22 1.32 1.91 | 0.05 |
| La64 | 3.99 | 0.08 0.03 3.99 | 0.04 |

These pairs are much closer than any of their kind in the perfect crystal: La–Y at 3.99 Å and La–Y at 3.99 Å.

VASP's levels round the last filled one were these, in eV.

```
 k-point     1 :       0.1880   -0.1470   -0.4170
  band No.  band energies     occupation
    187       0.3428      2.00000
    188       0.3966      2.00000
    189       0.4737      2.00000
    190       0.5361      2.00000
    191       0.6022      2.00000
    192       0.6791      2.00000
    193       2.4480      0.00000
    194       2.6121      0.00000
    195       2.7433      0.00000
    196       2.7721      0.00000
    197       2.8298      0.00000
    198       2.8449      0.00000
```

The mean potential at the atoms differs from the perfect cell's so that +0.103 eV is added to each, and the perfect cell's highest filled level, 0.836 eV, is taken away. The shares are from VASP's projections on the atoms.

| Band | Level (eV) | Filling | Atoms spanned | Largest shares |
|---|---|---|---|---|
| 192 | −0.05 | 1.00 | 6.8 | Se38 27%, Se37 26%, Se55 4% |
| 193 | 1.72 | 0.00 | 27.8 | Ge15 7%, Se40 6%, Se25 6% |

E_defect − E_perfect = −965.5902 − (−975.3983) = 9.808 eV.

With the second sampling of k the same atoms gave this.

```
   1 F= -.96509431E+03 E0= -.96509431E+03  d E =-.627281E-50
```

There the difference is −965.0943 − (−974.9118) = 9.817 eV. The error bar is √(0.009² + 0.002²), which is rounded to 0.01 eV.

Against the pure elements, with E_F = 0, E_f = 9.808 + (−29.542) − (−20.040) = 0.31 ± 0.01 eV. It becomes 0.31 + (−5.69) − (−5.17) = −0.21 eV when Cl-rich and 0.31 + (−5.34) − (−4.82) = −0.21 eV when Cl-poor.

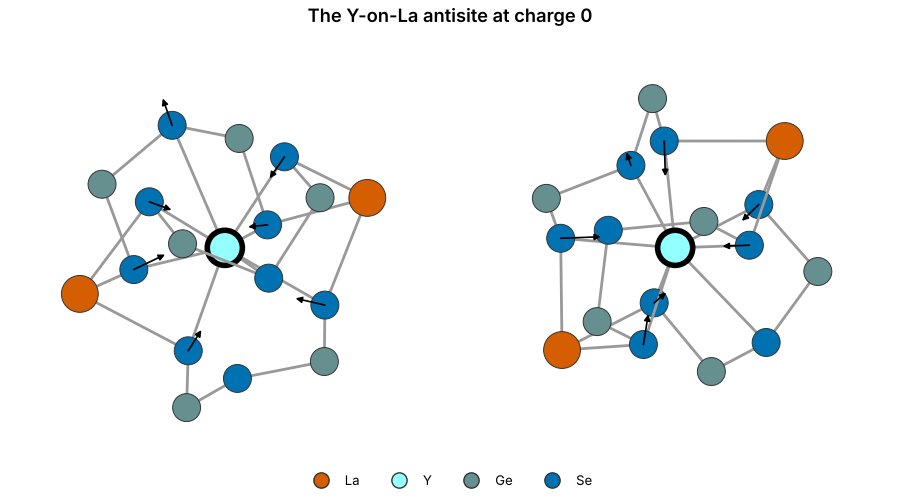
The relaxed atoms within 4.4 Å of the Y-on-La antisite at charge 0, in two views. The defect's own atom has a thick black ring. An arrow starts at an atom's new place and shows the move that brought it there, 6 times enlarged, where that is over 0.1 Å.

##### Charge −1

VASP printed this energy after each step of the relaxation, in eV, and then these last iterations.

```
   1 F= -.96224412E+03 E0= -.96224411E+03  d E =-.201519E-04  mag=    -0.9992
   1 F= -.96305952E+03 E0= -.96305952E+03  d E =-.963060E+03  mag=    -0.9999
   2 F= -.96300611E+03 E0= -.96300611E+03  d E =-.963006E+03  mag=    -1.0000
   3 F= -.96312208E+03 E0= -.96312208E+03  d E =-.963122E+03  mag=    -0.9999
   4 F= -.96314117E+03 E0= -.96314117E+03  d E =-.963141E+03  mag=    -1.0000
   5 F= -.96316578E+03 E0= -.96316578E+03  d E =-.963166E+03  mag=    -1.0000
   6 F= -.96317250E+03 E0= -.96317250E+03  d E =-.963172E+03  mag=    -1.0000
   7 F= -.96319409E+03 E0= -.96319409E+03  d E =-.963194E+03  mag=    -1.0000
   8 F= -.96319893E+03 E0= -.96319893E+03  d E =-.963199E+03  mag=    -1.0000
   9 F= -.96321222E+03 E0= -.96321222E+03  d E =-.963212E+03  mag=    -1.0000
  10 F= -.96321249E+03 E0= -.96321249E+03  d E =-.963212E+03  mag=    -1.0000
  11 F= -.96321706E+03 E0= -.96321706E+03  d E =-.963217E+03  mag=    -1.0000
  12 F= -.96321594E+03 E0= -.96321594E+03  d E =-.963216E+03  mag=    -1.0000
  13 F= -.96321852E+03 E0= -.96321852E+03  d E =-.963219E+03  mag=    -1.0000
   1 F= -.96321745E+03 E0= -.96321745E+03  d E =-.269894E-27  mag=    -1.0000

       N       E                     dE             d eps       ncg     rms          rms(c)
...
DAV:   5    -0.963218263151E+03   -0.88281E-03   -0.18314E-02  1240   0.341E-01    0.313E-01
DAV:   6    -0.963217636593E+03    0.62656E-03   -0.32174E-03  1288   0.156E-01    0.145E-01
DAV:   7    -0.963217345590E+03    0.29100E-03   -0.20341E-03  1144   0.127E-01    0.729E-02
DAV:   8    -0.963217205028E+03    0.14056E-03   -0.82253E-04   824   0.995E-02    0.694E-02
DAV:   9    -0.963217357197E+03   -0.15217E-03   -0.10866E-03   960   0.885E-02    0.459E-02
DAV:  10    -0.963217445167E+03   -0.87970E-04   -0.12889E-04   520   0.607E-02
   1 F= -.96321745E+03 E0= -.96321745E+03  d E =-.269894E-27  mag=    -1.0000

  free  energy   TOTEN  =      -963.21744517 eV
  energy  without entropy=     -963.21744517  energy(sigma->0) =     -963.21744517
```

It has 1 electron more than the nominal charges would give. It started from the perfect crystal's positions, with the bonds round one or two ions bent to hold the extra charge, slightly shaken. In 15 steps F fell by 0.97 eV, E0 ended at −963.2174 eV, and the largest force ended at 0.063 eV/Å. The cell's moment is −1.00 μB. The relaxation and the second sampling of k took 43 min of wall time on 16 CPU cores.

Its atoms are Li 1 to 4, Cl 5 to 8, Ge 9 to 20, Se 21 to 56, Y 57 to 61 and La 62 to 64. These are the relaxed atoms nearest to the defect, and any others that moved far or hold much spin, with the moments that VASP found in their spheres.

| Atom | From the defect (Å) | Offset x, y, z (Å) | Moved (Å) | Moment (μB) |
|---|---|---|---|---|
| Y61 (the defect's) | 0.00 | 0.00 0.00 0.00 | 0.17 | 0.00 |
| Se47 | 2.87 | −0.58 2.08 1.89 | 0.18 | −0.04 |
| Se30 | 2.90 | −0.48 2.15 −1.89 | 0.08 | 0.00 |
| Se56 | 2.94 | −1.26 −1.85 1.89 | 0.11 | 0.00 |
| Se55 | 2.94 | −1.24 −1.85 −1.93 | 0.09 | −0.01 |
| Se50 | 2.95 | 2.18 −0.74 1.84 | 0.24 | 0.00 |
| Se49 | 2.96 | 2.20 −0.73 −1.84 | 0.22 | 0.00 |
| Se40 | 3.26 | −3.25 0.22 −0.20 | 0.24 | −0.09 |
| Se23 | 3.65 | 2.52 2.64 0.00 | 0.16 | 0.00 |
| Ge16 | 3.80 | −2.77 1.73 −1.95 | 0.06 | −0.01 |
| Ge15 | 3.86 | −2.92 1.62 1.93 | 0.25 | −0.16 |
| La64 | 4.00 | 0.11 0.03 3.99 | 0.09 | −0.01 |
| La62 | 4.00 | 0.17 0.02 −3.99 | 0.05 | 0.00 |
| Ge20 | 4.01 | 3.28 1.30 1.90 | 0.09 | 0.00 |
| Se25 | 5.18 | −3.15 0.16 4.11 | 0.30 | −0.10 |

These pairs are much closer than any of their kind in the perfect crystal: La–Y at 4.00 Å and La–Y at 4.00 Å.

VASP's levels round the last filled one were these, in eV.

```
 spin component 1
 k-point     1 :       0.1880   -0.1470   -0.4170
  band No.  band energies     occupation
    187       0.3847      1.00000
    188       0.4416      1.00000
    189       0.4913      1.00000
    190       0.5683      1.00000
    191       0.6588      1.00000
    192       0.7359      1.00000
    193       2.4622      0.00000
    194       2.6137      0.00000
    195       2.7712      0.00000
    196       2.8228      0.00000
    197       2.8617      0.00000
    198       2.9440      0.00000
 spin component 2
 k-point     1 :       0.1880   -0.1470   -0.4170
  band No.  band energies     occupation
    188       0.4289      1.00000
    189       0.4785      1.00000
    190       0.5564      1.00000
    191       0.6479      1.00000
    192       0.7167      1.00000
    193       2.1090      1.00000
    194       2.6037      0.00000
    195       2.6925      0.00000
    196       2.8104      0.00000
    197       2.8510      0.00000
    198       2.9257      0.00000
    199       2.9701      0.00000
```

The mean potential at the atoms differs from the perfect cell's so that +0.050 eV is added to each, and the perfect cell's highest filled level, 0.836 eV, is taken away. The shares are from VASP's projections on the atoms.

| Spin | Band | Level (eV) | Filling | Atoms spanned | Largest shares |
|---|---|---|---|---|---|
| up | 192 | −0.05 | 1.00 | 8.1 | Se37 27%, Se38 21%, Se25 4% |
| up | 193 | 1.68 | 0.00 | 19.4 | Ge15 14%, Se25 8%, Se40 8% |
| down | 193 | 1.32 | 1.00 | 9 | Ge15 23%, Se25 14%, Se40 13% |
| down | 194 | 1.82 | 0.00 | 21.2 | Ge13 10%, Ge20 9%, Se23 8% |

VASP's potentials at the atoms were these, in eV.

```
       1 -30.6868       2 -30.3058       3 -30.4582       4 -30.6533       5 -96.6906
       6 -97.3499       7 -97.2134       8 -97.2339       9 -39.9250      10 -39.8569
      11 -39.9709      12 -39.8757      13 -40.0385      14 -39.9934      15 -39.2696
      16 -39.8242      17 -39.9877      18 -39.9290      19 -39.9643      20 -40.0146
      21 -61.3649      22 -61.1409      23 -61.3694      24 -61.4395      25 -61.0103
      26 -61.4121      27 -60.9231      28 -60.9791      29 -60.5824      30 -60.4632
      31 -60.4993      32 -60.5548      33 -60.6218      34 -60.6556      35 -60.6485
      36 -60.6196      37 -60.3639      38 -60.4255      39 -61.3948      40 -60.9770
      41 -61.3677      42 -61.3959      43 -61.4046      44 -61.3871      45 -60.6559
      46 -60.3909      47 -60.2169      48 -60.5383      49 -60.6161      50 -60.5637
      51 -60.6991      52 -60.6767      53 -60.6097      54 -60.6055      55 -60.6017
      56 -60.6025      57 -43.6101      58 -43.5400      59 -43.5305      60 -43.4661
      61 -43.4306      62-108.2398      63-108.6939      64-108.0977
```

The point-charge model gives +0.163 eV for the images. Beyond 6.09 Å the 38 far atoms' potentials differ from the model's by +0.029 V, with a scatter of 0.056 V. So E_corr = 0.163 − (−1)(0.029) = +0.192 eV.

E_defect − E_perfect = −963.2174 − (−975.3983) = 12.181 eV.

With the second sampling of k the same atoms gave this.

```
   1 F= -.96298676E+03 E0= -.96298676E+03  d E =-.496421E-17  mag=    -1.0000
```

There the difference is −962.9868 − (−974.9118) = 11.925 eV. The error bar is √(0.256² + 0.056² + 0.002²), which is rounded to 0.26 eV.

Against the pure elements, with E_F = 0, E_f = 12.181 + (0.192) + (−29.542) − (−20.040) + (−1)(0.750) = 2.12 ± 0.26 eV. It becomes 2.12 + (−5.69) − (−5.17) = 1.60 eV when Cl-rich and 2.12 + (−5.34) − (−4.82) = 1.60 eV when Cl-poor.

##### Charge −2

VASP printed this energy after each step of the relaxation, in eV, and then these last iterations.

```
   1 F= -.96024877E+03 E0= -.96024855E+03  d E =-.445717E-03
   1 F= -.96027620E+03 E0= -.96027620E+03  d E =-.960276E+03
   2 F= -.96056935E+03 E0= -.96056935E+03  d E =-.960569E+03
   3 F= -.96057542E+03 E0= -.96057542E+03  d E =-.960575E+03
   4 F= -.96071217E+03 E0= -.96071217E+03  d E =-.960712E+03
   5 F= -.96072147E+03 E0= -.96072147E+03  d E =-.960721E+03
   6 F= -.96079667E+03 E0= -.96079667E+03  d E =-.960797E+03
   7 F= -.96084769E+03 E0= -.96084769E+03  d E =-.960848E+03
   8 F= -.96089747E+03 E0= -.96089747E+03  d E =-.960897E+03
   9 F= -.96092640E+03 E0= -.96092640E+03  d E =-.960926E+03
  10 F= -.96095488E+03 E0= -.96095488E+03  d E =-.960955E+03
  11 F= -.96096175E+03 E0= -.96096175E+03  d E =-.960962E+03
  12 F= -.96097052E+03 E0= -.96097052E+03  d E =-.960971E+03
  13 F= -.96097311E+03 E0= -.96097311E+03  d E =-.960973E+03
  14 F= -.96097606E+03 E0= -.96097606E+03  d E =-.960976E+03
  15 F= -.96097605E+03 E0= -.96097605E+03  d E =-.960976E+03
  16 F= -.96097805E+03 E0= -.96097805E+03  d E =-.960978E+03
  17 F= -.96097809E+03 E0= -.96097809E+03  d E =-.960978E+03
  18 F= -.96097888E+03 E0= -.96097888E+03  d E =-.960979E+03
   1 F= -.96097880E+03 E0= -.96097880E+03  d E =-.229203E-11

       N       E                     dE             d eps       ncg     rms          rms(c)
DAV:   1    -0.961032278604E+03   -0.96103E+03   -0.13687E+00   424   0.248E+00    0.195E+00
DAV:   2    -0.960997145750E+03    0.35133E-01   -0.19300E-01   616   0.143E+00    0.722E-01
DAV:   3    -0.960978411217E+03    0.18735E-01   -0.53147E-02   544   0.623E-01    0.259E-01
DAV:   4    -0.960978712169E+03   -0.30095E-03   -0.29230E-02   624   0.374E-01    0.201E-01
DAV:   5    -0.960978854877E+03   -0.14271E-03   -0.32245E-03   656   0.161E-01    0.147E-01
DAV:   6    -0.960978797829E+03    0.57048E-04   -0.45318E-04   304   0.652E-02
   1 F= -.96097880E+03 E0= -.96097880E+03  d E =-.229203E-11

  free  energy   TOTEN  =      -960.97879783 eV
  energy  without entropy=     -960.97879783  energy(sigma->0) =     -960.97879783
```

It has 2 electrons more than the nominal charges would give. It started from the perfect crystal's positions, slightly shaken. In 20 steps F fell by 0.73 eV, E0 ended at −960.9788 eV, and the largest force ended at 0.032 eV/Å. Its electrons are even in number, and this run had no unpaired spins. The relaxation and the second sampling of k took 26 min of wall time on 16 CPU cores.

Its atoms are Li 1 to 4, Cl 5 to 8, Ge 9 to 20, Se 21 to 56, Y 57 to 61 and La 62 to 64. These are the relaxed atoms nearest to the defect, and any others that moved far.

| Atom | From the defect (Å) | Offset x, y, z (Å) | Moved (Å) |
|---|---|---|---|
| Y61 (the defect's) | 0.00 | 0.00 0.00 0.00 | 0.34 |
| Se47 | 2.83 | −0.67 1.96 1.92 | 0.42 |
| Se30 | 2.89 | −0.36 2.16 −1.88 | 0.12 |
| Se56 | 2.92 | −1.16 −1.92 1.88 | 0.10 |
| Se55 | 2.95 | −1.13 −1.85 −1.99 | 0.05 |
| Se50 | 2.97 | 2.26 −0.72 1.79 | 0.33 |
| Se49 | 3.02 | 2.29 −0.70 −1.85 | 0.32 |
| Se40 | 3.20 | −3.18 0.17 −0.32 | 0.35 |
| Ge16 | 3.72 | −2.64 1.72 −1.97 | 0.08 |
| Se23 | 3.83 | 2.71 2.71 −0.04 | 0.25 |
| Ge15 | 3.95 | −3.09 1.47 1.96 | 0.60 |
| La64 | 3.98 | 0.19 0.00 3.97 | 0.16 |
| La62 | 4.02 | 0.29 0.05 −4.01 | 0.11 |
| Ge20 | 4.08 | 3.39 1.31 1.87 | 0.14 |
| Se25 | 5.26 | −2.94 −0.11 4.36 | 0.68 |

These pairs are much closer than any of their kind in the perfect crystal: La–Y at 3.98 Å and La–Y at 4.02 Å.

VASP's levels round the last filled one were these, in eV.

```
 k-point     1 :       0.1880   -0.1470   -0.4170
  band No.  band energies     occupation
    188       0.5013      2.00000
    189       0.5622      2.00000
    190       0.6020      2.00000
    191       0.7060      2.00000
    192       0.8466      2.00000
    193       1.9601      2.00000
    194       2.6029      0.00000
    195       2.7305      0.00000
    196       2.8252      0.00000
    197       2.8551      0.00000
    198       2.9449      0.00000
    199       3.0288      0.00000
```

The mean potential at the atoms differs from the perfect cell's so that +0.002 eV is added to each, and the perfect cell's highest filled level, 0.836 eV, is taken away. The shares are from VASP's projections on the atoms.

| Band | Level (eV) | Filling | Atoms spanned | Largest shares |
|---|---|---|---|---|
| 193 | 1.13 | 1.00 | 9.2 | Ge15 21%, Se25 17%, Se46 14% |
| 194 | 1.77 | 0.00 | 22.7 | Ge13 9%, Ge20 9%, Se23 7% |

VASP's potentials at the atoms were these, in eV.

```
       1 -30.8101       2 -30.4320       3 -30.5425       4 -30.7262       5 -96.7995
       6 -97.4252       7 -97.2630       8 -97.3226       9 -39.8615      10 -39.7169
      11 -39.9887      12 -39.6880      13 -40.0520      14 -40.0352      15 -38.5816
      16 -39.7213      17 -39.9564      18 -39.8618      19 -39.9834      20 -39.9767
      21 -61.2746      22 -61.0857      23 -61.3482      24 -61.4673      25 -60.5199
      26 -61.3711      27 -60.8943      28 -60.9939      29 -60.6157      30 -60.4444
      31 -60.4987      32 -60.6049      33 -60.6230      34 -60.7014      35 -60.6701
      36 -60.6127      37 -60.3100      38 -60.4443      39 -61.3767      40 -60.6487
      41 -61.3880      42 -61.3606      43 -61.3519      44 -61.3375      45 -60.6101
      46 -59.9073      47 -59.8329      48 -60.5218      49 -60.6273      50 -60.5182
      51 -60.6971      52 -60.6452      53 -60.5782      54 -60.5303      55 -60.5720
      56 -60.5596      57 -43.6189      58 -43.5572      59 -43.4472      60 -43.3662
      61 -43.3548      62-108.2461      63-108.7429      64-107.8975
```

The point-charge model gives +0.651 eV for the images. Beyond 6.09 Å the 38 far atoms' potentials differ from the model's by −0.032 V, with a scatter of 0.114 V. So E_corr = 0.651 − (−2)(−0.032) = +0.587 eV.

E_defect − E_perfect = −960.9788 − (−975.3983) = 14.419 eV.

With the second sampling of k the same atoms gave this.

```
   1 F= -.96072510E+03 E0= -.96072510E+03  d E =-.264678E-14
```

There the difference is −960.7251 − (−974.9118) = 14.187 eV. The error bar is √(0.233² + 0.228² + 0.001²), which is rounded to 0.33 eV.

Against the pure elements, with E_F = 0, E_f = 14.419 + (0.587) + (−29.542) − (−20.040) + (−2)(0.750) = 4.01 ± 0.33 eV. It becomes 4.01 + (−5.69) − (−5.17) = 3.49 eV when Cl-rich and 4.01 + (−5.34) − (−4.82) = 3.49 eV when Cl-poor.

##### Its transition levels

Of these states, that at 0 is lowest for every Fermi level in the gap.

#### The Y-on-Ge antisite, on site Ge8

##### Charge +1

VASP printed this energy after each step of the relaxation, in eV, and then these last iterations.

```
   1 F= -.98238655E+03 E0= -.98238506E+03  d E =-.296458E-02  mag=     2.0000
   1 F= -.98462473E+03 E0= -.98461950E+03  d E =-.984625E+03  mag=    -0.0052
   1 F= -.98500443E+03 E0= -.98500443E+03  d E =-.387680E-10  mag=    -2.0000
   1 F= -.98479522E+03 E0= -.98479490E+03  d E =-.634578E-03  mag=     0.0019
   1 F= -.98504611E+03 E0= -.98504594E+03  d E =-.337145E-03  mag=    -0.0000
   1 F= -.98513491E+03 E0= -.98513487E+03  d E =-.741163E-04  mag=    -0.0000
   1 F= -.98530412E+03 E0= -.98530412E+03  d E =-.569117E-43  mag=     0.0000
   1 F= -.98525079E+03 E0= -.98525079E+03  d E =-.733338E-31  mag=     0.0000
   1 F= -.98550351E+03 E0= -.98550351E+03  d E =-.653260E-16  mag=    -0.0000
   1 F= -.98550326E+03 E0= -.98550326E+03  d E =-.431155E-23  mag=    -0.0000
   1 F= -.98561561E+03 E0= -.98561561E+03  d E =-.128232E-50  mag=     0.0000
   1 F= -.98562896E+03 E0= -.98562896E+03  d E =-.463814E-52  mag=    -0.0000
   1 F= -.98566215E+03 E0= -.98566215E+03  d E =-.978739E-53  mag=     0.0000
   1 F= -.98568442E+03 E0= -.98568442E+03  d E =-.522775E-13  mag=    -0.0000
   1 F= -.98572792E+03 E0= -.98572792E+03  d E =-.213521E-14  mag=     0.0000
   1 F= -.98576624E+03 E0= -.98576624E+03  d E =-.404161E-11  mag=     0.0000
   1 F= -.98578767E+03 E0= -.98578767E+03  d E =-.460081E-13  mag=     0.0000
   1 F= -.98579996E+03 E0= -.98579996E+03  d E =-.478521E-12  mag=    -0.0000
   1 F= -.98581281E+03 E0= -.98581281E+03  d E =-.122979E-17  mag=    -0.0000
   1 F= -.98582166E+03 E0= -.98582166E+03  d E =-.394653E-12  mag=    -0.0000
   1 F= -.98583153E+03 E0= -.98583153E+03  d E =-.975458E-59  mag=     0.0000
   1 F= -.98583818E+03 E0= -.98583818E+03  d E =-.646670E-11  mag=    -0.0000
   1 F= -.98584269E+03 E0= -.98584269E+03  d E =-.158859E-16  mag=    -0.0000
   1 F= -.98584638E+03 E0= -.98584638E+03  d E =-.446107E-60  mag=    -0.0000

       N       E                     dE             d eps       ncg     rms          rms(c)
...
DAV:   8    -0.985845627315E+03    0.17545E-04   -0.13109E-03   920   0.110E-01    0.735E-02
DAV:   9    -0.985846059970E+03   -0.43266E-03   -0.27246E-03  1016   0.121E-01    0.586E-02
DAV:  10    -0.985845918044E+03    0.14193E-03   -0.16072E-03   784   0.110E-01    0.428E-02
DAV:  11    -0.985846078306E+03   -0.16026E-03   -0.32499E-04   512   0.573E-02    0.248E-02
DAV:  12    -0.985846286079E+03   -0.20777E-03   -0.29977E-04   568   0.661E-02    0.132E-02
DAV:  13    -0.985846376348E+03   -0.90269E-04   -0.10580E-04   488   0.571E-02
   1 F= -.98584638E+03 E0= -.98584638E+03  d E =-.446107E-60  mag=    -0.0000

  free  energy   TOTEN  =      -985.84637635 eV
  energy  without entropy=     -985.84637635  energy(sigma->0) =     -985.84637635
```

It has 2 holes more than the nominal charges would give. It started from the perfect crystal's positions, with the bonds round one or two ions bent to hold the extra charge, slightly shaken. In 24 steps F fell by 3.46 eV, E0 ended at −985.8464 eV, and the largest force ended at 0.056 eV/Å. The cell's moment is 0.00 μB. The relaxation and the second sampling of k took 86 min of wall time on 16 CPU cores.

Its atoms are Li 1 to 4, Cl 5 to 8, Ge 9 to 19, Se 20 to 55, Y 56 to 60 and La 61 to 64. These are the relaxed atoms nearest to the defect, and any others that moved far or hold much spin, with the moments that VASP found in their spheres.

| Atom | From the defect (Å) | Offset x, y, z (Å) | Moved (Å) | Moment (μB) |
|---|---|---|---|---|
| Y56 (the defect's) | 0.00 | 0.00 0.00 0.00 | 0.65 | 0.00 |
| Se29 | 2.68 | 2.63 0.47 0.06 | 0.38 | 0.00 |
| Se44 | 2.69 | −0.93 2.52 0.01 | 0.28 | 0.00 |
| Se39 | 2.76 | −0.08 −1.33 2.41 | 0.49 | 0.00 |
| Se42 | 2.83 | 0.15 −1.58 −2.34 | 0.75 | 0.00 |
| Se50 | 3.31 | −3.31 −0.02 0.09 | 0.08 | 0.00 |
| Se54 | 3.73 | 1.72 −3.31 0.04 | 0.23 | 0.00 |
| Ge9 | 3.94 | 0.46 0.13 −3.91 | 0.26 | 0.00 |
| Ge15 | 4.01 | 0.48 0.33 3.97 | 0.09 | 0.00 |
| Y57 | 4.14 | −3.05 2.16 −1.79 | 0.16 | 0.00 |
| La64 | 4.16 | 3.22 −1.60 2.08 | 0.25 | 0.00 |
| La61 | 4.16 | 3.36 −1.51 −1.95 | 0.15 | 0.00 |
| Y60 | 4.18 | −2.98 2.17 1.98 | 0.13 | 0.00 |
| Se27 | 4.40 | −0.71 2.22 −3.73 | 0.18 | 0.00 |
| Se55 | 5.89 | 1.90 −3.37 4.44 | 0.43 | 0.00 |
| Se37 | 6.10 | 1.83 −3.36 −4.75 | 0.93 | 0.00 |
| Se38 | 6.17 | −1.86 5.55 −1.94 | 0.44 | 0.00 |
| Li3 | 6.95 | 4.04 −0.78 −5.59 | 1.63 | 0.00 |
| Se36 | 8.22 | 1.92 −3.46 −7.20 | 0.31 | 0.00 |

VASP's levels round the last filled one were these, in eV. The second spin's were the same.

```
 spin component 1
 k-point     1 :       0.1880   -0.1470   -0.4170
  band No.  band energies     occupation
    190       0.4890      1.00000
    191       0.5495      1.00000
    192       0.6179      1.00000
    193       0.6518      1.00000
    194       0.6974      1.00000
    195       0.7529      1.00000
    196       2.1662      0.00000
    197       2.4565      0.00000
    198       2.7336      0.00000
    199       2.7711      0.00000
    200       2.9034      0.00000
    201       2.9333      0.00000
```

The mean potential at the atoms differs from the perfect cell's so that +0.007 eV is added to each, and the perfect cell's highest filled level, 0.836 eV, is taken away. The shares are from VASP's projections on the atoms.

| Band | Level (eV) | Filling | Atoms spanned | Largest shares |
|---|---|---|---|---|
| 195 | −0.08 | 1.00 | 7.8 | Se31 25%, Se30 22%, Se49 7% |
| 196 | 1.34 | 0.00 | 4.6 | Se36 33%, Se37 32%, Se38 6% |

An extra carrier sits on Se36, 8.2 Å away, so this state is a polaron at a distance from the defect, and a nearer ion might bind it more strongly.

VASP's potentials at the atoms were these, in eV.

```
       1 -30.4143       2 -30.0623       3 -30.4864       4 -30.4386       5 -96.4465
       6 -97.1396       7 -97.0239       8 -97.0300       9 -39.8289      10 -39.8238
      11 -40.1480      12 -40.1913      13 -39.9125      14 -39.8320      15 -39.6279
      16 -39.8510      17 -39.9527      18 -39.8673      19 -39.8028      20 -61.4649
      21 -61.1918      22 -61.1934      23 -61.3099      24 -61.2642      25 -61.6709
      26 -60.8853      27 -60.8610      28 -60.5603      29 -59.5272      30 -60.4440
      31 -60.3860      32 -60.5824      33 -60.5533      34 -60.7093      35 -60.5732
      36 -62.0210      37 -61.9376      38 -61.4722      39 -60.3700      40 -61.2780
      41 -61.2996      42 -60.7618      43 -61.3153      44 -59.6847      45 -60.4625
      46 -60.2719      47 -60.6626      48 -60.4069      49 -60.3736      50 -60.6548
      51 -60.4666      52 -60.5055      53 -60.6986      54 -60.5387      55 -60.5718
      56 -43.1826      57 -43.4037      58 -43.5676      59 -43.5027      60 -43.3251
      61-108.2144      62-108.5803      63-108.2236      64-107.9842
```

Se36, 8.2 Å away, lies 1.7 V from the far atoms' median. So the alignment leaves out Ge12, Se36 and Se37. Se37, 6.1 Å away, lies 1.6 V from the far atoms' median. So the alignment leaves out Ge11.

The point-charge model gives +0.163 eV for the images. Beyond 6.09 Å the 33 remaining far atoms' potentials differ from the model's by +0.086 V, with a scatter of 0.114 V. So E_corr = 0.163 − (+1)(0.086) = +0.077 eV.

E_defect − E_perfect = −985.8464 − (−975.3983) = −10.448 eV.

With the second sampling of k the same atoms gave this.

```
   1 F= -.98554638E+03 E0= -.98554638E+03  d E =-.110282E-33  mag=     0.0000
```

There the difference is −985.5464 − (−974.9118) = −10.635 eV. The error bar is √(0.186² + 0.114² + 0.004²), which is rounded to 0.22 eV.

Against the pure elements, with E_F = 0, E_f = −10.448 + (0.077) − (−20.040) + (−13.784) + (+1)(0.750) = −3.37 ± 0.22 eV. It becomes −3.37 − (−5.17) + (−0.46) = 1.35 eV when Cl-rich and −3.37 − (−4.82) + (0.01) = 1.47 eV when Cl-poor.

##### Charge 0

VASP printed this energy after each step of the relaxation, in eV, and then these last iterations.

```
   1 F= -.98385658E+03 E0= -.98385606E+03  d E =-.104059E-02  mag=     1.0000
   1 F= -.98385427E+03 E0= -.98385349E+03  d E =-.983854E+03  mag=     1.0000
   2 F= -.98415626E+03 E0= -.98415583E+03  d E =-.984156E+03  mag=     1.0000
   3 F= -.98418150E+03 E0= -.98418150E+03  d E =-.984182E+03  mag=     1.0000
   4 F= -.98432784E+03 E0= -.98432784E+03  d E =-.984328E+03  mag=     1.0000
   5 F= -.98430558E+03 E0= -.98430558E+03  d E =-.984306E+03  mag=     1.0000
   6 F= -.98435084E+03 E0= -.98435084E+03  d E =-.984351E+03  mag=     1.0000
   7 F= -.98436631E+03 E0= -.98436631E+03  d E =-.984366E+03  mag=     1.0000
   8 F= -.98436941E+03 E0= -.98436941E+03  d E =-.984369E+03  mag=     1.0000
   9 F= -.98437506E+03 E0= -.98437506E+03  d E =-.984375E+03  mag=     1.0000
  10 F= -.98437785E+03 E0= -.98437785E+03  d E =-.984378E+03  mag=     1.0000
  11 F= -.98438193E+03 E0= -.98438193E+03  d E =-.984382E+03  mag=     1.0000
  12 F= -.98438763E+03 E0= -.98438763E+03  d E =-.984388E+03  mag=     1.0000
  13 F= -.98439627E+03 E0= -.98439627E+03  d E =-.984396E+03  mag=     1.0000
  14 F= -.98440770E+03 E0= -.98440770E+03  d E =-.984408E+03  mag=     1.0000
  15 F= -.98441521E+03 E0= -.98441521E+03  d E =-.984415E+03  mag=     1.0000
  16 F= -.98442253E+03 E0= -.98442253E+03  d E =-.984423E+03  mag=     1.0000
  17 F= -.98442681E+03 E0= -.98442681E+03  d E =-.984427E+03  mag=     1.0000
  18 F= -.98442975E+03 E0= -.98442975E+03  d E =-.984430E+03  mag=     1.0000
  19 F= -.98443239E+03 E0= -.98443239E+03  d E =-.984432E+03  mag=     1.0000
  20 F= -.98443464E+03 E0= -.98443464E+03  d E =-.984435E+03  mag=     1.0000
  21 F= -.98443672E+03 E0= -.98443672E+03  d E =-.984437E+03  mag=     1.0000
   1 F= -.98443785E+03 E0= -.98443785E+03  d E =-.170960E-32  mag=     1.0000

       N       E                     dE             d eps       ncg     rms          rms(c)
...
DAV:   5    -0.984437513299E+03   -0.13027E-02   -0.28560E-02  1384   0.478E-01    0.579E-01
DAV:   6    -0.984436954310E+03    0.55899E-03   -0.48669E-03  1352   0.189E-01    0.330E-01
DAV:   7    -0.984437309339E+03   -0.35503E-03   -0.56962E-03  1280   0.178E-01    0.119E-01
DAV:   8    -0.984437503514E+03   -0.19417E-03   -0.18228E-03  1096   0.127E-01    0.147E-01
DAV:   9    -0.984437723127E+03   -0.21961E-03   -0.15811E-03   944   0.105E-01    0.842E-02
DAV:  10    -0.984437846891E+03   -0.12376E-03   -0.69614E-04   688   0.987E-02
   1 F= -.98443785E+03 E0= -.98443785E+03  d E =-.170960E-32  mag=     1.0000

  free  energy   TOTEN  =      -984.43784689 eV
  energy  without entropy=     -984.43784689  energy(sigma->0) =     -984.43784689
```

It has 1 hole more than the nominal charges would give. It started from PET-MAD's structure, with the bonds round one or two ions bent to hold the extra charge, slightly shaken. In 23 steps F fell by 0.58 eV, E0 ended at −984.4379 eV, and the largest force ended at 0.037 eV/Å. The cell's moment is 1.00 μB. The relaxation and the second sampling of k took 67 min of wall time on 16 CPU cores.

Its atoms are Li 1 to 4, Cl 5 to 8, Ge 9 to 19, Se 20 to 55, Y 56 to 60 and La 61 to 64. These are the relaxed atoms nearest to the defect, and any others that moved far or hold much spin, with the moments that VASP found in their spheres.

| Atom | From the defect (Å) | Offset x, y, z (Å) | Moved (Å) | Moment (μB) |
|---|---|---|---|---|
| Y56 (the defect's) | 0.00 | 0.00 0.00 0.00 | 0.62 | 0.01 |
| Se44 | 2.66 | −0.90 2.51 0.04 | 0.22 | 0.00 |
| Se29 | 2.67 | 2.63 0.49 −0.01 | 0.34 | 0.00 |
| Se39 | 2.74 | −0.12 −1.35 2.38 | 0.48 | 0.00 |
| Se42 | 2.78 | 0.00 −1.52 −2.33 | 0.66 | 0.03 |
| Se50 | 3.33 | −3.33 0.01 0.07 | 0.06 | 0.00 |
| Se54 | 3.80 | 1.80 −3.34 −0.07 | 0.17 | 0.00 |
| Ge9 | 3.97 | 0.41 0.12 −3.94 | 0.27 | 0.00 |
| Ge15 | 3.99 | 0.44 0.30 3.95 | 0.11 | 0.00 |
| La64 | 4.14 | 3.27 −1.58 1.99 | 0.16 | 0.00 |
| Y57 | 4.16 | −3.01 2.22 −1.81 | 0.10 | 0.00 |
| Y60 | 4.17 | −2.95 2.17 1.98 | 0.07 | 0.00 |
| La61 | 4.19 | 3.33 −1.51 −2.04 | 0.13 | 0.01 |
| Se27 | 4.44 | −0.72 2.22 −3.78 | 0.16 | 0.00 |
| Se37 | 5.80 | 1.95 −3.32 −4.33 | 0.49 | 0.26 |
| Li3 | 6.92 | 3.79 −1.25 −5.65 | 1.15 | 0.00 |
| Se36 | 8.32 | 1.97 −3.36 −7.35 | 0.13 | 0.26 |

VASP's levels round the last filled one were these, in eV.

```
 spin component 1
 k-point     1 :       0.1880   -0.1470   -0.4170
  band No.  band energies     occupation
    191       0.5829      1.00000
    192       0.6048      1.00000
    193       0.6450      1.00000
    194       0.7382      1.00000
    195       0.7548      1.00000
    196       0.8858      1.00000
    197       2.6267      0.00000
    198       2.7325      0.00000
    199       2.8993      0.00000
    200       2.9423      0.00000
    201       2.9751      0.00000
    202       3.0538      0.00000
 spin component 2
 k-point     1 :       0.1880   -0.1470   -0.4170
  band No.  band energies     occupation
    190       0.5092      1.00000
    191       0.5923      1.00000
    192       0.6198      1.00000
    193       0.6527      1.00000
    194       0.7544      1.00000
    195       0.7670      1.00000
    196       1.6250      0.00000
    197       2.6422      0.00000
    198       2.7349      0.00000
    199       2.9239      0.00000
    200       2.9581      0.00000
    201       2.9839      0.00000
```

The mean potential at the atoms differs from the perfect cell's so that −0.041 eV is added to each, and the perfect cell's highest filled level, 0.836 eV, is taken away. The shares are from VASP's projections on the atoms.

| Spin | Band | Level (eV) | Filling | Atoms spanned | Largest shares |
|---|---|---|---|---|---|
| up | 196 | 0.01 | 1.00 | 7.2 | Se36 26%, Se37 24%, Se55 8% |
| up | 197 | 1.75 | 0.00 | 22.3 | Ge17 11%, Se38 8%, Se43 7% |
| down | 195 | −0.11 | 1.00 | 14.2 | Se31 18%, Se30 13%, Se48 7% |
| down | 196 | 0.75 | 0.00 | 4.1 | Se37 35%, Se36 34%, Se42 4% |

E_defect − E_perfect = −984.4379 − (−975.3983) = −9.040 eV.

With the second sampling of k the same atoms gave this.

```
   1 F= -.98412079E+03 E0= -.98412079E+03  d E =-.545887E-29  mag=     1.0000
```

There the difference is −984.1208 − (−974.9118) = −9.209 eV. The error bar is √(0.169² + 0.002²), which is rounded to 0.17 eV.

Against the pure elements, with E_F = 0, E_f = −9.040 − (−20.040) + (−13.784) = −2.78 ± 0.17 eV. It becomes −2.78 − (−5.17) + (−0.46) = 1.93 eV when Cl-rich and −2.78 − (−4.82) + (0.01) = 2.05 eV when Cl-poor.

##### Charge −1

VASP printed this energy after each step of the relaxation, in eV, and then these last iterations.

```
   1 F= -.98075976E+03 E0= -.98075976E+03  d E =-.107051E-18
   1 F= -.98300491E+03 E0= -.98300491E+03  d E =-.983005E+03
   2 F= -.98308257E+03 E0= -.98308257E+03  d E =-.983083E+03
   3 F= -.98317557E+03 E0= -.98317557E+03  d E =-.983176E+03
   4 F= -.98317621E+03 E0= -.98317621E+03  d E =-.983176E+03
   5 F= -.98322264E+03 E0= -.98322264E+03  d E =-.983223E+03
   6 F= -.98322477E+03 E0= -.98322477E+03  d E =-.983225E+03
   7 F= -.98323880E+03 E0= -.98323880E+03  d E =-.983239E+03
   8 F= -.98324056E+03 E0= -.98324056E+03  d E =-.983241E+03
   9 F= -.98324429E+03 E0= -.98324429E+03  d E =-.983244E+03
  10 F= -.98324488E+03 E0= -.98324488E+03  d E =-.983245E+03
  11 F= -.98324657E+03 E0= -.98324657E+03  d E =-.983247E+03
  12 F= -.98324665E+03 E0= -.98324665E+03  d E =-.983247E+03
  13 F= -.98324744E+03 E0= -.98324744E+03  d E =-.983247E+03
   1 F= -.98324744E+03 E0= -.98324744E+03  d E =-.343957E-25

       N       E                     dE             d eps       ncg     rms          rms(c)
DAV:   1    -0.983294453318E+03   -0.98329E+03   -0.12129E+00   432   0.226E+00    0.222E+00
DAV:   2    -0.983264570305E+03    0.29883E-01   -0.16840E-01   616   0.138E+00    0.759E-01
DAV:   3    -0.983247097888E+03    0.17472E-01   -0.47854E-02   536   0.570E-01    0.245E-01
DAV:   4    -0.983247343513E+03   -0.24563E-03   -0.30182E-02   624   0.366E-01    0.204E-01
DAV:   5    -0.983247486698E+03   -0.14318E-03   -0.31023E-03   624   0.158E-01    0.197E-01
DAV:   6    -0.983247444107E+03    0.42590E-04   -0.22587E-04   256   0.633E-02
   1 F= -.98324744E+03 E0= -.98324744E+03  d E =-.343957E-25

  free  energy   TOTEN  =      -983.24744411 eV
  energy  without entropy=     -983.24744411  energy(sigma->0) =     -983.24744411
```

At this charge every ion could keep its nominal one. It started from the perfect crystal's positions, slightly shaken. In 15 steps F fell by 2.49 eV, E0 ended at −983.2474 eV, and the largest force ended at 0.020 eV/Å. Its electrons are even in number, and this run had no unpaired spins. The relaxation and the second sampling of k took 27 min of wall time on 16 CPU cores.

Its atoms are Li 1 to 4, Cl 5 to 8, Ge 9 to 19, Se 20 to 55, Y 56 to 60 and La 61 to 64. These are the relaxed atoms nearest to the defect, and any others that moved far.

| Atom | From the defect (Å) | Offset x, y, z (Å) | Moved (Å) |
|---|---|---|---|
| Y56 (the defect's) | 0.00 | 0.00 0.00 0.00 | 0.57 |
| Se44 | 2.65 | −0.91 2.49 0.02 | 0.23 |
| Se29 | 2.66 | 2.61 0.53 −0.03 | 0.26 |
| Se39 | 2.73 | −0.15 −1.36 2.37 | 0.51 |
| Se42 | 2.75 | −0.09 −1.40 −2.36 | 0.54 |
| Se50 | 3.35 | −3.35 0.01 0.03 | 0.06 |
| Se54 | 3.78 | 1.82 −3.31 −0.06 | 0.08 |
| Ge15 | 3.96 | 0.41 0.30 3.93 | 0.09 |
| Ge9 | 4.00 | 0.40 0.20 −3.98 | 0.16 |
| La64 | 4.12 | 3.29 −1.53 1.95 | 0.08 |
| Y57 | 4.17 | −3.01 2.20 −1.86 | 0.10 |
| La61 | 4.17 | 3.30 −1.46 −2.09 | 0.08 |
| Y60 | 4.18 | −2.98 2.19 1.94 | 0.10 |
| Se27 | 4.54 | −0.77 2.28 −3.85 | 0.06 |

VASP's levels round the last filled one were these, in eV.

```
 k-point     1 :       0.1880   -0.1470   -0.4170
  band No.  band energies     occupation
    191       0.6064      2.00000
    192       0.6423      2.00000
    193       0.6692      2.00000
    194       0.7355      2.00000
    195       0.8627      2.00000
    196       0.9517      2.00000
    197       2.6773      0.00000
    198       2.7205      0.00000
    199       2.9327      0.00000
    200       2.9771      0.00000
    201       3.0192      0.00000
    202       3.1018      0.00000
```

The mean potential at the atoms differs from the perfect cell's so that −0.094 eV is added to each, and the perfect cell's highest filled level, 0.836 eV, is taken away. The shares are from VASP's projections on the atoms.

| Band | Level (eV) | Filling | Atoms spanned | Largest shares |
|---|---|---|---|---|
| 196 | 0.02 | 1.00 | 6.3 | Se37 29%, Se36 25%, Se55 6% |
| 197 | 1.75 | 0.00 | 22.2 | Ge13 12%, Se22 7%, Se23 7% |

VASP's potentials at the atoms were these, in eV.

```
       1 -30.5314       2 -30.1448       3 -30.2554       4 -30.5748       5 -96.5615
       6 -97.2303       7 -97.1139       8 -97.0982       9 -39.7242      10 -39.7383
      11 -39.7394      12 -39.8580      13 -39.9897      14 -39.8245      15 -39.6721
      16 -39.7863      17 -39.9298      18 -39.8763      19 -39.8940      20 -61.2962
      21 -60.9679      22 -61.2907      23 -61.2976      24 -61.2381      25 -61.3115
      26 -60.8373      27 -60.7952      28 -60.4004      29 -59.5311      30 -60.4246
      31 -60.3714      32 -60.5382      33 -60.4825      34 -60.4919      35 -60.5437
      36 -60.3038      37 -60.2161      38 -61.2926      39 -60.4241      40 -61.2470
      41 -61.3136      42 -60.5655      43 -61.2893      44 -59.7438      45 -60.5152
      46 -60.2970      47 -60.4477      48 -60.4544      49 -60.4366      50 -60.7124
      51 -60.5663      52 -60.5112      53 -60.5305      54 -60.4926      55 -60.4064
      56 -42.9129      57 -43.3702      58 -43.4141      59 -43.4659      60 -43.3392
      61-107.9922      62-108.5665      63-108.1441      64-107.8372
```

The point-charge model gives +0.163 eV for the images. Beyond 6.09 Å the 34 far atoms' potentials differ from the model's by −0.083 V, with a scatter of 0.052 V. So E_corr = 0.163 − (−1)(−0.083) = +0.080 eV.

E_defect − E_perfect = −983.2474 − (−975.3983) = −7.849 eV.

With the second sampling of k the same atoms gave this.

```
   1 F= -.98289439E+03 E0= -.98289439E+03  d E =-.256832E-17
```

There the difference is −982.8944 − (−974.9118) = −7.983 eV. The error bar is √(0.133² + 0.052² + 0.000²), which is rounded to 0.15 eV.

Against the pure elements, with E_F = 0, E_f = −7.849 + (0.080) − (−20.040) + (−13.784) + (−1)(0.750) = −2.26 ± 0.15 eV. It becomes −2.26 − (−5.17) + (−0.46) = 2.45 eV when Cl-rich and −2.26 − (−4.82) + (0.01) = 2.57 eV when Cl-poor.

##### Its transition levels

Its lowest states cross where E_F = (−2.26 − (−3.37))/2 = 0.55 eV, from +1 to −1.

#### The Ge vacancy, on site Ge6

##### Charge 0

VASP printed this energy after each step of the relaxation, in eV, and then these last iterations.

```
   1 F= -.95902903E+03 E0= -.95902903E+03  d E =-.336121E-26  mag=     0.0000
   1 F= -.95906631E+03 E0= -.95906631E+03  d E =-.959066E+03  mag=    -0.0000
   2 F= -.95920765E+03 E0= -.95920765E+03  d E =-.959208E+03  mag=    -0.0000
   3 F= -.95918894E+03 E0= -.95918894E+03  d E =-.959189E+03  mag=    -0.0000
   4 F= -.95925258E+03 E0= -.95925258E+03  d E =-.959253E+03  mag=    -0.0000
   5 F= -.95924701E+03 E0= -.95924701E+03  d E =-.959247E+03  mag=    -0.0000
   6 F= -.95926221E+03 E0= -.95926221E+03  d E =-.959262E+03  mag=     0.0000
   7 F= -.95925917E+03 E0= -.95925917E+03  d E =-.959259E+03  mag=    -0.0000
   8 F= -.95926881E+03 E0= -.95926881E+03  d E =-.959269E+03  mag=    -0.0000
   9 F= -.95926958E+03 E0= -.95926958E+03  d E =-.959270E+03  mag=    -0.0000
  10 F= -.95927276E+03 E0= -.95927276E+03  d E =-.959273E+03  mag=    -0.0000
  11 F= -.95927404E+03 E0= -.95927404E+03  d E =-.959274E+03  mag=     0.0000
  12 F= -.95927649E+03 E0= -.95927649E+03  d E =-.959276E+03  mag=     0.0000
  13 F= -.95927752E+03 E0= -.95927752E+03  d E =-.959278E+03  mag=     0.0000
  14 F= -.95927954E+03 E0= -.95927954E+03  d E =-.959280E+03  mag=     0.0000
  15 F= -.95928095E+03 E0= -.95928095E+03  d E =-.959281E+03  mag=    -0.0000
  16 F= -.95928335E+03 E0= -.95928335E+03  d E =-.959283E+03  mag=    -0.0000
  17 F= -.95929265E+03 E0= -.95929265E+03  d E =-.959293E+03  mag=    -0.0000
  18 F= -.95929742E+03 E0= -.95929742E+03  d E =-.959297E+03  mag=    -0.0000
  19 F= -.95930885E+03 E0= -.95930885E+03  d E =-.959309E+03  mag=    -0.0000
  20 F= -.95932001E+03 E0= -.95932001E+03  d E =-.959320E+03  mag=     0.0000
  21 F= -.95933414E+03 E0= -.95933414E+03  d E =-.959334E+03  mag=     0.0000
  22 F= -.95935124E+03 E0= -.95935124E+03  d E =-.959351E+03  mag=    -0.0000
  23 F= -.95936305E+03 E0= -.95936305E+03  d E =-.959363E+03  mag=    -0.0000
  24 F= -.95937882E+03 E0= -.95937882E+03  d E =-.959379E+03  mag=     0.0000
  25 F= -.95938913E+03 E0= -.95938913E+03  d E =-.959389E+03  mag=     0.0000
  26 F= -.95939772E+03 E0= -.95939772E+03  d E =-.959398E+03  mag=     0.0000
  27 F= -.95940939E+03 E0= -.95940939E+03  d E =-.959409E+03  mag=    -0.0000
  28 F= -.95941411E+03 E0= -.95941411E+03  d E =-.959414E+03  mag=     0.0000
  29 F= -.95942080E+03 E0= -.95942080E+03  d E =-.959421E+03  mag=     0.0000
  30 F= -.95942487E+03 E0= -.95942487E+03  d E =-.959425E+03  mag=     0.0000
  31 F= -.95943184E+03 E0= -.95943184E+03  d E =-.959432E+03  mag=     0.0000
  32 F= -.95943222E+03 E0= -.95943222E+03  d E =-.959432E+03  mag=     0.0000
  33 F= -.95943608E+03 E0= -.95943608E+03  d E =-.959436E+03  mag=    -0.0000
   1 F= -.95943471E+03 E0= -.95943471E+03  d E =-.336448E-12  mag=    -0.0000
   1 F= -.95937463E+03 E0= -.95937463E+03  d E =-.352053E-39  mag=     0.0000
   1 F= -.95943685E+03 E0= -.95943685E+03  d E =-.805222E-11  mag=     0.0000

       N       E                     dE             d eps       ncg     rms          rms(c)
...
DAV:  17    -0.959436177772E+03   -0.76321E-03   -0.20531E-03   912   0.110E-01    0.442E-02
DAV:  18    -0.959436118356E+03    0.59416E-04   -0.14519E-03   728   0.985E-02    0.329E-02
DAV:  19    -0.959436320714E+03   -0.20236E-03   -0.13641E-04   504   0.472E-02    0.296E-02
DAV:  20    -0.959436512347E+03   -0.19163E-03   -0.96561E-05   496   0.457E-02    0.203E-02
DAV:  21    -0.959436763782E+03   -0.25144E-03   -0.30198E-04   648   0.519E-02    0.132E-02
DAV:  22    -0.959436849913E+03   -0.86130E-04   -0.74519E-04   664   0.832E-02
   1 F= -.95943685E+03 E0= -.95943685E+03  d E =-.805222E-11  mag=     0.0000

  free  energy   TOTEN  =      -959.43684991 eV
  energy  without entropy=     -959.43684991  energy(sigma->0) =     -959.43684991
```

It has 4 holes more than the nominal charges would give. It started from PET-MAD's structure, slightly shaken. In 37 steps F fell by 0.41 eV, E0 ended at −959.4369 eV, and the largest force ended at 0.061 eV/Å. The cell's moment is 0.00 μB. The relaxation and the second sampling of k took 86 min of wall time on 16 CPU cores.

Its atoms are Li 1 to 4, Cl 5 to 8, Ge 9 to 19, Se 20 to 55, Y 56 to 59 and La 60 to 63. These are the relaxed atoms nearest to the defect, and any others that moved far or hold much spin, with the moments that VASP found in their spheres.

| Atom | From the defect (Å) | Offset x, y, z (Å) | Moved (Å) | Moment (μB) |
|---|---|---|---|---|
| Se40 | 1.29 | −0.53 0.43 −1.09 | 1.24 | 0.00 |
| Se33 | 1.79 | 1.75 0.22 −0.34 | 0.77 | 0.00 |
| Se31 | 2.31 | −1.48 −1.63 −0.69 | 1.01 | 0.00 |
| Se23 | 2.81 | −0.85 1.47 2.24 | 0.39 | 0.00 |
| Y56 | 3.57 | 2.15 2.03 1.99 | 0.61 | 0.00 |
| Ge18 | 3.73 | 0.10 −0.14 −3.73 | 0.16 | 0.00 |
| La60 | 3.91 | −3.21 −1.25 1.85 | 0.08 | 0.00 |
| Se34 | 4.00 | 1.00 3.87 0.06 | 0.09 | 0.00 |
| Ge13 | 4.04 | −0.20 0.16 4.03 | 0.25 | 0.00 |
| Y57 | 4.13 | 2.67 2.52 −1.88 | 0.35 | 0.00 |
| Se28 | 4.26 | −4.09 1.17 0.11 | 0.24 | 0.00 |
| Se32 | 4.51 | 2.36 0.40 −3.82 | 0.27 | 0.00 |
| Li3 | 4.52 | −3.96 −1.31 −1.74 | 1.44 | 0.00 |
| Se48 | 4.53 | −1.15 −1.97 3.91 | 0.16 | 0.00 |
| Se30 | 4.66 | −0.49 −2.32 −4.01 | 0.55 | 0.00 |
| Cl6 | 4.74 | −2.22 3.75 −1.86 | 0.68 | 0.00 |
| Li2 | 4.96 | 1.53 −3.72 −2.90 | 1.41 | 0.00 |
| Cl7 | 5.10 | 1.49 −4.83 −0.63 | 0.87 | 0.00 |
| Se47 | 5.38 | −4.00 0.85 −3.50 | 0.35 | 0.00 |
| Se38 | 5.57 | −1.99 −4.83 1.95 | 0.56 | 0.00 |
| Cl5 | 6.01 | 3.87 −3.51 −2.96 | 1.62 | 0.00 |
| Li4 | 6.21 | 3.87 −4.75 −1.02 | 0.85 | 0.00 |
| Li1 | 6.80 | −2.33 5.10 −3.84 | 1.33 | 0.00 |
| Cl8 | 7.31 | 1.59 −5.81 −4.15 | 0.79 | 0.00 |

These pairs are much closer than any of their kind in the perfect crystal: Se–Se at 2.31 Å and Se–Se at 2.41 Å.

VASP's levels round the last filled one were these, in eV. The second spin's were the same.

```
 spin component 1
 k-point     1 :       0.1880   -0.1470   -0.4170
  band No.  band energies     occupation
    185       0.4433      1.00000
    186       0.5233      1.00000
    187       0.5985      1.00000
    188       0.6371      1.00000
    189       0.6757      1.00000
    190       0.7831      1.00000
    191       2.3649      0.00000
    192       2.4905      0.00000
    193       2.5765      0.00000
    194       2.6697      0.00000
    195       2.8162      0.00000
    196       2.8581      0.00000
```

The mean potential at the atoms differs from the perfect cell's so that +0.126 eV is added to each, and the perfect cell's highest filled level, 0.836 eV, is taken away. The shares are from VASP's projections on the atoms.

| Band | Level (eV) | Filling | Atoms spanned | Largest shares |
|---|---|---|---|---|
| 190 | 0.07 | 1.00 | 12.9 | Se30 17%, Se23 14%, Se49 9% |
| 191 | 1.66 | 0.00 | 22.8 | Se40 12%, Se33 10%, Se31 5% |

E_defect − E_perfect = −959.4369 − (−975.3983) = 15.961 eV.

With the second sampling of k the same atoms gave this.

```
   1 F= -.95905576E+03 E0= -.95905576E+03  d E =-.713388E-24  mag=     0.0000
```

There the difference is −959.0558 − (−974.9118) = 15.856 eV. The error bar is √(0.105² + 0.001²), which is rounded to 0.11 eV.

Against the pure elements, with E_F = 0, E_f = 15.961 + (−13.784) = 2.18 ± 0.11 eV. It becomes 2.18 + (−0.46) = 1.72 eV when Cl-rich and 2.18 + (0.01) = 2.19 eV when Cl-poor.

##### Charge −1

VASP printed this energy after each step of the relaxation, in eV, and then these last iterations.

```
   1 F= -.95520272E+03 E0= -.95520272E+03  d E =-.373537E-15  mag=     3.0000
   1 F= -.95622068E+03 E0= -.95622068E+03  d E =-.956221E+03  mag=     3.0000
   2 F= -.95639324E+03 E0= -.95639324E+03  d E =-.956393E+03  mag=     2.9990
   3 F= -.95656594E+03 E0= -.95656594E+03  d E =-.956566E+03  mag=     3.0002
   4 F= -.95662203E+03 E0= -.95662203E+03  d E =-.956622E+03  mag=     2.9997
   5 F= -.95666969E+03 E0= -.95666969E+03  d E =-.956670E+03  mag=     3.0007
   6 F= -.95669800E+03 E0= -.95669800E+03  d E =-.956698E+03  mag=     3.0000
   7 F= -.95672054E+03 E0= -.95672054E+03  d E =-.956721E+03  mag=     3.0000
   8 F= -.95672566E+03 E0= -.95672566E+03  d E =-.956726E+03  mag=     3.0000
   9 F= -.95673521E+03 E0= -.95673521E+03  d E =-.956735E+03  mag=     2.9999
  10 F= -.95673699E+03 E0= -.95673699E+03  d E =-.956737E+03  mag=     2.9999
  11 F= -.95674144E+03 E0= -.95674144E+03  d E =-.956741E+03  mag=     3.0002
  12 F= -.95674224E+03 E0= -.95674224E+03  d E =-.956742E+03  mag=     3.0000
  13 F= -.95674569E+03 E0= -.95674569E+03  d E =-.956746E+03  mag=     3.0002
  14 F= -.95674660E+03 E0= -.95674660E+03  d E =-.956747E+03  mag=     3.0001
  15 F= -.95674965E+03 E0= -.95674965E+03  d E =-.956750E+03  mag=     3.0000
  16 F= -.95675208E+03 E0= -.95675208E+03  d E =-.956752E+03  mag=     2.9999
  17 F= -.95675413E+03 E0= -.95675413E+03  d E =-.956754E+03  mag=     3.0001
  18 F= -.95675662E+03 E0= -.95675662E+03  d E =-.956757E+03  mag=     3.0001
   1 F= -.95675702E+03 E0= -.95675702E+03  d E =-.171998E-28  mag=     3.0000

       N       E                     dE             d eps       ncg     rms          rms(c)
...
DAV:   4    -0.956757539514E+03    0.70184E-02   -0.12722E-01  1200   0.829E-01    0.339E-01
DAV:   5    -0.956758550833E+03   -0.10113E-02   -0.27178E-02  1224   0.396E-01    0.360E-01
DAV:   6    -0.956757715660E+03    0.83517E-03   -0.41996E-03  1224   0.173E-01    0.171E-01
DAV:   7    -0.956757290143E+03    0.42552E-03   -0.39461E-03  1248   0.160E-01    0.777E-02
DAV:   8    -0.956756973935E+03    0.31621E-03   -0.24661E-03  1048   0.135E-01    0.656E-02
DAV:   9    -0.956757017781E+03   -0.43847E-04   -0.81141E-04   816   0.778E-02
   1 F= -.95675702E+03 E0= -.95675702E+03  d E =-.171998E-28  mag=     3.0000

  free  energy   TOTEN  =      -956.75701778 eV
  energy  without entropy=     -956.75701778  energy(sigma->0) =     -956.75701778
```

It has 3 holes more than the nominal charges would give. It started from the perfect crystal's positions, with the bonds round one or two ions bent to hold the extra charge, slightly shaken. In 20 steps F fell by 1.55 eV, E0 ended at −956.7570 eV, and the largest force ended at 0.049 eV/Å. The cell's moment is 3.00 μB. The relaxation and the second sampling of k took 58 min of wall time on 16 CPU cores.

Its atoms are Li 1 to 4, Cl 5 to 8, Ge 9 to 19, Se 20 to 55, Y 56 to 59 and La 60 to 63. These are the relaxed atoms nearest to the defect, and any others that moved far or hold much spin, with the moments that VASP found in their spheres.

| Atom | From the defect (Å) | Offset x, y, z (Å) | Moved (Å) | Moment (μB) |
|---|---|---|---|---|
| Se31 | 1.70 | −0.90 −1.35 −0.51 | 0.89 | 0.62 |
| Se33 | 2.11 | 2.09 0.06 0.30 | 0.31 | 0.42 |
| Se23 | 2.34 | −0.62 1.21 1.90 | 0.32 | 0.23 |
| Se40 | 2.36 | −0.54 1.25 −1.93 | 0.16 | 0.28 |
| Y57 | 3.57 | 2.44 1.84 −1.84 | 0.37 | −0.01 |
| La60 | 3.64 | −3.07 −1.10 1.62 | 0.24 | 0.01 |
| Li2 | 3.77 | 0.59 −3.27 −1.77 | 0.33 | 0.00 |
| Ge13 | 3.84 | 0.00 0.04 3.84 | 0.07 | 0.00 |
| Ge18 | 3.85 | −0.03 0.02 −3.85 | 0.06 | 0.00 |
| Y56 | 3.90 | 2.48 2.28 1.97 | 0.18 | −0.01 |
| Se34 | 3.95 | 1.08 3.80 −0.04 | 0.07 | 0.00 |
| Se28 | 4.21 | −4.01 1.30 −0.04 | 0.19 | 0.00 |
| Li3 | 4.35 | −3.02 −2.43 −1.99 | 0.23 | 0.00 |
| Se48 | 4.37 | −1.02 −2.06 3.72 | 0.09 | 0.00 |
| Se30 | 4.42 | −0.99 −2.12 −3.75 | 0.06 | 0.12 |

VASP's levels round the last filled one were these, in eV.

```
 spin component 1
 k-point     1 :       0.1880   -0.1470   -0.4170
  band No.  band energies     occupation
    187       0.5497      1.00000
    188       0.6582      1.00000
    189       0.7246      1.00000
    190       0.7772      1.00000
    191       0.8227      1.00000
    192       1.1608      1.00000
    193       2.4811      0.00000
    194       2.7204      0.00000
    195       2.7916      0.00000
    196       2.8530      0.00000
    197       2.9221      0.00000
    198       2.9566      0.00000
 spin component 2
 k-point     1 :       0.1880   -0.1470   -0.4170
  band No.  band energies     occupation
    184       0.4308      1.00000
    185       0.5077      1.00000
    186       0.5415      1.00000
    187       0.6572      1.00000
    188       0.7345      1.00000
    189       0.7785      1.00000
    190       1.6079      0.00000
    191       1.8763      0.00000
    192       2.1260      0.00000
    193       2.5139      0.00000
    194       2.7332      0.00000
    195       2.8125      0.00000
```

The mean potential at the atoms differs from the perfect cell's so that +0.061 eV is added to each, and the perfect cell's highest filled level, 0.836 eV, is taken away. The shares are from VASP's projections on the atoms.

| Spin | Band | Level (eV) | Filling | Atoms spanned | Largest shares |
|---|---|---|---|---|---|
| up | 192 | 0.39 | 1.00 | 3.8 | Se40 38%, Se31 33%, Se53 4% |
| up | 193 | 1.71 | 0.00 | 24.4 | Ge14 10%, Se24 7%, Se39 7% |
| down | 189 | 0.00 | 1.00 | 15.7 | Se37 16%, Se36 11%, Se31 10% |
| down | 190 | 0.83 | 0.00 | 4.5 | Se31 39%, Se23 21%, Se30 15% |
| down | 191 | 1.10 | 0.00 | 3.8 | Se33 49%, Se31 10%, Se23 9% |
| down | 192 | 1.35 | 0.00 | 4.6 | Se31 35%, Se40 29%, La60 4% |

VASP's potentials at the atoms were these, in eV.

```
       1 -30.5814       2 -30.3386       3 -30.2235       4 -30.6581       5 -96.6923
       6 -97.2959       7 -97.3118       8 -97.1076       9 -39.9971      10 -40.0461
      11 -39.9427      12 -39.9746      13 -39.7295      14 -40.0505      15 -40.0051
      16 -40.0305      17 -39.9551      18 -39.7669      19 -39.9456      20 -61.4231
      21 -61.2789      22 -61.3040      23 -60.8208      24 -61.5251      25 -61.3973
      26 -60.9623      27 -60.9236      28 -60.5704      29 -60.5317      30 -60.7233
      31 -60.6836      32 -60.5430      33 -60.1853      34 -60.5488      35 -60.6149
      36 -60.4315      37 -60.3933      38 -61.2964      39 -61.3925      40 -60.8617
      41 -61.3717      42 -61.4644      43 -61.4110      44 -60.6766      45 -60.7809
      46 -60.5581      47 -60.5991      48 -60.4873      49 -60.5859      50 -60.5052
      51 -60.6627      52 -60.6799      53 -60.6517      54 -60.5223      55 -60.6168
      56 -43.3621      57 -43.3607      58 -43.6068      59 -43.5409      60-108.3607
      61-108.6990      62-108.3697      63-108.1307
```

The point-charge model gives +0.163 eV for the images. Beyond 6.09 Å the 29 far atoms' potentials differ from the model's by +0.038 V, with a scatter of 0.036 V. So E_corr = 0.163 − (−1)(0.038) = +0.201 eV.

E_defect − E_perfect = −956.7570 − (−975.3983) = 18.641 eV.

With the second sampling of k the same atoms gave this.

```
   1 F= -.95638173E+03 E0= -.95638173E+03  d E =-.206133E-12  mag=     3.0000
```

There the difference is −956.3817 − (−974.9118) = 18.530 eV. The error bar is √(0.111² + 0.036² + 0.001²), which is rounded to 0.12 eV.

Against the pure elements, with E_F = 0, E_f = 18.641 + (0.201) + (−13.784) + (−1)(0.750) = 4.31 ± 0.12 eV. It becomes 4.31 + (−0.46) = 3.85 eV when Cl-rich and 4.31 + (0.01) = 4.32 eV when Cl-poor.

##### Charge −2

VASP printed this energy after each step of the relaxation, in eV, and then these last iterations.

```
   1 F= -.95388110E+03 E0= -.95388110E+03  d E =-.224249E-21  mag=     2.0000
   1 F= -.95500033E+03 E0= -.95500033E+03  d E =-.955000E+03  mag=     2.0001
   2 F= -.95498017E+03 E0= -.95498017E+03  d E =-.954980E+03  mag=     2.0000
   3 F= -.95517276E+03 E0= -.95517276E+03  d E =-.955173E+03  mag=     1.9999
   4 F= -.95525969E+03 E0= -.95525969E+03  d E =-.955260E+03  mag=     2.0004
   5 F= -.95532501E+03 E0= -.95532501E+03  d E =-.955325E+03  mag=     1.9999
   6 F= -.95534850E+03 E0= -.95534850E+03  d E =-.955349E+03  mag=     1.9996
   7 F= -.95539595E+03 E0= -.95539595E+03  d E =-.955396E+03  mag=     1.9999
   8 F= -.95540944E+03 E0= -.95540944E+03  d E =-.955409E+03  mag=     1.9993
   9 F= -.95543275E+03 E0= -.95543275E+03  d E =-.955433E+03  mag=     2.0000
  10 F= -.95544833E+03 E0= -.95544833E+03  d E =-.955448E+03  mag=     1.9999
  11 F= -.95546882E+03 E0= -.95546882E+03  d E =-.955469E+03  mag=     2.0000
  12 F= -.95547947E+03 E0= -.95547947E+03  d E =-.955479E+03  mag=     1.9997
  13 F= -.95548908E+03 E0= -.95548908E+03  d E =-.955489E+03  mag=     1.9999
  14 F= -.95549513E+03 E0= -.95549513E+03  d E =-.955495E+03  mag=     2.0000
  15 F= -.95550000E+03 E0= -.95550000E+03  d E =-.955500E+03  mag=     1.9999
  16 F= -.95550371E+03 E0= -.95550371E+03  d E =-.955504E+03  mag=     2.0001
  17 F= -.95550717E+03 E0= -.95550717E+03  d E =-.955507E+03  mag=     2.0000
  18 F= -.95551098E+03 E0= -.95551098E+03  d E =-.955511E+03  mag=     2.0000
  19 F= -.95551556E+03 E0= -.95551556E+03  d E =-.955516E+03  mag=     2.0000
  20 F= -.95552012E+03 E0= -.95552012E+03  d E =-.955520E+03  mag=     2.0000
  21 F= -.95552339E+03 E0= -.95552339E+03  d E =-.955523E+03  mag=     2.0000
  22 F= -.95552607E+03 E0= -.95552607E+03  d E =-.955526E+03  mag=     2.0001
  23 F= -.95552948E+03 E0= -.95552948E+03  d E =-.955529E+03  mag=     2.0000
   1 F= -.95553027E+03 E0= -.95553027E+03  d E =-.331973E-24  mag=     2.0000

       N       E                     dE             d eps       ncg     rms          rms(c)
...
DAV:  10    -0.955528900045E+03   -0.44559E-03   -0.28478E-04   608   0.653E-02    0.371E-02
DAV:  11    -0.955529495735E+03   -0.59569E-03   -0.68460E-04   752   0.689E-02    0.253E-02
DAV:  12    -0.955529710067E+03   -0.21433E-03   -0.20912E-04   536   0.576E-02    0.289E-02
DAV:  13    -0.955530044701E+03   -0.33463E-03   -0.25188E-04   600   0.571E-02    0.211E-02
DAV:  14    -0.955530220810E+03   -0.17611E-03   -0.13481E-04   480   0.504E-02    0.175E-02
DAV:  15    -0.955530274011E+03   -0.53201E-04   -0.82717E-05   432   0.497E-02
   1 F= -.95553027E+03 E0= -.95553027E+03  d E =-.331973E-24  mag=     2.0000

  free  energy   TOTEN  =      -955.53027401 eV
  energy  without entropy=     -955.53027401  energy(sigma->0) =     -955.53027401
```

It has 2 holes more than the nominal charges would give. It started from the perfect crystal's positions, with the bonds round one or two ions bent to hold the extra charge, slightly shaken. In 25 steps F fell by 1.65 eV, E0 ended at −955.5303 eV, and the largest force ended at 0.042 eV/Å. The cell's moment is 2.00 μB. The relaxation and the second sampling of k took 56 min of wall time on 16 CPU cores.

Its atoms are Li 1 to 4, Cl 5 to 8, Ge 9 to 19, Se 20 to 55, Y 56 to 59 and La 60 to 63. These are the relaxed atoms nearest to the defect, and any others that moved far or hold much spin, with the moments that VASP found in their spheres.

| Atom | From the defect (Å) | Offset x, y, z (Å) | Moved (Å) | Moment (μB) |
|---|---|---|---|---|
| Se31 | 1.55 | −0.72 −1.34 −0.30 | 0.85 | 0.47 |
| Se33 | 2.07 | 2.06 −0.14 0.18 | 0.37 | 0.32 |
| Se40 | 2.32 | −0.57 1.18 −1.91 | 0.21 | 0.25 |
| Se23 | 2.78 | −0.77 1.54 2.18 | 0.45 | 0.01 |
| Y57 | 3.49 | 2.39 1.78 −1.83 | 0.43 | 0.00 |
| La60 | 3.56 | −2.97 −1.08 1.63 | 0.34 | 0.02 |
| Li2 | 3.57 | 0.57 −3.06 −1.75 | 0.54 | 0.00 |
| Y56 | 3.63 | 2.30 2.03 1.94 | 0.47 | 0.01 |
| Ge18 | 3.85 | −0.05 −0.02 −3.85 | 0.06 | 0.00 |
| Ge13 | 3.92 | −0.11 0.19 3.91 | 0.19 | 0.00 |
| Se34 | 4.01 | 1.14 3.84 −0.02 | 0.13 | 0.00 |
| Li3 | 4.10 | −2.70 −2.39 −1.96 | 0.25 | 0.01 |
| Se28 | 4.28 | −4.08 1.30 −0.02 | 0.23 | 0.00 |
| Se48 | 4.38 | −1.03 −1.96 3.79 | 0.13 | 0.01 |
| Cl5 | 4.81 | 2.87 −3.07 −2.33 | 0.44 | 0.00 |
| Se38 | 5.74 | −1.83 −5.08 1.96 | 0.36 | 0.01 |
| Li1 | 6.92 | 3.33 −4.96 −3.48 | 0.40 | 0.00 |
| Cl8 | 7.17 | 1.28 −5.72 −4.14 | 0.56 | 0.00 |

VASP's levels round the last filled one were these, in eV.

```
 spin component 1
 k-point     1 :       0.1880   -0.1470   -0.4170
  band No.  band energies     occupation
    187       0.5855      1.00000
    188       0.7088      1.00000
    189       0.7943      1.00000
    190       0.8824      1.00000
    191       1.1765      1.00000
    192       1.3339      1.00000
    193       2.4743      0.00000
    194       2.7129      0.00000
    195       2.8091      0.00000
    196       2.8670      0.00000
    197       2.9484      0.00000
    198       3.0061      0.00000
 spin component 2
 k-point     1 :       0.1880   -0.1470   -0.4170
  band No.  band energies     occupation
    185       0.5402      1.00000
    186       0.6498      1.00000
    187       0.6839      1.00000
    188       0.7429      1.00000
    189       0.8310      1.00000
    190       1.0356      1.00000
    191       2.0644      0.00000
    192       2.2687      0.00000
    193       2.4929      0.00000
    194       2.7246      0.00000
    195       2.8227      0.00000
    196       2.8792      0.00000
```

The mean potential at the atoms differs from the perfect cell's so that +0.018 eV is added to each, and the perfect cell's highest filled level, 0.836 eV, is taken away. The shares are from VASP's projections on the atoms.

| Spin | Band | Level (eV) | Filling | Atoms spanned | Largest shares |
|---|---|---|---|---|---|
| up | 191 | 0.36 | 1.00 | 5.8 | Se31 27%, Se33 27%, Se40 15% |
| up | 192 | 0.52 | 1.00 | 4.8 | Se31 37%, Se40 24%, Se33 10% |
| up | 193 | 1.66 | 0.00 | 23.7 | Ge14 10%, Se24 8%, Se39 7% |
| down | 190 | 0.22 | 1.00 | 6.1 | Se23 32%, Se31 18%, Se33 14% |
| down | 191 | 1.25 | 0.00 | 5.2 | Se33 34%, Se31 25%, Se40 11% |
| down | 192 | 1.45 | 0.00 | 6 | Se31 35%, Se40 17%, Se33 8% |

VASP's potentials at the atoms were these, in eV.

```
       1 -30.5670       2 -30.2578       3 -30.2147       4 -30.7405       5 -96.7793
       6 -97.3422       7 -97.4000       8 -97.0181       9 -39.9870      10 -40.0608
      11 -39.9477      12 -39.9815      13 -39.5918      14 -40.0791      15 -39.9800
      16 -40.0668      17 -39.8925      18 -39.6915      19 -39.8943      20 -61.4508
      21 -61.2465      22 -61.2338      23 -60.2186      24 -61.5314      25 -61.3971
      26 -60.9612      27 -60.8995      28 -60.5658      29 -60.5037      30 -60.4076
      31 -60.1973      32 -60.4847      33 -59.9216      34 -60.5415      35 -60.5662
      36 -60.3992      37 -60.3150      38 -61.1925      39 -61.4068      40 -60.7495
      41 -61.3465      42 -61.3974      43 -61.3955      44 -60.6435      45 -60.8206
      46 -60.5726      47 -60.5839      48 -60.4496      49 -60.5466      50 -60.4874
      51 -60.6525      52 -60.7169      53 -60.6493      54 -60.4671      55 -60.6630
      56 -43.3614      57 -43.2845      58 -43.6060      59 -43.5558      60-108.2668
      61-108.7595      62-108.3128      63-108.0853
```

The point-charge model gives +0.651 eV for the images. Beyond 6.09 Å the 29 far atoms' potentials differ from the model's by −0.041 V, with a scatter of 0.063 V. So E_corr = 0.651 − (−2)(−0.041) = +0.570 eV.

E_defect − E_perfect = −955.5303 − (−975.3983) = 19.868 eV.

With the second sampling of k the same atoms gave this.

```
   1 F= -.95514159E+03 E0= -.95514159E+03  d E =-.167335E-12  mag=     2.0000
```

There the difference is −955.1416 − (−974.9118) = 19.770 eV. The error bar is √(0.098² + 0.126² + 0.002²), which is rounded to 0.16 eV.

Against the pure elements, with E_F = 0, E_f = 19.868 + (0.570) + (−13.784) + (−2)(0.750) = 5.15 ± 0.16 eV. It becomes 5.15 + (−0.46) = 4.70 eV when Cl-rich and 5.15 + (0.01) = 5.16 eV when Cl-poor.

##### Charge −3

VASP printed this energy after each step of the relaxation, in eV, and then these last iterations.

```
   1 F= -.95208227E+03 E0= -.95208227E+03  d E =-.136666E-16  mag=     1.0000
   1 F= -.95324222E+03 E0= -.95324222E+03  d E =-.953242E+03  mag=     1.0000
   2 F= -.95317727E+03 E0= -.95317727E+03  d E =-.953177E+03  mag=     1.0000
   3 F= -.95340234E+03 E0= -.95340234E+03  d E =-.953402E+03  mag=     1.0000
   4 F= -.95354456E+03 E0= -.95354456E+03  d E =-.953545E+03  mag=     0.9999
   5 F= -.95357054E+03 E0= -.95357054E+03  d E =-.953571E+03  mag=     0.9999
   6 F= -.95363007E+03 E0= -.95363007E+03  d E =-.953630E+03  mag=     0.9999
   7 F= -.95367731E+03 E0= -.95367731E+03  d E =-.953677E+03  mag=     1.0000
   8 F= -.95374057E+03 E0= -.95374057E+03  d E =-.953741E+03  mag=     1.0000
   9 F= -.95376396E+03 E0= -.95376396E+03  d E =-.953764E+03  mag=     1.0000
  10 F= -.95378514E+03 E0= -.95378514E+03  d E =-.953785E+03  mag=     1.0000
  11 F= -.95380492E+03 E0= -.95380492E+03  d E =-.953805E+03  mag=     1.0000
  12 F= -.95381481E+03 E0= -.95381481E+03  d E =-.953815E+03  mag=     1.0000
  13 F= -.95382367E+03 E0= -.95382367E+03  d E =-.953824E+03  mag=     0.9999
  14 F= -.95382963E+03 E0= -.95382963E+03  d E =-.953830E+03  mag=     1.0000
  15 F= -.95383505E+03 E0= -.95383505E+03  d E =-.953835E+03  mag=     1.0000
  16 F= -.95383790E+03 E0= -.95383790E+03  d E =-.953838E+03  mag=     1.0000
  17 F= -.95384066E+03 E0= -.95384066E+03  d E =-.953841E+03  mag=     1.0000
  18 F= -.95384276E+03 E0= -.95384276E+03  d E =-.953843E+03  mag=     1.0000
  19 F= -.95384519E+03 E0= -.95384519E+03  d E =-.953845E+03  mag=     1.0000
  20 F= -.95384763E+03 E0= -.95384763E+03  d E =-.953848E+03  mag=     1.0000
  21 F= -.95384982E+03 E0= -.95384982E+03  d E =-.953850E+03  mag=     1.0000
   1 F= -.95385051E+03 E0= -.95385051E+03  d E =-.155767E-15  mag=     1.0000

       N       E                     dE             d eps       ncg     rms          rms(c)
...
DAV:   5    -0.953850631450E+03   -0.75130E-03   -0.12705E-02  1248   0.309E-01    0.389E-01
DAV:   6    -0.953850406216E+03    0.22523E-03   -0.25378E-03  1336   0.141E-01    0.171E-01
DAV:   7    -0.953850340440E+03    0.65776E-04   -0.19915E-03  1112   0.113E-01    0.455E-02
DAV:   8    -0.953850504106E+03   -0.16367E-03   -0.19207E-03   816   0.111E-01    0.664E-02
DAV:   9    -0.953850404960E+03    0.99146E-04   -0.14125E-03   720   0.113E-01    0.481E-02
DAV:  10    -0.953850508685E+03   -0.10372E-03   -0.64936E-04   680   0.798E-02
   1 F= -.95385051E+03 E0= -.95385051E+03  d E =-.155767E-15  mag=     1.0000

  free  energy   TOTEN  =      -953.85050868 eV
  energy  without entropy=     -953.85050868  energy(sigma->0) =     -953.85050868
```

It has 1 hole more than the nominal charges would give. It started from the perfect crystal's positions, with the bonds round one or two ions bent to hold the extra charge, slightly shaken. In 23 steps F fell by 1.77 eV, E0 ended at −953.8505 eV, and the largest force ended at 0.043 eV/Å. The cell's moment is 1.00 μB. The relaxation and the second sampling of k took 61 min of wall time on 16 CPU cores.

Its atoms are Li 1 to 4, Cl 5 to 8, Ge 9 to 19, Se 20 to 55, Y 56 to 59 and La 60 to 63. These are the relaxed atoms nearest to the defect, and any others that moved far or hold much spin, with the moments that VASP found in their spheres.

| Atom | From the defect (Å) | Offset x, y, z (Å) | Moved (Å) | Moment (μB) |
|---|---|---|---|---|
| Se31 | 1.86 | −0.64 −1.75 −0.04 | 0.47 | 0.24 |
| Se33 | 1.94 | 1.94 −0.12 0.07 | 0.47 | 0.24 |
| Se40 | 2.69 | −0.60 1.51 −2.14 | 0.25 | 0.01 |
| Se23 | 2.70 | −0.80 1.45 2.13 | 0.35 | 0.01 |
| Y57 | 3.49 | 2.31 1.81 −1.88 | 0.44 | 0.01 |
| La60 | 3.50 | −2.86 −1.20 1.62 | 0.40 | 0.02 |
| Y56 | 3.52 | 2.26 1.94 1.87 | 0.58 | 0.02 |
| Li2 | 3.63 | 0.52 −3.16 −1.72 | 0.45 | 0.00 |
| Ge18 | 3.82 | −0.05 0.07 −3.82 | 0.09 | 0.00 |
| Li3 | 3.86 | −2.53 −2.26 −1.84 | 0.37 | 0.01 |
| Ge13 | 3.91 | −0.13 0.15 3.91 | 0.15 | 0.00 |
| Se34 | 4.03 | 1.16 3.86 −0.03 | 0.14 | 0.00 |
| Se28 | 4.27 | −4.10 1.21 −0.03 | 0.19 | 0.00 |
| Se30 | 4.49 | −0.90 −2.09 −3.86 | 0.09 | 0.00 |
| Cl6 | 5.22 | −2.49 4.28 −1.66 | 0.33 | 0.00 |
| Se38 | 5.71 | −1.84 −5.04 1.96 | 0.38 | 0.01 |
| Li1 | 6.78 | 3.32 −4.90 −3.32 | 0.34 | 0.00 |
| Cl8 | 7.01 | 1.27 −5.60 −4.02 | 0.41 | 0.00 |

VASP's levels round the last filled one were these, in eV.

```
 spin component 1
 k-point     1 :       0.1880   -0.1470   -0.4170
  band No.  band energies     occupation
    187       0.7182      1.00000
    188       0.8503      1.00000
    189       0.9075      1.00000
    190       1.0085      1.00000
    191       1.2661      1.00000
    192       1.5708      1.00000
    193       2.4760      0.00000
    194       2.7096      0.00000
    195       2.8259      0.00000
    196       2.8585      0.00000
    197       2.9920      0.00000
    198       3.0333      0.00000
 spin component 2
 k-point     1 :       0.1880   -0.1470   -0.4170
  band No.  band energies     occupation
    186       0.6952      1.00000
    187       0.7542      1.00000
    188       0.8764      1.00000
    189       0.9542      1.00000
    190       1.1208      1.00000
    191       1.3961      1.00000
    192       2.3388      0.00000
    193       2.4796      0.00000
    194       2.7141      0.00000
    195       2.8324      0.00000
    196       2.8677      0.00000
    197       3.0026      0.00000
```

The mean potential at the atoms differs from the perfect cell's so that −0.034 eV is added to each, and the perfect cell's highest filled level, 0.836 eV, is taken away. The shares are from VASP's projections on the atoms.

| Spin | Band | Level (eV) | Filling | Atoms spanned | Largest shares |
|---|---|---|---|---|---|
| up | 190 | 0.14 | 1.00 | 8 | Se31 26%, Se33 18%, Se23 12% |
| up | 191 | 0.40 | 1.00 | 4.8 | Se40 35%, Se31 27%, Se33 5% |
| up | 192 | 0.70 | 1.00 | 4.4 | Se33 34%, Se31 32%, La60 4% |
| up | 193 | 1.61 | 0.00 | 21.7 | Ge14 12%, Se24 8%, Se39 7% |
| down | 190 | 0.25 | 1.00 | 6.4 | Se31 32%, Se33 19%, Se23 11% |
| down | 191 | 0.53 | 1.00 | 5.3 | Se31 30%, Se40 29%, Se33 10% |
| down | 192 | 1.47 | 0.00 | 5.2 | Se31 30%, Se33 30%, La60 6% |
| down | 193 | 1.61 | 0.00 | 22.2 | Ge14 11%, Se24 8%, Se39 7% |

VASP's potentials at the atoms were these, in eV.

```
       1 -30.5983       2 -30.0427       3 -30.0690       4 -30.6908       5 -96.8196
       6 -97.3392       7 -97.3024       8 -97.1041       9 -39.9692      10 -40.0644
      11 -39.9102      12 -39.8762      13 -39.6115      14 -40.1370      15 -39.9987
      16 -40.1036      17 -39.9070      18 -39.5063      19 -39.8652      20 -61.4292
      21 -61.1989      22 -61.2540      23 -60.2327      24 -61.5694      25 -61.3431
      26 -60.9462      27 -60.8535      28 -60.5093      29 -60.5039      30 -60.3346
      31 -59.3685      32 -60.4268      33 -59.6199      34 -60.5027      35 -60.5970
      36 -60.3444      37 -60.2552      38 -61.1716      39 -61.4389      40 -60.0177
      41 -61.2293      42 -61.3399      43 -61.4313      44 -60.6477      45 -60.8817
      46 -60.6329      47 -60.5994      48 -60.4133      49 -60.5659      50 -60.5190
      51 -60.6725      52 -60.7639      53 -60.5897      54 -60.4606      55 -60.7003
      56 -43.3146      57 -43.1238      58 -43.6588      59 -43.6067      60-107.9810
      61-108.7023      62-108.2870      63-108.0728
```

The point-charge model gives +1.465 eV for the images. Beyond 6.09 Å the 29 far atoms' potentials differ from the model's by −0.091 V, with a scatter of 0.061 V. So E_corr = 1.465 − (−3)(−0.091) = +1.192 eV.

E_defect − E_perfect = −953.8505 − (−975.3983) = 21.548 eV.

With the second sampling of k the same atoms gave this.

```
   1 F= -.95342169E+03 E0= -.95342169E+03  d E =-.585099E-25  mag=     1.0000
```

There the difference is −953.4217 − (−974.9118) = 21.490 eV. The error bar is √(0.058² + 0.183² + 0.003²), which is rounded to 0.19 eV.

Against the pure elements, with E_F = 0, E_f = 21.548 + (1.192) + (−13.784) + (−3)(0.750) = 6.71 ± 0.19 eV. It becomes 6.71 + (−0.46) = 6.25 eV when Cl-rich and 6.71 + (0.01) = 6.72 eV when Cl-poor.

##### Charge −4

VASP printed this energy after each step of the relaxation, in eV, and then these last iterations.

```
   1 F= -.94997705E+03 E0= -.94997513E+03  d E =-.384643E-02
   1 F= -.95143125E+03 E0= -.95143125E+03  d E =-.951431E+03
   2 F= -.95132335E+03 E0= -.95132335E+03  d E =-.951323E+03
   3 F= -.95166357E+03 E0= -.95166357E+03  d E =-.951664E+03
   4 F= -.95151920E+03 E0= -.95151920E+03  d E =-.951519E+03
   5 F= -.95176413E+03 E0= -.95176413E+03  d E =-.951764E+03
   6 F= -.95171526E+03 E0= -.95171526E+03  d E =-.951715E+03
   7 F= -.95180730E+03 E0= -.95180730E+03  d E =-.951807E+03
   8 F= -.95183064E+03 E0= -.95183064E+03  d E =-.951831E+03
   9 F= -.95184888E+03 E0= -.95184888E+03  d E =-.951849E+03
  10 F= -.95186431E+03 E0= -.95186431E+03  d E =-.951864E+03
  11 F= -.95188193E+03 E0= -.95188193E+03  d E =-.951882E+03
  12 F= -.95189998E+03 E0= -.95189998E+03  d E =-.951900E+03
  13 F= -.95191422E+03 E0= -.95191422E+03  d E =-.951914E+03
  14 F= -.95193093E+03 E0= -.95193093E+03  d E =-.951931E+03
  15 F= -.95194882E+03 E0= -.95194882E+03  d E =-.951949E+03
  16 F= -.95196194E+03 E0= -.95196194E+03  d E =-.951962E+03
  17 F= -.95197450E+03 E0= -.95197450E+03  d E =-.951975E+03
  18 F= -.95198455E+03 E0= -.95198455E+03  d E =-.951985E+03
  19 F= -.95199872E+03 E0= -.95199872E+03  d E =-.951999E+03
  20 F= -.95201078E+03 E0= -.95201078E+03  d E =-.952011E+03
  21 F= -.95202117E+03 E0= -.95202117E+03  d E =-.952021E+03
  22 F= -.95202624E+03 E0= -.95202624E+03  d E =-.952026E+03
  23 F= -.95204053E+03 E0= -.95204053E+03  d E =-.952041E+03
  24 F= -.95205598E+03 E0= -.95205598E+03  d E =-.952056E+03
  25 F= -.95207373E+03 E0= -.95207373E+03  d E =-.952074E+03
  26 F= -.95208939E+03 E0= -.95208939E+03  d E =-.952089E+03
  27 F= -.95210085E+03 E0= -.95210085E+03  d E =-.952101E+03
  28 F= -.95210912E+03 E0= -.95210912E+03  d E =-.952109E+03
  29 F= -.95211747E+03 E0= -.95211747E+03  d E =-.952117E+03
  30 F= -.95212236E+03 E0= -.95212236E+03  d E =-.952122E+03
  31 F= -.95212976E+03 E0= -.95212976E+03  d E =-.952130E+03
  32 F= -.95213555E+03 E0= -.95213555E+03  d E =-.952136E+03
  33 F= -.95213954E+03 E0= -.95213954E+03  d E =-.952140E+03
  34 F= -.95214133E+03 E0= -.95214133E+03  d E =-.952141E+03
  35 F= -.95214404E+03 E0= -.95214404E+03  d E =-.952144E+03
  36 F= -.95214622E+03 E0= -.95214622E+03  d E =-.952146E+03
  37 F= -.95214833E+03 E0= -.95214833E+03  d E =-.952148E+03
  38 F= -.95215083E+03 E0= -.95215083E+03  d E =-.952151E+03
  39 F= -.95215547E+03 E0= -.95215547E+03  d E =-.952155E+03
  40 F= -.95215881E+03 E0= -.95215881E+03  d E =-.952159E+03
  41 F= -.95216327E+03 E0= -.95216327E+03  d E =-.952163E+03
  42 F= -.95216693E+03 E0= -.95216693E+03  d E =-.952167E+03
  43 F= -.95217005E+03 E0= -.95217005E+03  d E =-.952170E+03
  44 F= -.95217228E+03 E0= -.95217228E+03  d E =-.952172E+03
  45 F= -.95217502E+03 E0= -.95217502E+03  d E =-.952175E+03
  46 F= -.95217856E+03 E0= -.95217856E+03  d E =-.952179E+03
  47 F= -.95218086E+03 E0= -.95218086E+03  d E =-.952181E+03
  48 F= -.95218440E+03 E0= -.95218440E+03  d E =-.952184E+03
  49 F= -.95218797E+03 E0= -.95218797E+03  d E =-.952188E+03
  50 F= -.95219143E+03 E0= -.95219143E+03  d E =-.952191E+03
  51 F= -.95219358E+03 E0= -.95219358E+03  d E =-.952194E+03
  52 F= -.95219588E+03 E0= -.95219588E+03  d E =-.952196E+03
   1 F= -.95219744E+03 E0= -.95219744E+03  d E =-.413359E-18

       N       E                     dE             d eps       ncg     rms          rms(c)
...
DAV:   6    -0.952196448782E+03    0.38424E-03   -0.69992E-03   688   0.228E-01    0.275E-01
DAV:   7    -0.952196660465E+03   -0.21168E-03   -0.35866E-03   576   0.156E-01    0.927E-02
DAV:   8    -0.952196891816E+03   -0.23135E-03   -0.54466E-04   352   0.869E-02    0.114E-01
DAV:   9    -0.952197089165E+03   -0.19735E-03   -0.22351E-04   264   0.771E-02    0.277E-02
DAV:  10    -0.952197460356E+03   -0.37119E-03   -0.10965E-03   440   0.830E-02    0.469E-02
DAV:  11    -0.952197439271E+03    0.21085E-04   -0.15555E-04   248   0.735E-02
   1 F= -.95219744E+03 E0= -.95219744E+03  d E =-.413359E-18

  free  energy   TOTEN  =      -952.19743927 eV
  energy  without entropy=     -952.19743927  energy(sigma->0) =     -952.19743927
```

At this charge every ion could keep its nominal one. It started from the perfect crystal's positions, slightly shaken. In 54 steps F fell by 2.22 eV, E0 ended at −952.1974 eV, and the largest force ended at 0.043 eV/Å. Its electrons are even in number, and this run had no unpaired spins. The relaxation and the second sampling of k took 82 min of wall time on 16 CPU cores.

Its atoms are Li 1 to 4, Cl 5 to 8, Ge 9 to 19, Se 20 to 55, Y 56 to 59 and La 60 to 63. These are the relaxed atoms nearest to the defect, and any others that moved far.

| Atom | From the defect (Å) | Offset x, y, z (Å) | Moved (Å) |
|---|---|---|---|
| Li2 | 1.98 | 0.85 −1.44 −1.05 | 2.33 |
| Se40 | 2.34 | −0.44 1.20 −1.95 | 0.24 |
| Se33 | 2.36 | 2.35 0.04 0.26 | 0.20 |
| Se31 | 2.55 | −1.10 −2.30 0.07 | 0.28 |
| Se23 | 2.60 | −0.82 1.38 2.04 | 0.26 |
| Y57 | 3.56 | 2.48 1.76 −1.85 | 0.43 |
| La60 | 3.65 | −3.08 −1.19 1.57 | 0.22 |
| Y56 | 3.77 | 2.41 2.21 1.88 | 0.27 |
| Ge13 | 3.80 | −0.11 0.10 3.79 | 0.09 |
| Ge18 | 3.87 | −0.05 0.03 −3.87 | 0.07 |
| Se34 | 3.90 | 1.08 3.75 −0.14 | 0.14 |
| Li3 | 4.08 | −2.66 −2.48 −1.85 | 0.34 |
| Se28 | 4.21 | −4.03 1.20 −0.17 | 0.13 |
| Cl5 | 4.36 | 2.56 −2.99 −1.88 | 0.25 |
| Cl7 | 5.81 | 1.41 −5.62 0.42 | 0.65 |
| Cl8 | 7.12 | 1.28 −5.61 −4.19 | 0.50 |

These pairs are much closer than any of their kind in the perfect crystal: Li–Y at 3.68 Å.

VASP's levels round the last filled one were these, in eV.

```
 k-point     1 :       0.1880   -0.1470   -0.4170
  band No.  band energies     occupation
    187       0.7878      2.00000
    188       0.9156      2.00000
    189       1.0103      2.00000
    190       1.3232      2.00000
    191       1.4305      2.00000
    192       1.5485      2.00000
    193       2.4340      0.00000
    194       2.6559      0.00000
    195       2.7660      0.00000
    196       2.8433      0.00000
    197       2.9245      0.00000
    198       2.9867      0.00000
```

The mean potential at the atoms differs from the perfect cell's so that −0.077 eV is added to each, and the perfect cell's highest filled level, 0.836 eV, is taken away. The shares are from VASP's projections on the atoms.

| Band | Level (eV) | Filling | Atoms spanned | Largest shares |
|---|---|---|---|---|
| 190 | 0.41 | 1.00 | 4.4 | Se31 46%, Se33 9%, Se23 6% |
| 191 | 0.52 | 1.00 | 5 | Se33 40%, Se31 15%, Se23 7% |
| 192 | 0.64 | 1.00 | 3 | Se31 56%, La60 7%, Se40 7% |
| 193 | 1.52 | 0.00 | 22 | Ge14 12%, Se24 8%, Se39 7% |

VASP's potentials at the atoms were these, in eV.

```
       1 -30.5283       2 -29.3171       3 -29.6769       4 -30.5387       5 -96.7422
       6 -97.3105       7 -96.9218       8 -97.0132       9 -39.9540      10 -40.0895
      11 -39.7971      12 -39.9047      13 -39.5746      14 -40.2105      15 -40.0306
      16 -40.1767      17 -39.9921      18 -39.5367      19 -39.9804      20 -61.4762
      21 -61.2745      22 -61.2547      23 -60.1173      24 -61.6280      25 -61.2746
      26 -60.9634      27 -60.7944      28 -60.4381      29 -60.5170      30 -60.2127
      31 -58.4799      32 -60.4778      33 -59.0358      34 -60.3918      35 -60.6593
      36 -60.3734      37 -60.1596      38 -61.2371      39 -61.5284      40 -60.0715
      41 -61.3363      42 -61.4017      43 -61.5282      44 -60.7531      45 -60.9436
      46 -60.7086      47 -60.6390      48 -60.3491      49 -60.6625      50 -60.4806
      51 -60.7748      52 -60.8373      53 -60.5730      54 -60.5870      55 -60.7775
      56 -43.1646      57 -43.0742      58 -43.6889      59 -43.6384      60-107.5894
      61-108.7329      62-108.3161      63-108.1510
```

The point-charge model gives +2.605 eV for the images. Beyond 6.09 Å the 30 far atoms' potentials differ from the model's by −0.098 V, with a scatter of 0.056 V. So E_corr = 2.605 − (−4)(−0.098) = +2.214 eV.

E_defect − E_perfect = −952.1974 − (−975.3983) = 23.201 eV.

With the second sampling of k the same atoms gave this.

```
   1 F= -.95179204E+03 E0= -.95179204E+03  d E =-.880749E-12
```

There the difference is −951.7920 − (−974.9118) = 23.120 eV. The error bar is √(0.081² + 0.226² + 0.001²), which is rounded to 0.24 eV.

Against the pure elements, with E_F = 0, E_f = 23.201 + (2.214) + (−13.784) + (−4)(0.750) = 8.63 ± 0.24 eV. It becomes 8.63 + (−0.46) = 8.18 eV when Cl-rich and 8.63 + (0.01) = 8.64 eV when Cl-poor.

##### Its transition levels

Of these states, that at 0 is lowest for every Fermi level in the gap.

#### The Ge interstitial, from void 6

##### Charge +3

VASP printed this energy after each step of the relaxation, in eV, and then these last iterations.

```
   1 F= -.98838580E+03 E0= -.98838298E+03  d E =-.564207E-02  mag=    -1.0000
   1 F= -.98928132E+03 E0= -.98927997E+03  d E =-.989281E+03  mag=    -1.0000
   2 F= -.98973630E+03 E0= -.98973629E+03  d E =-.989736E+03  mag=    -1.0000
   3 F= -.99020234E+03 E0= -.99020234E+03  d E =-.990202E+03  mag=    -1.0000
   4 F= -.99058155E+03 E0= -.99058155E+03  d E =-.990582E+03  mag=    -1.0000
   5 F= -.99084418E+03 E0= -.99084418E+03  d E =-.990844E+03  mag=    -1.0000
   6 F= -.99116269E+03 E0= -.99116269E+03  d E =-.991163E+03  mag=    -1.0000
   7 F= -.99142156E+03 E0= -.99142156E+03  d E =-.991422E+03  mag=    -1.0000
   8 F= -.99163016E+03 E0= -.99163016E+03  d E =-.991630E+03  mag=    -1.0000
   9 F= -.99178535E+03 E0= -.99178535E+03  d E =-.991785E+03  mag=    -1.0000
  10 F= -.99185578E+03 E0= -.99185578E+03  d E =-.991856E+03  mag=    -1.0000
  11 F= -.99192163E+03 E0= -.99192163E+03  d E =-.991922E+03  mag=    -1.0000
  12 F= -.99193720E+03 E0= -.99193720E+03  d E =-.991937E+03  mag=    -1.0000
  13 F= -.99196212E+03 E0= -.99196212E+03  d E =-.991962E+03  mag=    -1.0000
  14 F= -.99196703E+03 E0= -.99196703E+03  d E =-.991967E+03  mag=    -1.0000
  15 F= -.99198034E+03 E0= -.99198034E+03  d E =-.991980E+03  mag=    -1.0000
  16 F= -.99197856E+03 E0= -.99197856E+03  d E =-.991979E+03  mag=    -1.0000
  17 F= -.99198898E+03 E0= -.99198898E+03  d E =-.991989E+03  mag=    -1.0000
  18 F= -.99198473E+03 E0= -.99198473E+03  d E =-.991985E+03  mag=    -1.0000
  19 F= -.99199772E+03 E0= -.99199772E+03  d E =-.991998E+03  mag=    -1.0000
  20 F= -.99197697E+03 E0= -.99197697E+03  d E =-.991977E+03  mag=    -1.0000
  21 F= -.99200443E+03 E0= -.99200443E+03  d E =-.992004E+03  mag=    -1.0000
  22 F= -.99198791E+03 E0= -.99198791E+03  d E =-.991988E+03  mag=    -1.0000
  23 F= -.99200766E+03 E0= -.99200766E+03  d E =-.992008E+03  mag=    -1.0000
  24 F= -.99199877E+03 E0= -.99199877E+03  d E =-.991999E+03  mag=    -1.0000
  25 F= -.99201334E+03 E0= -.99201334E+03  d E =-.992013E+03  mag=    -1.0000
  26 F= -.99199358E+03 E0= -.99199358E+03  d E =-.991994E+03  mag=    -1.0000
  27 F= -.99201916E+03 E0= -.99201916E+03  d E =-.992019E+03  mag=    -1.0000
  28 F= -.99200004E+03 E0= -.99200004E+03  d E =-.992000E+03  mag=    -1.0000
  29 F= -.99202353E+03 E0= -.99202353E+03  d E =-.992024E+03  mag=    -1.0000
  30 F= -.99199202E+03 E0= -.99199202E+03  d E =-.991992E+03  mag=    -1.0000
  31 F= -.99202902E+03 E0= -.99202902E+03  d E =-.992029E+03  mag=    -1.0000
  32 F= -.99203406E+03 E0= -.99203406E+03  d E =-.992034E+03  mag=    -1.0000
  33 F= -.99203444E+03 E0= -.99203444E+03  d E =-.992034E+03  mag=    -1.0000
  34 F= -.99204141E+03 E0= -.99204141E+03  d E =-.992041E+03  mag=    -1.0000
  35 F= -.99203931E+03 E0= -.99203931E+03  d E =-.992039E+03  mag=    -1.0000
  36 F= -.99204890E+03 E0= -.99204890E+03  d E =-.992049E+03  mag=    -1.0000
  37 F= -.99204311E+03 E0= -.99204311E+03  d E =-.992043E+03  mag=    -1.0000
  38 F= -.99205426E+03 E0= -.99205426E+03  d E =-.992054E+03  mag=    -1.0000
  39 F= -.99204116E+03 E0= -.99204116E+03  d E =-.992041E+03  mag=    -1.0000
  40 F= -.99205860E+03 E0= -.99205860E+03  d E =-.992059E+03  mag=    -1.0000
  41 F= -.99203911E+03 E0= -.99203911E+03  d E =-.992039E+03  mag=    -1.0000
  42 F= -.99206020E+03 E0= -.99206020E+03  d E =-.992060E+03  mag=    -1.0000
  43 F= -.99202526E+03 E0= -.99202526E+03  d E =-.992025E+03  mag=    -1.0000
  44 F= -.99206039E+03 E0= -.99206039E+03  d E =-.992060E+03  mag=    -1.0000
  45 F= -.99205467E+03 E0= -.99205467E+03  d E =-.992055E+03  mag=    -1.0000
  46 F= -.99206228E+03 E0= -.99206228E+03  d E =-.992062E+03  mag=    -1.0000
  47 F= -.99205851E+03 E0= -.99205851E+03  d E =-.992059E+03  mag=    -1.0000
   1 F= -.99205959E+03 E0= -.99205959E+03  d E =-.491651E-14  mag=    -1.0000

       N       E                     dE             d eps       ncg     rms          rms(c)
DAV:   1    -0.992059576566E+03   -0.99206E+03   -0.12748E-04   464   0.617E-02    0.800E-03
DAV:   2    -0.992059583059E+03   -0.64927E-05   -0.66880E-05   464   0.509E-02    0.754E-03
DAV:   3    -0.992059587529E+03   -0.44696E-05   -0.44904E-05   464   0.331E-02
   1 F= -.99205959E+03 E0= -.99205959E+03  d E =-.491651E-14  mag=    -1.0000

  free  energy   TOTEN  =      -992.05958753 eV
  energy  without entropy=     -992.05958753  energy(sigma->0) =     -992.05958753
```

It has 1 electron more than the nominal charges would give. It started from PET-MAD's structure, with the bonds round one or two ions bent to hold the extra charge, slightly shaken. In 49 steps F fell by 3.67 eV, E0 ended at −992.0596 eV, and the largest force ended at 0.113 eV/Å. The cell's moment is −1.00 μB. The relaxation and the second sampling of k took 68 min of wall time on 16 CPU cores.

Its atoms are Li 1 to 4, Cl 5 to 8, Ge 9 to 21, Se 22 to 57, Y 58 to 61 and La 62 to 65. These are the relaxed atoms nearest to the defect, and any others that moved far or hold much spin, with the moments that VASP found in their spheres.

| Atom | From the defect (Å) | Offset x, y, z (Å) | Moved (Å) | Moment (μB) |
|---|---|---|---|---|
| Ge21 (the defect's) | 0.00 | 0.00 0.00 0.00 |  | 0.00 |
| Se57 | 2.49 | 2.45 −0.37 0.30 | 0.19 | −0.01 |
| Se41 | 2.63 | 0.15 1.97 −1.74 | 0.26 | 0.00 |
| Se26 | 2.71 | 0.04 1.94 1.89 | 0.41 | 0.00 |
| Ge15 | 3.53 | 0.86 3.42 0.10 | 0.15 | 0.00 |
| Se53 | 4.09 | −2.94 2.84 0.04 | 0.07 | 0.00 |
| Ge17 | 4.33 | 3.52 −2.52 0.09 | 0.16 | 0.00 |
| Se56 | 4.40 | 2.24 −0.38 −3.77 | 0.07 | −0.01 |
| La65 | 4.50 | 3.84 1.45 −1.85 | 0.10 | 0.00 |
| La64 | 4.80 | 3.97 1.45 2.28 | 0.21 | −0.01 |
| Se48 | 4.81 | 3.15 3.63 0.19 | 0.06 | 0.00 |
| Se54 | 4.81 | 2.09 −4.33 0.07 | 0.07 | 0.00 |
| Se38 | 4.90 | 2.33 −0.40 4.29 | 0.23 | −0.26 |
| Ge10 | 5.18 | 0.86 3.11 4.04 | 0.11 | 0.00 |
| Li3 | 7.38 | 4.17 1.53 5.89 | 1.07 | 0.00 |
| Se39 | 7.69 | 2.30 −0.43 7.33 | 0.34 | −0.27 |

VASP's levels round the last filled one were these, in eV.

```
 spin component 1
 k-point     1 :       0.1880   -0.1470   -0.4170
  band No.  band energies     occupation
    187       0.4732      1.00000
    188       0.5242      1.00000
    189       0.5729      1.00000
    190       0.6504      1.00000
    191       0.7406      1.00000
    192       0.8638      1.00000
    193       1.5285      0.00000
    194       2.0292      0.00000
    195       2.2708      0.00000
    196       2.6344      0.00000
    197       2.7774      0.00000
    198       2.9047      0.00000
 spin component 2
 k-point     1 :       0.1880   -0.1470   -0.4170
  band No.  band energies     occupation
    188       0.5085      1.00000
    189       0.5666      1.00000
    190       0.6349      1.00000
    191       0.6653      1.00000
    192       0.7535      1.00000
    193       0.8561      1.00000
    194       2.0197      0.00000
    195       2.2610      0.00000
    196       2.6224      0.00000
    197       2.7684      0.00000
    198       2.8988      0.00000
    199       2.9536      0.00000
```

The mean potential at the atoms differs from the perfect cell's so that −0.027 eV is added to each, and the perfect cell's highest filled level, 0.836 eV, is taken away. The shares are from VASP's projections on the atoms.

| Spin | Band | Level (eV) | Filling | Atoms spanned | Largest shares |
|---|---|---|---|---|---|
| up | 192 | 0.00 | 1.00 | 5.5 | Se33 33%, Se32 25%, Se50 6% |
| up | 193 | 0.66 | 0.00 | 3.7 | Se39 37%, Se38 36%, La62 3% |
| up | 194 | 1.17 | 0.00 | 10.4 | Ge21 22%, Ge10 15%, Se26 8% |
| up | 195 | 1.41 | 0.00 | 12.5 | Ge16 16%, Ge21 16%, Se41 8% |
| down | 193 | −0.01 | 1.00 | 5.6 | Se33 32%, Se32 25%, Se50 6% |
| down | 194 | 1.16 | 0.00 | 10.2 | Ge21 22%, Ge10 16%, Ge16 8% |
| down | 195 | 1.40 | 0.00 | 12.4 | Ge16 16%, Ge21 15%, Se41 8% |

But the nominal charges don't describe this state. The lowest empty orbital is led by Se39, where an electron's potential energy has changed by −0.7 eV, so that ion has been oxidised.

VASP's potentials at the atoms were these, in eV.

```
       1 -30.1084       2 -29.6742       3 -30.4274       4 -30.1657       5 -96.1322
       6 -96.9102       7 -96.7594       8 -96.8016       9 -39.8396      10 -40.0480
      11 -39.8175      12 -39.8756      13 -39.6927      14 -39.6051      15 -39.9222
      16 -40.0738      17 -40.1376      18 -39.7835      19 -39.6524      20 -39.7719
      21 -40.2639      22 -61.3969      23 -61.2046      24 -61.1685      25 -61.1230
      26 -61.6656      27 -61.3316      28 -60.8629      29 -60.7246      30 -60.4665
      31 -60.5872      32 -60.2992      33 -60.2056      34 -60.3847      35 -60.3111
      36 -60.3917      37 -60.4247      38 -61.0341      39 -61.0110      40 -61.2267
      41 -61.5305      42 -61.0411      43 -61.2172      44 -61.4353      45 -61.3408
      46 -60.7367      47 -60.5588      48 -60.4738      49 -60.7091      50 -60.2718
      51 -60.3741      52 -60.4172      53 -60.5036      54 -60.7002      55 -60.4616
      56 -60.4452      57 -61.4452      58 -43.3594      59 -43.3190      60 -43.5624
      61 -43.4332      62-108.1813      63-108.4027      64-108.2699      65-108.1179
```

The point-charge model gives +1.465 eV for the images. Beyond 6.09 Å the 36 far atoms' potentials differ from the model's by +0.101 V, with a scatter of 0.200 V. So E_corr = 1.465 − (+3)(0.101) = +1.162 eV.

E_defect − E_perfect = −992.0596 − (−975.3983) = −16.661 eV.

With the second sampling of k the same atoms gave this.

```
   1 F= -.99159901E+03 E0= -.99159901E+03  d E =-.697867E-15  mag=    -1.0000
```

There the difference is −991.5990 − (−974.9118) = −16.687 eV. The error bar is √(0.026² + 0.599² + 0.009²), which is rounded to 0.60 eV.

Against the pure elements, with E_F = 0, E_f = −16.661 + (1.162) − (−13.784) + (+3)(0.750) = 0.53 ± 0.60 eV. It becomes 0.53 − (−0.46) = 0.99 eV when Cl-rich and 0.53 − (0.01) = 0.52 eV when Cl-poor.

##### Charge +2, started with one Ge reduced by two

VASP printed this energy after each step of the relaxation, in eV, and then these last iterations.

```
   1 F= -.98878054E+03 E0= -.98878054E+03  d E =-.222961E-10
   1 F= -.99050842E+03 E0= -.99050842E+03  d E =-.990508E+03
   2 F= -.99045641E+03 E0= -.99045641E+03  d E =-.990456E+03
   3 F= -.99077183E+03 E0= -.99077183E+03  d E =-.990772E+03
   4 F= -.99081324E+03 E0= -.99081324E+03  d E =-.990813E+03
   5 F= -.99087127E+03 E0= -.99087127E+03  d E =-.990871E+03
   6 F= -.99088547E+03 E0= -.99088547E+03  d E =-.990885E+03
   7 F= -.99091136E+03 E0= -.99091136E+03  d E =-.990911E+03
   8 F= -.99092167E+03 E0= -.99092167E+03  d E =-.990922E+03
   9 F= -.99093201E+03 E0= -.99093201E+03  d E =-.990932E+03
  10 F= -.99093676E+03 E0= -.99093676E+03  d E =-.990937E+03
  11 F= -.99094292E+03 E0= -.99094292E+03  d E =-.990943E+03
  12 F= -.99094768E+03 E0= -.99094768E+03  d E =-.990948E+03
  13 F= -.99095159E+03 E0= -.99095159E+03  d E =-.990952E+03
  14 F= -.99095532E+03 E0= -.99095532E+03  d E =-.990955E+03
  15 F= -.99095767E+03 E0= -.99095767E+03  d E =-.990958E+03
  16 F= -.99096020E+03 E0= -.99096020E+03  d E =-.990960E+03
  17 F= -.99096291E+03 E0= -.99096291E+03  d E =-.990963E+03
  18 F= -.99096516E+03 E0= -.99096516E+03  d E =-.990965E+03
  19 F= -.99096633E+03 E0= -.99096633E+03  d E =-.990966E+03
  20 F= -.99096747E+03 E0= -.99096747E+03  d E =-.990967E+03
   1 F= -.99096805E+03 E0= -.99096805E+03  d E =-.330010E-14

       N       E                     dE             d eps       ncg     rms          rms(c)
...
DAV:   3    -0.990968338425E+03    0.57404E-01   -0.15622E-01   568   0.112E+00    0.522E-01
DAV:   4    -0.990967286506E+03    0.10519E-02   -0.10610E-01   592   0.694E-01    0.286E-01
DAV:   5    -0.990968269238E+03   -0.98273E-03   -0.16138E-02   624   0.314E-01    0.291E-01
DAV:   6    -0.990968598353E+03   -0.32911E-03   -0.83006E-03   672   0.223E-01    0.156E-01
DAV:   7    -0.990967967841E+03    0.63051E-03   -0.60917E-03   560   0.224E-01    0.825E-02
DAV:   8    -0.990968049026E+03   -0.81186E-04   -0.72842E-04   352   0.932E-02
   1 F= -.99096805E+03 E0= -.99096805E+03  d E =-.330010E-14

  free  energy   TOTEN  =      -990.96804903 eV
  energy  without entropy=     -990.96804903  energy(sigma->0) =     -990.96804903
```

It has 2 electrons more than the nominal charges would give. It started from the atoms of charge +3, with that cation's neighbours pushed out. In 22 steps F fell by 2.19 eV, E0 ended at −990.9680 eV, and the largest force ended at 0.052 eV/Å. Its electrons are even in number, and this run had no unpaired spins. The relaxation and the second sampling of k took 30 min of wall time on 16 CPU cores.

Its atoms are Li 1 to 4, Cl 5 to 8, Ge 9 to 21, Se 22 to 57, Y 58 to 61 and La 62 to 65. These are the relaxed atoms nearest to the defect, and any others that moved far.

| Atom | From the defect (Å) | Offset x, y, z (Å) | Moved (Å) |
|---|---|---|---|
| Ge21 (the defect's) | 0.00 | 0.00 0.00 0.00 |  |
| Se57 | 2.48 | 2.45 −0.32 0.12 | 0.26 |
| Se41 | 2.63 | 0.09 1.95 −1.77 | 0.23 |
| Se26 | 2.68 | 0.00 1.94 1.85 | 0.36 |
| Ge15 | 3.51 | 0.77 3.43 0.05 | 0.15 |
| Se53 | 4.18 | −3.01 2.89 0.02 | 0.02 |
| Ge17 | 4.27 | 3.46 −2.51 0.04 | 0.16 |
| Se56 | 4.40 | 2.19 −0.34 −3.80 | 0.07 |
| La65 | 4.52 | 3.79 1.51 −1.94 | 0.18 |
| Se38 | 4.53 | 2.22 −0.36 3.93 | 0.10 |
| La64 | 4.69 | 3.87 1.49 2.20 | 0.19 |
| Se54 | 4.71 | 1.98 −4.27 0.03 | 0.03 |
| Se48 | 4.78 | 3.06 3.67 0.12 | 0.04 |
| Ge10 | 5.15 | 0.78 3.14 4.01 | 0.12 |

VASP's levels round the last filled one were these, in eV.

```
 k-point     1 :       0.1880   -0.1470   -0.4170
  band No.  band energies     occupation
    188       0.5516      2.00000
    189       0.5799      2.00000
    190       0.6938      2.00000
    191       0.8070      2.00000
    192       0.8285      2.00000
    193       0.8984      2.00000
    194       2.0217      0.00000
    195       2.2503      0.00000
    196       2.6800      0.00000
    197       2.7953      0.00000
    198       2.8715      0.00000
    199       2.9887      0.00000
```

The mean potential at the atoms differs from the perfect cell's so that −0.070 eV is added to each, and the perfect cell's highest filled level, 0.836 eV, is taken away. The shares are from VASP's projections on the atoms.

| Band | Level (eV) | Filling | Atoms spanned | Largest shares |
|---|---|---|---|---|
| 193 | −0.01 | 1.00 | 10.1 | Se39 20%, Se38 16%, Se33 12% |
| 194 | 1.12 | 0.00 | 11.1 | Ge21 21%, Ge10 12%, Ge16 11% |
| 195 | 1.34 | 0.00 | 12.9 | Ge21 16%, Ge16 13%, Ge10 10% |

VASP's potentials at the atoms were these, in eV.

```
       1 -30.1688       2 -29.7258       3 -30.1468       4 -30.2384       5 -96.1984
       6 -96.9476       7 -96.8041       8 -96.8410       9 -39.8025      10 -40.0066
      11 -39.6613      12 -39.7422      13 -39.7533      14 -39.6257      15 -39.9296
      16 -40.0660      17 -40.1428      18 -39.7772      19 -39.6738      20 -39.8248
      21 -40.2141      22 -61.3370      23 -61.1221      24 -61.2192      25 -61.1411
      26 -61.6663      27 -61.1788      28 -60.8430      29 -60.7072      30 -60.3447
      31 -60.5858      32 -60.2849      33 -60.1865      34 -60.3692      35 -60.2973
      36 -60.3342      37 -60.4209      38 -60.2475      39 -60.1375      40 -61.1620
      41 -61.5356      42 -61.0584      43 -61.2207      44 -61.4164      45 -61.3521
      46 -60.7478      47 -60.5752      48 -60.4788      49 -60.5884      50 -60.3268
      51 -60.4188      52 -60.4509      53 -60.5360      54 -60.7278      55 -60.4028
      56 -60.4053      57 -61.4320      58 -43.3477      59 -43.2581      60 -43.5096
      61 -43.4747      62-108.0403      63-108.3919      64-108.1453      65-108.0677
```

The point-charge model gives +0.651 eV for the images. Beyond 6.09 Å the 34 far atoms' potentials differ from the model's by −0.017 V, with a scatter of 0.093 V. So E_corr = 0.651 − (+2)(−0.017) = +0.685 eV.

E_defect − E_perfect = −990.9680 − (−975.3983) = −15.570 eV.

With the second sampling of k the same atoms gave this.

```
   1 F= -.99047119E+03 E0= -.99047119E+03  d E =-.337373E-14
```

There the difference is −990.4712 − (−974.9118) = −15.559 eV. The error bar is √(0.010² + 0.186² + 0.001²), which is rounded to 0.19 eV.

Against the pure elements, with E_F = 0, E_f = −15.570 + (0.685) − (−13.784) + (+2)(0.750) = 0.40 ± 0.19 eV. It becomes 0.40 − (−0.46) = 0.85 eV when Cl-rich and 0.40 − (0.01) = 0.39 eV when Cl-poor.

##### Its transition levels

Of these states, that at +2 is lowest for every Fermi level in the gap. This leaves out charge +4, for which no run reached a usable energy, and which could add a level.

#### The Ge-on-Li antisite, on site Li3

##### Charge +3

VASP printed this energy after each step of the relaxation, in eV, and then these last iterations.

```
   1 F= -.98756027E+03 E0= -.98756018E+03  d E =-.177124E-03
   1 F= -.98801213E+03 E0= -.98801213E+03  d E =-.988012E+03
   2 F= -.98829490E+03 E0= -.98829490E+03  d E =-.988295E+03
   3 F= -.98845730E+03 E0= -.98845730E+03  d E =-.988457E+03
   4 F= -.98855799E+03 E0= -.98855799E+03  d E =-.988558E+03
   5 F= -.98860671E+03 E0= -.98860671E+03  d E =-.988607E+03
   6 F= -.98863932E+03 E0= -.98863932E+03  d E =-.988639E+03
   7 F= -.98864645E+03 E0= -.98864645E+03  d E =-.988646E+03
   8 F= -.98866019E+03 E0= -.98866019E+03  d E =-.988660E+03
   9 F= -.98866282E+03 E0= -.98866282E+03  d E =-.988663E+03
  10 F= -.98866806E+03 E0= -.98866806E+03  d E =-.988668E+03
  11 F= -.98866819E+03 E0= -.98866819E+03  d E =-.988668E+03
  12 F= -.98867331E+03 E0= -.98867331E+03  d E =-.988673E+03
  13 F= -.98867279E+03 E0= -.98867279E+03  d E =-.988673E+03
  14 F= -.98867572E+03 E0= -.98867572E+03  d E =-.988676E+03
  15 F= -.98867540E+03 E0= -.98867540E+03  d E =-.988675E+03
  16 F= -.98867761E+03 E0= -.98867761E+03  d E =-.988678E+03
   1 F= -.98867681E+03 E0= -.98867681E+03  d E =-.104734E-15

       N       E                     dE             d eps       ncg     rms          rms(c)
...
DAV:   3    -0.988675840857E+03    0.67485E-01   -0.16166E-01   512   0.107E+00    0.562E-01
DAV:   4    -0.988676630208E+03   -0.78935E-03   -0.13530E-01   544   0.695E-01    0.401E-01
DAV:   5    -0.988676915445E+03   -0.28524E-03   -0.16805E-02   592   0.303E-01    0.389E-01
DAV:   6    -0.988676722629E+03    0.19282E-03   -0.24427E-03   536   0.112E-01    0.183E-01
DAV:   7    -0.988676774255E+03   -0.51627E-04   -0.24012E-03   488   0.117E-01    0.757E-02
DAV:   8    -0.988676805686E+03   -0.31431E-04   -0.59399E-04   360   0.856E-02
   1 F= -.98867681E+03 E0= -.98867681E+03  d E =-.104734E-15

  free  energy   TOTEN  =      -988.67680569 eV
  energy  without entropy=     -988.67680569  energy(sigma->0) =     -988.67680569
```

At this charge every ion could keep its nominal one. It started from the perfect crystal's positions, slightly shaken. In 18 steps F fell by 1.12 eV, E0 ended at −988.6768 eV, and the largest force ended at 0.046 eV/Å. Its electrons are even in number, and this run had no unpaired spins. The relaxation and the second sampling of k took 33 min of wall time on 16 CPU cores.

Its atoms are Li 1 to 3, Cl 4 to 7, Ge 8 to 20, Se 21 to 56, Y 57 to 60 and La 61 to 64. These are the relaxed atoms nearest to the defect, and any others that moved far.

| Atom | From the defect (Å) | Offset x, y, z (Å) | Moved (Å) |
|---|---|---|---|
| Ge8 (the defect's) | 0.00 | 0.00 0.00 0.00 | 0.39 |
| Se26 | 2.49 | 0.74 −2.38 0.00 | 0.34 |
| Se31 | 2.57 | 1.67 0.52 −1.88 | 0.12 |
| Se32 | 2.57 | 1.67 0.52 1.88 | 0.12 |
| Se37 | 2.57 | −1.84 −0.46 −1.75 | 0.17 |
| Se38 | 2.58 | −1.84 −0.46 1.75 | 0.17 |
| Ge12 | 3.36 | −0.74 −2.55 −2.06 | 0.14 |
| Ge11 | 3.36 | −0.75 −2.55 2.06 | 0.14 |
| Li2 | 3.76 | 3.62 −1.01 −0.01 | 0.36 |
| La63 | 4.10 | −0.60 1.57 −3.74 | 0.24 |
| La61 | 4.10 | −0.60 1.57 3.74 | 0.24 |
| Ge19 | 4.25 | 2.67 2.70 −1.92 | 0.12 |
| Ge14 | 4.25 | 2.67 2.69 1.92 | 0.11 |
| Se48 | 4.40 | −1.22 3.81 −1.83 | 0.08 |

VASP's levels round the last filled one were these, in eV.

```
 k-point     1 :       0.1880   -0.1470   -0.4170
  band No.  band energies     occupation
    187       0.3619      2.00000
    188       0.4421      2.00000
    189       0.4734      2.00000
    190       0.5224      2.00000
    191       0.5823      2.00000
    192       0.7118      2.00000
    193       1.3636      0.00000
    194       2.2976      0.00000
    195       2.4443      0.00000
    196       2.5648      0.00000
    197       2.7485      0.00000
    198       2.8682      0.00000
```

The mean potential at the atoms differs from the perfect cell's so that +0.093 eV is added to each, and the perfect cell's highest filled level, 0.836 eV, is taken away. The shares are from VASP's projections on the atoms.

| Band | Level (eV) | Filling | Atoms spanned | Largest shares |
|---|---|---|---|---|
| 192 | −0.03 | 1.00 | 9.4 | Se29 21%, Se48 17%, Se30 12% |
| 193 | 0.62 | 0.00 | 8.3 | Ge8 24%, Se32 12%, Se31 12% |
| 194 | 1.56 | 0.00 | 16.9 | Ge11 13%, Ge12 10%, Ge8 8% |

VASP's potentials at the atoms were these, in eV.

```
       1 -30.4002       2 -30.0915       3 -30.3995       4 -96.3695       5 -97.0807
       6 -96.9883       7 -96.9989       8 -40.4921       9 -39.8831      10 -39.8879
      11 -40.2781      12 -40.2790      13 -39.8291      14 -40.1416      15 -39.7535
      16 -39.7545      17 -39.7984      18 -39.7992      19 -40.1433      20 -39.8312
      21 -61.4167      22 -61.1694      23 -61.2065      24 -61.4023      25 -61.3228
      26 -62.2537      27 -60.8628      28 -60.8602      29 -60.5026      30 -60.3150
      31 -61.5124      32 -61.5073      33 -60.7044      34 -60.7066      35 -60.8363
      36 -60.4345      37 -61.4236      38 -61.4157      39 -61.4139      40 -61.1280
      41 -61.6508      42 -61.4059      43 -61.3156      44 -61.2143      45 -60.4731
      46 -60.4713      47 -60.3212      48 -60.5123      49 -60.4730      50 -60.4763
      51 -60.4824      52 -60.4880      53 -60.4338      54 -60.8333      55 -60.4668
      56 -60.4773      57 -43.5272      58 -43.6749      59 -43.5234      60 -43.3427
      61-108.1913      62-108.4969      63-108.1898      64-108.1230
```

The point-charge model gives +1.465 eV for the images. Beyond 6.09 Å the 26 far atoms' potentials differ from the model's by +0.094 V, with a scatter of 0.089 V. So E_corr = 1.465 − (+3)(0.094) = +1.184 eV.

E_defect − E_perfect = −988.6768 − (−975.3983) = −13.279 eV.

With the second sampling of k the same atoms gave this.

```
   1 F= -.98811713E+03 E0= -.98811713E+03  d E =-.135667E-26
```

There the difference is −988.1171 − (−974.9118) = −13.205 eV. The error bar is √(0.073² + 0.268² + 0.002²), which is rounded to 0.28 eV.

Against the pure elements, with E_F = 0, E_f = −13.279 + (1.184) + (−2.320) − (−13.784) + (+3)(0.750) = 1.62 ± 0.28 eV. It becomes 1.62 + (−2.27) − (−0.46) = −0.19 eV when Cl-rich and 1.62 + (−2.15) − (0.01) = −0.54 eV when Cl-poor.

##### Charge +2

VASP printed this energy after each step of the relaxation, in eV, and then these last iterations.

```
   1 F= -.98660322E+03 E0= -.98660322E+03  d E =-.234266E-06  mag=     1.0001
   1 F= -.98719734E+03 E0= -.98719734E+03  d E =-.987197E+03  mag=     1.0000
   2 F= -.98722636E+03 E0= -.98722636E+03  d E =-.987226E+03  mag=     1.0000
   3 F= -.98732660E+03 E0= -.98732660E+03  d E =-.987327E+03  mag=     1.0000
   4 F= -.98733020E+03 E0= -.98733020E+03  d E =-.987330E+03  mag=     1.0000
   5 F= -.98740280E+03 E0= -.98740280E+03  d E =-.987403E+03  mag=     1.0000
   6 F= -.98744749E+03 E0= -.98744749E+03  d E =-.987447E+03  mag=     1.0000
   7 F= -.98748186E+03 E0= -.98748186E+03  d E =-.987482E+03  mag=     1.0000
   8 F= -.98751232E+03 E0= -.98751232E+03  d E =-.987512E+03  mag=     1.0000
   9 F= -.98752617E+03 E0= -.98752617E+03  d E =-.987526E+03  mag=     1.0000
  10 F= -.98753516E+03 E0= -.98753516E+03  d E =-.987535E+03  mag=     1.0000
  11 F= -.98753624E+03 E0= -.98753624E+03  d E =-.987536E+03  mag=     1.0000
  12 F= -.98754045E+03 E0= -.98754045E+03  d E =-.987540E+03  mag=     1.0000
  13 F= -.98754030E+03 E0= -.98754030E+03  d E =-.987540E+03  mag=     1.0000
  14 F= -.98754243E+03 E0= -.98754243E+03  d E =-.987542E+03  mag=     1.0000
   1 F= -.98754196E+03 E0= -.98754196E+03  d E =-.424359E-30  mag=     1.0000

       N       E                     dE             d eps       ncg     rms          rms(c)
...
DAV:   3    -0.987541173441E+03    0.45087E-01   -0.13871E-01  1160   0.975E-01    0.380E-01
DAV:   4    -0.987541670030E+03   -0.49659E-03   -0.70692E-02  1232   0.566E-01    0.383E-01
DAV:   5    -0.987541932258E+03   -0.26223E-03   -0.66995E-03  1376   0.242E-01    0.274E-01
DAV:   6    -0.987542139720E+03   -0.20746E-03   -0.47063E-03  1272   0.156E-01    0.124E-01
DAV:   7    -0.987541839975E+03    0.29975E-03   -0.27138E-03   872   0.146E-01    0.461E-02
DAV:   8    -0.987541962479E+03   -0.12250E-03   -0.68463E-04   664   0.101E-01
   1 F= -.98754196E+03 E0= -.98754196E+03  d E =-.424359E-30  mag=     1.0000

  free  energy   TOTEN  =      -987.54196248 eV
  energy  without entropy=     -987.54196248  energy(sigma->0) =     -987.54196248
```

It has 1 electron more than the nominal charges would give. It started from the perfect crystal's positions, with the bonds round one or two ions bent to hold the extra charge, slightly shaken. In 16 steps F fell by 0.94 eV, E0 ended at −987.5420 eV, and the largest force ended at 0.041 eV/Å. The cell's moment is 1.00 μB. The relaxation and the second sampling of k took 41 min of wall time on 16 CPU cores.

Its atoms are Li 1 to 3, Cl 4 to 7, Ge 8 to 20, Se 21 to 56, Y 57 to 60 and La 61 to 64. These are the relaxed atoms nearest to the defect, and any others that moved far or hold much spin, with the moments that VASP found in their spheres.

| Atom | From the defect (Å) | Offset x, y, z (Å) | Moved (Å) | Moment (μB) |
|---|---|---|---|---|
| Ge8 (the defect's) | 0.00 | 0.00 0.00 0.00 | 0.19 | 0.13 |
| Se26 | 2.60 | 0.82 −2.46 0.00 | 0.42 | 0.01 |
| Se37 | 2.71 | −1.86 −0.70 −1.83 | 0.04 | 0.10 |
| Se38 | 2.71 | −1.87 −0.70 1.84 | 0.04 | 0.10 |
| Se32 | 2.71 | 1.90 0.28 1.92 | 0.07 | 0.11 |
| Se31 | 2.71 | 1.90 0.28 −1.92 | 0.07 | 0.11 |
| Ge12 | 3.44 | −0.66 −2.70 −2.03 | 0.10 | 0.00 |
| Ge11 | 3.44 | −0.67 −2.70 2.03 | 0.09 | 0.00 |
| Li2 | 3.80 | 3.60 −1.19 −0.01 | 0.21 | 0.00 |
| La63 | 3.95 | −0.43 1.28 −3.71 | 0.12 | 0.00 |
| La61 | 3.96 | −0.43 1.28 3.72 | 0.13 | 0.00 |
| Se48 | 4.14 | −1.08 3.56 −1.82 | 0.01 | 0.00 |
| Se29 | 4.15 | −1.07 3.57 1.83 | 0.01 | 0.00 |
| Ge14 | 4.21 | 2.82 2.45 1.94 | 0.06 | 0.00 |

VASP's levels round the last filled one were these, in eV.

```
 spin component 1
 k-point     1 :       0.1880   -0.1470   -0.4170
  band No.  band energies     occupation
    188       0.4328      1.00000
    189       0.4800      1.00000
    190       0.5136      1.00000
    191       0.5811      1.00000
    192       0.7144      1.00000
    193       0.9536      1.00000
    194       2.4205      0.00000
    195       2.5946      0.00000
    196       2.6355      0.00000
    197       2.7851      0.00000
    198       2.9009      0.00000
    199       2.9531      0.00000
 spin component 2
 k-point     1 :       0.1880   -0.1470   -0.4170
  band No.  band energies     occupation
    187       0.3873      1.00000
    188       0.4481      1.00000
    189       0.5030      1.00000
    190       0.5370      1.00000
    191       0.6079      1.00000
    192       0.7330      1.00000
    193       1.3249      0.00000
    194       2.4778      0.00000
    195       2.6256      0.00000
    196       2.6577      0.00000
    197       2.7947      0.00000
    198       2.9087      0.00000
```

The mean potential at the atoms differs from the perfect cell's so that +0.043 eV is added to each, and the perfect cell's highest filled level, 0.836 eV, is taken away. The shares are from VASP's projections on the atoms.

| Spin | Band | Level (eV) | Filling | Atoms spanned | Largest shares |
|---|---|---|---|---|---|
| up | 193 | 0.16 | 1.00 | 11.8 | Ge8 16%, Se32 11%, Se31 11% |
| up | 194 | 1.63 | 0.00 | 19.6 | Ge11 12%, Ge12 10%, Se26 8% |
| down | 192 | −0.06 | 1.00 | 8.6 | Se29 23%, Se48 20%, Se47 9% |
| down | 193 | 0.53 | 0.00 | 8.7 | Ge8 21%, Se32 14%, Se31 13% |

VASP's potentials at the atoms were these, in eV.

```
       1 -30.4177       2 -30.0783       3 -30.4235       4 -96.4105       5 -97.1060
       6 -97.0134       7 -97.0121       8 -39.7936       9 -39.9074      10 -39.9075
      11 -40.0910      12 -40.0906      13 -39.8317      14 -40.0119      15 -39.7866
      16 -39.7898      17 -39.8058      18 -39.8096      19 -40.0127      20 -39.8303
      21 -61.3487      22 -61.1791      23 -61.2028      24 -61.3463      25 -61.3284
      26 -61.9436      27 -60.8470      28 -60.8469      29 -60.5176      30 -60.3456
      31 -61.0984      32 -61.0989      33 -60.6284      34 -60.6253      35 -60.7027
      36 -60.4498      37 -61.0120      38 -61.0113      39 -61.3487      40 -61.1733
      41 -61.4795      42 -61.3489      43 -61.3294      44 -61.2331      45 -60.5051
      46 -60.5056      47 -60.3392      48 -60.5178      49 -60.4312      50 -60.4268
      51 -60.4950      52 -60.4958      53 -60.4475      54 -60.7050      55 -60.4547
      56 -60.4496      57 -43.5024      58 -43.5835      59 -43.4992      60 -43.3632
      61-108.2307      62-108.5305      63-108.2225      64-108.0156
```

The point-charge model gives +0.651 eV for the images. Beyond 6.09 Å the 28 far atoms' potentials differ from the model's by +0.036 V, with a scatter of 0.054 V. So E_corr = 0.651 − (+2)(0.036) = +0.578 eV.

E_defect − E_perfect = −987.5420 − (−975.3983) = −12.144 eV.

With the second sampling of k the same atoms gave this.

```
   1 F= -.98701949E+03 E0= -.98701949E+03  d E =-.316074E-14  mag=     1.0000
```

There the difference is −987.0195 − (−974.9118) = −12.108 eV. The error bar is √(0.036² + 0.108² + 0.001²), which is rounded to 0.12 eV.

Against the pure elements, with E_F = 0, E_f = −12.144 + (0.578) + (−2.320) − (−13.784) + (+2)(0.750) = 1.40 ± 0.12 eV. It becomes 1.40 + (−2.27) − (−0.46) = −0.41 eV when Cl-rich and 1.40 + (−2.15) − (0.01) = −0.76 eV when Cl-poor.

##### Charge +2, another start, from the atoms of charge +1

VASP printed this energy after each step of the relaxation, in eV, and then these last iterations.

```
   1 F= -.98736047E+03 E0= -.98736047E+03  d E =-.409996E-08  mag=     1.0000
   1 F= -.98740047E+03 E0= -.98740047E+03  d E =-.987400E+03  mag=     1.0000
   2 F= -.98745759E+03 E0= -.98745759E+03  d E =-.987458E+03  mag=     1.0000
   3 F= -.98745918E+03 E0= -.98745918E+03  d E =-.987459E+03  mag=     1.0000
   4 F= -.98747622E+03 E0= -.98747622E+03  d E =-.987476E+03  mag=     1.0000
   5 F= -.98747489E+03 E0= -.98747489E+03  d E =-.987475E+03  mag=     1.0000
   6 F= -.98748123E+03 E0= -.98748123E+03  d E =-.987481E+03  mag=     1.0000
   7 F= -.98748020E+03 E0= -.98748020E+03  d E =-.987480E+03  mag=     1.0000
   8 F= -.98748227E+03 E0= -.98748227E+03  d E =-.987482E+03  mag=     1.0000
   9 F= -.98748120E+03 E0= -.98748120E+03  d E =-.987481E+03  mag=     1.0000
  10 F= -.98748323E+03 E0= -.98748323E+03  d E =-.987483E+03  mag=     1.0000
  11 F= -.98748271E+03 E0= -.98748271E+03  d E =-.987483E+03  mag=     1.0000
  12 F= -.98748397E+03 E0= -.98748397E+03  d E =-.987484E+03  mag=     1.0000
   1 F= -.98748355E+03 E0= -.98748355E+03  d E =-.699643E-14  mag=     1.0000

       N       E                     dE             d eps       ncg     rms          rms(c)
...
DAV:   2    -0.987504149800E+03    0.28817E-01   -0.19057E-01  1176   0.123E+00    0.676E-01
DAV:   3    -0.987485693190E+03    0.18457E-01   -0.45218E-02  1104   0.609E-01    0.284E-01
DAV:   4    -0.987483493983E+03    0.21992E-02   -0.33715E-02  1168   0.420E-01    0.208E-01
DAV:   5    -0.987483867003E+03   -0.37302E-03   -0.68171E-03  1168   0.197E-01    0.184E-01
DAV:   6    -0.987483649540E+03    0.21746E-03   -0.12470E-03  1040   0.956E-02    0.807E-02
DAV:   7    -0.987483548246E+03    0.10129E-03   -0.47642E-04   616   0.762E-02
   1 F= -.98748355E+03 E0= -.98748355E+03  d E =-.699643E-14  mag=     1.0000

  free  energy   TOTEN  =      -987.48354825 eV
  energy  without entropy=     -987.48354825  energy(sigma->0) =     -987.48354825
```

It started from an earlier relaxed structure of charge +1, whose atoms had ended in other places. In 14 steps F fell by 0.12 eV, E0 ended at −987.4836 eV, and the largest force ended at 0.039 eV/Å. The cell's moment is 1.00 μB. The relaxation and the second sampling of k took 38 min of wall time on 16 CPU cores.

Its atoms are Li 1 to 3, Cl 4 to 7, Ge 8 to 20, Se 21 to 56, Y 57 to 60 and La 61 to 64. These are the relaxed atoms nearest to the defect, and any others that moved far or hold much spin, with the moments that VASP found in their spheres.

| Atom | From the defect (Å) | Offset x, y, z (Å) | Moved (Å) | Moment (μB) |
|---|---|---|---|---|
| Ge8 (the defect's) | 0.00 | 0.00 0.00 0.00 | 0.74 | 0.11 |
| Se37 | 2.74 | −1.46 −1.52 −1.75 | 0.14 | 0.06 |
| Se31 | 2.74 | 2.04 −0.47 −1.78 | 0.19 | 0.06 |
| Se38 | 2.76 | −1.47 −1.52 1.78 | 0.14 | 0.06 |
| Se32 | 2.76 | 2.03 −0.46 1.81 | 0.20 | 0.07 |
| Se48 | 3.15 | −0.81 2.50 −1.75 | 0.19 | 0.08 |
| Se29 | 3.23 | −0.82 2.55 1.81 | 0.13 | 0.06 |
| Se22 | 3.79 | −3.74 0.60 0.02 | 0.10 | 0.01 |
| La63 | 3.79 | −0.13 0.34 −3.77 | 0.14 | 0.00 |
| La61 | 3.81 | −0.14 0.35 3.79 | 0.14 | 0.00 |
| Se41 | 3.88 | 2.45 3.01 0.02 | 0.12 | 0.02 |
| Ge19 | 3.98 | 3.09 1.64 −1.89 | 0.10 | 0.00 |
| Se26 | 3.99 | 1.18 −3.81 0.01 | 0.07 | 0.01 |
| Ge14 | 3.99 | 3.09 1.64 1.93 | 0.10 | 0.00 |

VASP's levels round the last filled one were these, in eV.

```
 spin component 1
 k-point     1 :       0.1880   -0.1470   -0.4170
  band No.  band energies     occupation
    188       0.3863      1.00000
    189       0.4369      1.00000
    190       0.4864      1.00000
    191       0.5191      1.00000
    192       0.5860      1.00000
    193       0.8210      1.00000
    194       2.5414      0.00000
    195       2.6989      0.00000
    196       2.7622      0.00000
    197       2.8211      0.00000
    198       2.9054      0.00000
    199       2.9165      0.00000
 spin component 2
 k-point     1 :       0.1880   -0.1470   -0.4170
  band No.  band energies     occupation
    187       0.3912      1.00000
    188       0.4240      1.00000
    189       0.4916      1.00000
    190       0.5232      1.00000
    191       0.5585      1.00000
    192       0.6291      1.00000
    193       1.0572      0.00000
    194       2.5516      0.00000
    195       2.7182      0.00000
    196       2.7799      0.00000
    197       2.8337      0.00000
    198       2.9137      0.00000
```

The mean potential at the atoms differs from the perfect cell's so that +0.038 eV is added to each, and the perfect cell's highest filled level, 0.836 eV, is taken away. The shares are from VASP's projections on the atoms.

| Spin | Band | Level (eV) | Filling | Atoms spanned | Largest shares |
|---|---|---|---|---|---|
| up | 193 | 0.02 | 1.00 | 16.7 | Ge8 13%, Se48 8%, Se29 8% |
| up | 194 | 1.74 | 0.00 | 29.4 | Ge12 6%, Se22 5%, Se26 5% |
| down | 192 | −0.17 | 1.00 | 27.5 | Se29 8%, Se30 7%, Se38 6% |
| down | 193 | 0.26 | 0.00 | 12.3 | Ge8 18%, Se48 10%, Se32 9% |

The defect, or an ion beside it, has taken one or more electrons from the host, each of which leaves a hole. The orbital that holds the hole, or part of it, spans 12.3 atoms and lies near the valence band's edge, so the hole has gone to the band. Another start for this charge left no carrier in a band, and that one counts as the defect's own state. Its cell's energy is 0.06 eV lower than this.

##### Charge +1

VASP printed this energy after each step of the relaxation, in eV, and then these last iterations.

```
   1 F= -.98582114E+03 E0= -.98582114E+03  d E =-.280422E-16
   1 F= -.98613724E+03 E0= -.98613724E+03  d E =-.986137E+03
   2 F= -.98620760E+03 E0= -.98620760E+03  d E =-.986208E+03
   3 F= -.98626202E+03 E0= -.98626202E+03  d E =-.986262E+03
   4 F= -.98627967E+03 E0= -.98627967E+03  d E =-.986280E+03
   5 F= -.98630194E+03 E0= -.98630194E+03  d E =-.986302E+03
   6 F= -.98630639E+03 E0= -.98630639E+03  d E =-.986306E+03
   7 F= -.98631215E+03 E0= -.98631215E+03  d E =-.986312E+03
   8 F= -.98631136E+03 E0= -.98631136E+03  d E =-.986311E+03
   9 F= -.98631513E+03 E0= -.98631513E+03  d E =-.986315E+03
  10 F= -.98631527E+03 E0= -.98631527E+03  d E =-.986315E+03
  11 F= -.98631874E+03 E0= -.98631874E+03  d E =-.986319E+03
  12 F= -.98635042E+03 E0= -.98635042E+03  d E =-.986350E+03
  13 F= -.98631045E+03 E0= -.98631045E+03  d E =-.986310E+03
  14 F= -.98638993E+03 E0= -.98638993E+03  d E =-.986390E+03
  15 F= -.98643452E+03 E0= -.98643452E+03  d E =-.986435E+03
  16 F= -.98647295E+03 E0= -.98647295E+03  d E =-.986473E+03
  17 F= -.98649065E+03 E0= -.98649065E+03  d E =-.986491E+03
  18 F= -.98650303E+03 E0= -.98650303E+03  d E =-.986503E+03
  19 F= -.98650543E+03 E0= -.98650543E+03  d E =-.986505E+03
  20 F= -.98651115E+03 E0= -.98651115E+03  d E =-.986511E+03
  21 F= -.98651352E+03 E0= -.98651352E+03  d E =-.986514E+03
  22 F= -.98651556E+03 E0= -.98651556E+03  d E =-.986516E+03
   1 F= -.98651579E+03 E0= -.98651579E+03  d E =-.151867E-51

       N       E                     dE             d eps       ncg     rms          rms(c)
...
DAV:   3    -0.986509600658E+03    0.12645E+00   -0.39547E-01   576   0.156E+00    0.715E-01
DAV:   4    -0.986515295490E+03   -0.56948E-02   -0.17040E-01   616   0.867E-01    0.583E-01
DAV:   5    -0.986515794043E+03   -0.49855E-03   -0.14154E-02   704   0.359E-01    0.475E-01
DAV:   6    -0.986515642905E+03    0.15114E-03   -0.31503E-03   664   0.132E-01    0.194E-01
DAV:   7    -0.986515717622E+03   -0.74717E-04   -0.21551E-03   544   0.116E-01    0.684E-02
DAV:   8    -0.986515787051E+03   -0.69428E-04   -0.37178E-04   336   0.698E-02
   1 F= -.98651579E+03 E0= -.98651579E+03  d E =-.151867E-51

  free  energy   TOTEN  =      -986.51578705 eV
  energy  without entropy=     -986.51578705  energy(sigma->0) =     -986.51578705
```

It has 2 electrons more than the nominal charges would give. It started from the perfect crystal's positions, slightly shaken. In 24 steps F fell by 0.69 eV, E0 ended at −986.5158 eV, and the largest force ended at 0.046 eV/Å. Its electrons are even in number, and this run had no unpaired spins. The relaxation and the second sampling of k took 41 min of wall time on 16 CPU cores.

Its atoms are Li 1 to 3, Cl 4 to 7, Ge 8 to 20, Se 21 to 56, Y 57 to 60 and La 61 to 64. These are the relaxed atoms nearest to the defect, and any others that moved far.

| Atom | From the defect (Å) | Offset x, y, z (Å) | Moved (Å) |
|---|---|---|---|
| Ge8 (the defect's) | 0.00 | 0.00 0.00 0.00 | 0.82 |
| Se37 | 2.78 | −1.41 −1.60 −1.78 | 0.12 |
| Se38 | 2.78 | −1.41 −1.61 1.78 | 0.11 |
| Se31 | 2.87 | 2.15 −0.58 −1.81 | 0.12 |
| Se32 | 2.87 | 2.15 −0.58 1.81 | 0.12 |
| Se48 | 3.32 | −0.76 2.65 −1.86 | 0.05 |
| Se29 | 3.33 | −0.76 2.65 1.86 | 0.06 |
| Se22 | 3.59 | −3.54 0.57 0.00 | 0.17 |
| La61 | 3.73 | −0.06 0.31 3.72 | 0.10 |
| La63 | 3.73 | −0.05 0.31 −3.72 | 0.09 |
| Se41 | 3.85 | 2.52 2.91 0.00 | 0.10 |
| Ge19 | 3.99 | 3.17 1.52 −1.90 | 0.05 |
| Ge14 | 3.99 | 3.17 1.52 1.90 | 0.05 |
| Ge10 | 4.05 | −2.99 1.97 −1.90 | 0.02 |

VASP's levels round the last filled one were these, in eV.

```
 k-point     1 :       0.1880   -0.1470   -0.4170
  band No.  band energies     occupation
    188       0.4628      2.00000
    189       0.5187      2.00000
    190       0.5687      2.00000
    191       0.5893      2.00000
    192       0.6426      2.00000
    193       0.8973      2.00000
    194       2.5670      0.00000
    195       2.7545      0.00000
    196       2.8173      0.00000
    197       2.8720      0.00000
    198       2.9290      0.00000
    199       2.9518      0.00000
```

The mean potential at the atoms differs from the perfect cell's so that −0.006 eV is added to each, and the perfect cell's highest filled level, 0.836 eV, is taken away. The shares are from VASP's projections on the atoms.

| Band | Level (eV) | Filling | Atoms spanned | Largest shares |
|---|---|---|---|---|
| 193 | 0.06 | 1.00 | 16.6 | Ge8 12%, Se48 9%, Se29 9% |
| 194 | 1.73 | 0.00 | 30.2 | Se43 5%, Ge12 5%, Se40 5% |

VASP's potentials at the atoms were these, in eV.

```
       1 -30.4004       2 -30.0503       3 -30.4058       4 -96.3841       5 -97.1198
       6 -97.0365       7 -97.0333       8 -39.4626       9 -39.9339      10 -39.9348
      11 -39.9167      12 -39.9217      13 -39.8519      14 -39.8918      15 -39.8344
      16 -39.8348      17 -39.8188      18 -39.8182      19 -39.8944      20 -39.8549
      21 -61.2995      22 -61.1874      23 -61.2288      24 -61.2989      25 -61.3597
      26 -61.4059      27 -60.8909      28 -60.8894      29 -60.5987      30 -60.3470
      31 -60.7223      32 -60.7130      33 -60.5371      34 -60.5387      35 -60.5374
      36 -60.4492      37 -60.6988      38 -60.6920      39 -61.2955      40 -61.2089
      41 -61.2879      42 -61.3023      43 -61.3636      44 -61.2382      45 -60.5433
      46 -60.5480      47 -60.3501      48 -60.6060      49 -60.4237      50 -60.4247
      51 -60.5256      52 -60.5269      53 -60.4574      54 -60.5412      55 -60.4362
      56 -60.4301      57 -43.4598      58 -43.4523      59 -43.4622      60 -43.3852
      61-108.1508      62-108.5402      63-108.1515      64-107.9985
```

The point-charge model gives +0.163 eV for the images. Beyond 6.09 Å the 29 far atoms' potentials differ from the model's by −0.008 V, with a scatter of 0.033 V. So E_corr = 0.163 − (+1)(−0.008) = +0.171 eV.

E_defect − E_perfect = −986.5158 − (−975.3983) = −11.118 eV.

With the second sampling of k the same atoms gave this.

```
   1 F= -.98602048E+03 E0= -.98602048E+03  d E =-.167168E-41
```

There the difference is −986.0205 − (−974.9118) = −11.109 eV. The error bar is √(0.009² + 0.033² + 0.002²), which is rounded to 0.04 eV.

Against the pure elements, with E_F = 0, E_f = −11.118 + (0.171) + (−2.320) − (−13.784) + (+1)(0.750) = 1.27 ± 0.04 eV. It becomes 1.27 + (−2.27) − (−0.46) = −0.55 eV when Cl-rich and 1.27 + (−2.15) − (0.01) = −0.90 eV when Cl-poor.

##### Charge +1, another start, started with one Ge reduced by two

VASP printed this energy after each step of the relaxation, in eV, and then these last iterations.

```
   1 F= -.98529544E+03 E0= -.98529544E+03  d E =-.212216E-19
   1 F= -.98626912E+03 E0= -.98626912E+03  d E =-.986269E+03
   2 F= -.98624720E+03 E0= -.98624720E+03  d E =-.986247E+03
   3 F= -.98635580E+03 E0= -.98635580E+03  d E =-.986356E+03
   4 F= -.98635695E+03 E0= -.98635695E+03  d E =-.986357E+03
   5 F= -.98639050E+03 E0= -.98639050E+03  d E =-.986391E+03
   6 F= -.98638893E+03 E0= -.98638893E+03  d E =-.986389E+03
   7 F= -.98639682E+03 E0= -.98639682E+03  d E =-.986397E+03
   8 F= -.98639456E+03 E0= -.98639456E+03  d E =-.986395E+03
   9 F= -.98640061E+03 E0= -.98640061E+03  d E =-.986401E+03
  10 F= -.98639821E+03 E0= -.98639821E+03  d E =-.986398E+03
  11 F= -.98640333E+03 E0= -.98640333E+03  d E =-.986403E+03
   1 F= -.98640223E+03 E0= -.98640223E+03  d E =-.336986E-14

       N       E                     dE             d eps       ncg     rms          rms(c)
...
DAV:   3    -0.986402944849E+03    0.61060E-01   -0.18249E-01   592   0.109E+00    0.462E-01
DAV:   4    -0.986401692146E+03    0.12527E-02   -0.94832E-02   632   0.661E-01    0.382E-01
DAV:   5    -0.986402240666E+03   -0.54852E-03   -0.11227E-02   624   0.293E-01    0.256E-01
DAV:   6    -0.986402006868E+03    0.23380E-03   -0.28181E-03   656   0.133E-01    0.113E-01
DAV:   7    -0.986402179836E+03   -0.17297E-03   -0.90431E-04   472   0.923E-02    0.593E-02
DAV:   8    -0.986402227583E+03   -0.47747E-04   -0.31786E-04   272   0.882E-02
   1 F= -.98640223E+03 E0= -.98640223E+03  d E =-.336986E-14

  free  energy   TOTEN  =      -986.40222758 eV
  energy  without entropy=     -986.40222758  energy(sigma->0) =     -986.40222758
```

It has 2 electrons more than the nominal charges would give. It started from the atoms of charge +2, with that cation's neighbours pushed out. In 13 steps F fell by 1.11 eV, E0 ended at −986.4022 eV, and the largest force ended at 0.038 eV/Å. Its electrons are even in number, and this run had no unpaired spins. The relaxation and the second sampling of k took 28 min of wall time on 16 CPU cores.

Its atoms are Li 1 to 3, Cl 4 to 7, Ge 8 to 20, Se 21 to 56, Y 57 to 60 and La 61 to 64. These are the relaxed atoms nearest to the defect, and any others that moved far.

| Atom | From the defect (Å) | Offset x, y, z (Å) | Moved (Å) |
|---|---|---|---|
| Ge8 (the defect's) | 0.00 | 0.00 0.00 0.00 | 0.04 |
| Se26 | 2.67 | 0.86 −2.52 0.00 | 0.54 |
| Se37 | 2.84 | −1.91 −0.92 −1.89 | 0.18 |
| Se31 | 2.85 | 2.07 0.05 −1.95 | 0.15 |
| Se38 | 2.85 | −1.91 −0.92 1.90 | 0.18 |
| Se32 | 2.85 | 2.07 0.05 1.96 | 0.15 |
| Ge12 | 3.53 | −0.63 −2.84 −1.99 | 0.07 |
| Ge11 | 3.53 | −0.64 −2.84 2.00 | 0.08 |
| La63 | 3.83 | −0.33 1.02 −3.68 | 0.04 |
| La61 | 3.83 | −0.33 1.02 3.68 | 0.05 |
| Li2 | 3.91 | 3.67 −1.34 −0.01 | 0.19 |
| Se48 | 3.95 | −0.98 3.36 −1.83 | 0.03 |
| Se29 | 3.96 | −0.98 3.37 1.83 | 0.03 |
| Ge14 | 4.15 | 2.93 2.21 1.94 | 0.05 |

VASP's levels round the last filled one were these, in eV.

```
 k-point     1 :       0.1880   -0.1470   -0.4170
  band No.  band energies     occupation
    188       0.4600      2.00000
    189       0.5282      2.00000
    190       0.5839      2.00000
    191       0.6338      2.00000
    192       0.7437      2.00000
    193       1.0187      2.00000
    194       2.5380      0.00000
    195       2.7090      0.00000
    196       2.7235      0.00000
    197       2.8293      0.00000
    198       2.9161      0.00000
    199       2.9778      0.00000
```

The mean potential at the atoms differs from the perfect cell's so that −0.002 eV is added to each, and the perfect cell's highest filled level, 0.836 eV, is taken away. The shares are from VASP's projections on the atoms.

| Band | Level (eV) | Filling | Atoms spanned | Largest shares |
|---|---|---|---|---|
| 193 | 0.18 | 1.00 | 12.5 | Ge8 13%, Se32 12%, Se31 12% |
| 194 | 1.70 | 0.00 | 33.4 | Ge11 7%, Se26 5%, Ge12 5% |

VASP's potentials at the atoms were these, in eV.

```
       1 -30.4583       2 -30.0608       3 -30.4583       4 -96.4401       5 -97.1485
       6 -97.0294       7 -97.0392       8 -39.3087       9 -39.9202      10 -39.9218
      11 -39.9229      12 -39.9233      13 -39.8369      14 -39.8828      15 -39.8236
      16 -39.8258      17 -39.8243      18 -39.8268      19 -39.8848      20 -39.8374
      21 -61.2972      22 -61.1634      23 -61.2137      24 -61.2878      25 -61.3468
      26 -61.6994      27 -60.8500      28 -60.8491      29 -60.5186      30 -60.3527
      31 -60.6991      32 -60.6931      33 -60.5494      34 -60.5506      35 -60.6021
      36 -60.4849      37 -60.5959      38 -60.5943      39 -61.2944      40 -61.2056
      41 -61.3176      42 -61.2854      43 -61.3461      44 -61.2499      45 -60.5485
      46 -60.5465      47 -60.3506      48 -60.5194      49 -60.3767      50 -60.3774
      51 -60.5128      52 -60.5142      53 -60.4807      54 -60.6006      55 -60.4170
      56 -60.4170      57 -43.5088      58 -43.5157      59 -43.5012      60 -43.4078
      61-108.2565      62-108.5452      63-108.2577      64-107.9097
```

The point-charge model gives +0.163 eV for the images. Beyond 6.09 Å the 29 far atoms' potentials differ from the model's by +0.001 V, with a scatter of 0.027 V. So E_corr = 0.163 − (+1)(0.001) = +0.162 eV.

E_defect − E_perfect = −986.4022 − (−975.3983) = −11.004 eV.

With the second sampling of k the same atoms gave this.

```
   1 F= -.98594118E+03 E0= -.98594118E+03  d E =-.614518E-36
```

There the difference is −985.9412 − (−974.9118) = −11.029 eV. The error bar is √(0.025² + 0.027² + 0.002²), which is rounded to 0.04 eV.

Against the pure elements, with E_F = 0, E_f = −11.004 + (0.162) + (−2.320) − (−13.784) + (+1)(0.750) = 1.37 ± 0.04 eV. It becomes 1.37 + (−2.27) − (−0.46) = −0.44 eV when Cl-rich and 1.37 + (−2.15) − (0.01) = −0.79 eV when Cl-poor. The first start shown for this charge has a formation energy lower by 0.105 eV, and that one counts.

Another start, from the atoms of charge +2, ended at nearly the same energy, in 17 min of wall time on 16 CPU cores.

```
1 F= -.98640195E+03 E0= -.98640195E+03  d E =-.458720E-12
```

##### Charge 0

VASP printed this energy after each step of the relaxation, in eV, and then these last iterations.

```
   1 F= -.98372110E+03 E0= -.98372109E+03  d E =-.228703E-04  mag=     0.9993
   1 F= -.98378732E+03 E0= -.98378732E+03  d E =-.983787E+03  mag=     0.9999
   2 F= -.98393002E+03 E0= -.98393002E+03  d E =-.983930E+03  mag=     0.9999
   3 F= -.98392538E+03 E0= -.98392538E+03  d E =-.983925E+03  mag=     1.0000
   4 F= -.98395873E+03 E0= -.98395873E+03  d E =-.983959E+03  mag=     1.0000
   5 F= -.98395881E+03 E0= -.98395881E+03  d E =-.983959E+03  mag=     1.0000
   6 F= -.98397399E+03 E0= -.98397398E+03  d E =-.983974E+03  mag=     1.0000
   7 F= -.98397777E+03 E0= -.98397777E+03  d E =-.983978E+03  mag=     1.0000
   8 F= -.98399073E+03 E0= -.98399073E+03  d E =-.983991E+03  mag=     1.0000
   9 F= -.98399085E+03 E0= -.98399085E+03  d E =-.983991E+03  mag=     1.0000
  10 F= -.98400748E+03 E0= -.98400748E+03  d E =-.984007E+03  mag=     1.0000
  11 F= -.98401164E+03 E0= -.98401164E+03  d E =-.984012E+03  mag=     1.0000
  12 F= -.98401620E+03 E0= -.98401620E+03  d E =-.984016E+03  mag=     1.0000
  13 F= -.98401775E+03 E0= -.98401775E+03  d E =-.984018E+03  mag=     1.0000
  14 F= -.98401947E+03 E0= -.98401947E+03  d E =-.984019E+03  mag=     1.0000
  15 F= -.98402023E+03 E0= -.98402023E+03  d E =-.984020E+03  mag=     1.0000
  16 F= -.98402133E+03 E0= -.98402133E+03  d E =-.984021E+03  mag=     1.0000
  17 F= -.98402153E+03 E0= -.98402153E+03  d E =-.984022E+03  mag=     1.0000
  18 F= -.98402188E+03 E0= -.98402188E+03  d E =-.984022E+03  mag=     1.0000
   1 F= -.98402196E+03 E0= -.98402196E+03  d E =-.164400E-26  mag=     1.0000

       N       E                     dE             d eps       ncg     rms          rms(c)
...
DAV:   3    -0.984022039837E+03    0.14696E-01   -0.43167E-02  1184   0.574E-01    0.244E-01
DAV:   4    -0.984021852219E+03    0.18762E-03   -0.25753E-02  1304   0.356E-01    0.163E-01
DAV:   5    -0.984022420062E+03   -0.56784E-03   -0.85052E-03  1344   0.236E-01    0.168E-01
DAV:   6    -0.984021905272E+03    0.51479E-03   -0.53815E-03  1048   0.187E-01    0.940E-02
DAV:   7    -0.984021905458E+03   -0.18544E-06   -0.12860E-03   864   0.108E-01    0.465E-02
DAV:   8    -0.984021963681E+03   -0.58224E-04   -0.65171E-04   648   0.808E-02
   1 F= -.98402196E+03 E0= -.98402196E+03  d E =-.164400E-26  mag=     1.0000

  free  energy   TOTEN  =      -984.02196368 eV
  energy  without entropy=     -984.02196368  energy(sigma->0) =     -984.02196368
```

It has 3 electrons more than the nominal charges would give. It started from PET-MAD's structure, with the bonds round one or two ions bent to hold the extra charge, slightly shaken. In 20 steps F fell by 0.30 eV, E0 ended at −984.0220 eV, and the largest force ended at 0.039 eV/Å. The cell's moment is 1.00 μB. The relaxation and the second sampling of k took 38 min of wall time on 16 CPU cores.

Its atoms are Li 1 to 3, Cl 4 to 7, Ge 8 to 20, Se 21 to 56, Y 57 to 60 and La 61 to 64. These are the relaxed atoms nearest to the defect, and any others that moved far or hold much spin, with the moments that VASP found in their spheres.

| Atom | From the defect (Å) | Offset x, y, z (Å) | Moved (Å) | Moment (μB) |
|---|---|---|---|---|
| Ge8 (the defect's) | 0.00 | 0.00 0.00 0.00 | 0.84 | 0.01 |
| Se37 | 2.59 | −1.28 −1.48 −1.70 | 0.17 | 0.08 |
| Se38 | 2.82 | −1.30 −1.63 1.89 | 0.10 | 0.00 |
| Se31 | 2.84 | 2.23 −0.49 −1.68 | 0.20 | 0.00 |
| Se32 | 3.14 | 2.38 −0.57 1.97 | 0.03 | 0.00 |
| Se48 | 3.24 | −0.63 2.68 −1.71 | 0.04 | 0.00 |
| Se22 | 3.46 | −3.40 0.64 0.13 | 0.18 | 0.02 |
| Se29 | 3.49 | −0.65 2.77 2.03 | 0.16 | 0.00 |
| La63 | 3.67 | 0.07 0.38 −3.65 | 0.13 | 0.01 |
| La61 | 3.77 | 0.10 0.33 3.75 | 0.05 | 0.00 |
| Ge10 | 3.93 | −2.86 2.01 −1.79 | 0.01 | 0.00 |
| Ge12 | 3.97 | 0.06 −3.51 −1.86 | 0.27 | 0.16 |
| Se41 | 4.00 | 2.67 2.97 0.12 | 0.09 | 0.00 |
| Ge9 | 4.06 | −2.86 2.04 2.03 | 0.07 | 0.01 |
| Se21 | 5.79 | 1.43 −3.93 −4.00 | 0.27 | 0.11 |

VASP's levels round the last filled one were these, in eV.

```
 spin component 1
 k-point     1 :       0.1880   -0.1470   -0.4170
  band No.  band energies     occupation
    189       0.5575      1.00000
    190       0.6114      1.00000
    191       0.6458      1.00000
    192       0.6693      1.00000
    193       0.9400      1.00000
    194       2.2028      1.00000
    195       2.6914      0.00000
    196       2.7869      0.00000
    197       2.9033      0.00000
    198       2.9375      0.00000
    199       2.9989      0.00000
    200       3.0300      0.00000
 spin component 2
 k-point     1 :       0.1880   -0.1470   -0.4170
  band No.  band energies     occupation
    188       0.5111      1.00000
    189       0.5721      1.00000
    190       0.6315      1.00000
    191       0.6523      1.00000
    192       0.6833      1.00000
    193       0.9513      1.00000
    194       2.5453      0.00000
    195       2.7416      0.00000
    196       2.8218      0.00000
    197       2.9181      0.00000
    198       2.9501      0.00000
    199       3.0130      0.00000
```

The mean potential at the atoms differs from the perfect cell's so that −0.061 eV is added to each, and the perfect cell's highest filled level, 0.836 eV, is taken away. The shares are from VASP's projections on the atoms.

| Spin | Band | Level (eV) | Filling | Atoms spanned | Largest shares |
|---|---|---|---|---|---|
| up | 194 | 1.31 | 1.00 | 9.1 | Ge12 23%, Se21 14%, Se26 12% |
| up | 195 | 1.79 | 0.00 | 27.8 | Ge10 7%, Se25 7%, Ge15 6% |
| down | 193 | 0.05 | 1.00 | 15.2 | Ge8 14%, Se38 9%, Se29 9% |
| down | 194 | 1.65 | 0.00 | 19.3 | Ge12 14%, Se21 8%, Se26 7% |

E_defect − E_perfect = −984.0220 − (−975.3983) = −8.624 eV.

With the second sampling of k the same atoms gave this.

```
   1 F= -.98377711E+03 E0= -.98377711E+03  d E =-.972686E-12  mag=     1.0000
```

There the difference is −983.7771 − (−974.9118) = −8.865 eV. The error bar is √(0.242² + 0.001²), which is rounded to 0.24 eV.

Against the pure elements, with E_F = 0, E_f = −8.624 + (−2.320) − (−13.784) = 2.84 ± 0.24 eV. It becomes 2.84 + (−2.27) − (−0.46) = 1.03 eV when Cl-rich and 2.84 + (−2.15) − (0.01) = 0.68 eV when Cl-poor.

##### Charge −1

VASP printed this energy after each step of the relaxation, in eV, and then these last iterations.

```
   1 F= -.98082422E+03 E0= -.98081962E+03  d E =-.920530E-02
   1 F= -.98098491E+03 E0= -.98098491E+03  d E =-.980985E+03
   2 F= -.98123802E+03 E0= -.98123802E+03  d E =-.981238E+03
   3 F= -.98132034E+03 E0= -.98132034E+03  d E =-.981320E+03
   4 F= -.98135128E+03 E0= -.98135128E+03  d E =-.981351E+03
   5 F= -.98145010E+03 E0= -.98145010E+03  d E =-.981450E+03
   6 F= -.98150949E+03 E0= -.98150949E+03  d E =-.981509E+03
   7 F= -.98155149E+03 E0= -.98155149E+03  d E =-.981551E+03
   8 F= -.98156938E+03 E0= -.98156938E+03  d E =-.981569E+03
   9 F= -.98158377E+03 E0= -.98158377E+03  d E =-.981584E+03
  10 F= -.98159800E+03 E0= -.98159800E+03  d E =-.981598E+03
  11 F= -.98163003E+03 E0= -.98163003E+03  d E =-.981630E+03
  12 F= -.98166047E+03 E0= -.98166047E+03  d E =-.981660E+03
  13 F= -.98169262E+03 E0= -.98169262E+03  d E =-.981693E+03
  14 F= -.98173650E+03 E0= -.98173650E+03  d E =-.981736E+03
  15 F= -.98174864E+03 E0= -.98174864E+03  d E =-.981749E+03
  16 F= -.98170980E+03 E0= -.98170980E+03  d E =-.981710E+03
  17 F= -.98179593E+03 E0= -.98179593E+03  d E =-.981796E+03
  18 F= -.98181402E+03 E0= -.98181402E+03  d E =-.981814E+03
  19 F= -.98183857E+03 E0= -.98183857E+03  d E =-.981839E+03
  20 F= -.98185103E+03 E0= -.98185103E+03  d E =-.981851E+03
  21 F= -.98185853E+03 E0= -.98185853E+03  d E =-.981859E+03
  22 F= -.98186184E+03 E0= -.98186184E+03  d E =-.981862E+03
  23 F= -.98186403E+03 E0= -.98186403E+03  d E =-.981864E+03
  24 F= -.98186583E+03 E0= -.98186583E+03  d E =-.981866E+03
   1 F= -.98186664E+03 E0= -.98186664E+03  d E =-.115409E-11

       N       E                     dE             d eps       ncg     rms          rms(c)
...
DAV:   3    -0.981867375259E+03    0.72505E-01   -0.17927E-01   608   0.118E+00    0.506E-01
DAV:   4    -0.981865772247E+03    0.16030E-02   -0.11876E-01   632   0.730E-01    0.302E-01
DAV:   5    -0.981866667355E+03   -0.89511E-03   -0.15832E-02   656   0.352E-01    0.303E-01
DAV:   6    -0.981866548416E+03    0.11894E-03   -0.32935E-03   696   0.146E-01    0.162E-01
DAV:   7    -0.981866592856E+03   -0.44440E-04   -0.23160E-03   544   0.140E-01    0.665E-02
DAV:   8    -0.981866639799E+03   -0.46943E-04   -0.32177E-04   304   0.801E-02
   1 F= -.98186664E+03 E0= -.98186664E+03  d E =-.115409E-11

  free  energy   TOTEN  =      -981.86663980 eV
  energy  without entropy=     -981.86663980  energy(sigma->0) =     -981.86663980
```

It has 4 electrons more than the nominal charges would give. It started from the perfect crystal's positions, slightly shaken. In 26 steps F fell by 1.04 eV, E0 ended at −981.8666 eV, and the largest force ended at 0.034 eV/Å. Its electrons are even in number, and this run had no unpaired spins. The relaxation and the second sampling of k took 34 min of wall time on 16 CPU cores.

Its atoms are Li 1 to 3, Cl 4 to 7, Ge 8 to 20, Se 21 to 56, Y 57 to 60 and La 61 to 64. These are the relaxed atoms nearest to the defect, and any others that moved far.

| Atom | From the defect (Å) | Offset x, y, z (Å) | Moved (Å) |
|---|---|---|---|
| Ge8 (the defect's) | 0.00 | 0.00 0.00 0.00 | 1.35 |
| Se38 | 2.46 | −0.95 −1.40 1.78 | 0.37 |
| Se37 | 2.64 | −0.77 −1.58 −1.97 | 0.30 |
| Se22 | 2.65 | −2.53 0.78 −0.06 | 0.29 |
| Se29 | 3.36 | 0.12 2.81 1.84 | 0.09 |
| Se48 | 3.57 | 0.09 2.97 −1.97 | 0.31 |
| Ge9 | 3.62 | −2.10 2.18 1.98 | 0.08 |
| Se32 | 3.67 | 3.14 −0.43 1.86 | 0.10 |
| Ge10 | 3.68 | −2.12 2.28 −1.97 | 0.23 |
| Se31 | 3.70 | 3.17 −0.43 −1.86 | 0.09 |
| La61 | 3.73 | 0.83 0.36 3.61 | 0.11 |
| La63 | 3.74 | 0.87 0.45 −3.61 | 0.08 |
| Ge11 | 3.87 | 0.96 −3.10 2.11 | 0.53 |
| Ge12 | 4.03 | 0.61 −3.48 −1.94 | 0.08 |
| Se35 | 5.47 | −0.60 −5.03 2.06 | 0.39 |
| Se39 | 6.40 | 2.35 −4.03 4.38 | 0.59 |

VASP's levels round the last filled one were these, in eV.

```
 k-point     1 :       0.1880   -0.1470   -0.4170
  band No.  band energies     occupation
    189       0.6222      2.00000
    190       0.6933      2.00000
    191       0.7275      2.00000
    192       0.9070      2.00000
    193       0.9607      2.00000
    194       1.9218      2.00000
    195       2.6294      0.00000
    196       2.8035      0.00000
    197       2.9030      0.00000
    198       2.9527      0.00000
    199       3.0429      0.00000
    200       3.0884      0.00000
```

The mean potential at the atoms differs from the perfect cell's so that −0.104 eV is added to each, and the perfect cell's highest filled level, 0.836 eV, is taken away. The shares are from VASP's projections on the atoms.

| Band | Level (eV) | Filling | Atoms spanned | Largest shares |
|---|---|---|---|---|
| 194 | 0.98 | 1.00 | 8.3 | Se39 22%, Ge11 19%, Se38 16% |
| 195 | 1.69 | 0.00 | 13.3 | Ge9 19%, Se43 12%, Se22 10% |

VASP's potentials at the atoms were these, in eV.

```
       1 -30.4492       2 -30.0357       3 -30.5226       4 -96.4955       5 -97.1927
       6 -97.1167       7 -96.9724       8 -38.9430       9 -40.0252      10 -39.9091
      11 -38.6793      12 -39.7841      13 -39.8227      14 -39.6899      15 -39.8852
      16 -39.5606      17 -39.7130      18 -39.5290      19 -39.7716      20 -39.9013
      21 -61.2429      22 -61.6458      23 -61.2240      24 -61.1744      25 -61.4131
      26 -60.8342      27 -60.9492      28 -60.9322      29 -60.5811      30 -60.2676
      31 -60.2612      32 -60.2311      33 -60.4465      34 -60.3788      35 -59.8817
      36 -60.3465      37 -60.8174      38 -60.2239      39 -60.3498      40 -61.1740
      41 -61.1060      42 -61.2838      43 -61.2533      44 -61.1228      45 -60.4839
      46 -60.6176      47 -60.4135      48 -60.5346      49 -60.3670      50 -60.4541
      51 -60.4788      52 -60.6016      53 -60.4968      54 -60.5053      55 -60.3634
      56 -60.4375      57 -43.1736      58 -43.2775      59 -43.4784      60 -43.4348
      61-108.1313      62-108.5695      63-108.3115      64-107.9441
```

The point-charge model gives +0.163 eV for the images. Beyond 6.09 Å the 30 far atoms' potentials differ from the model's by −0.195 V, with a scatter of 0.185 V. So E_corr = 0.163 − (−1)(−0.195) = −0.032 eV.

E_defect − E_perfect = −981.8666 − (−975.3983) = −6.468 eV.

With the second sampling of k the same atoms gave this.

```
   1 F= -.98154658E+03 E0= -.98154658E+03  d E =-.235778E-51
```

There the difference is −981.5466 − (−974.9118) = −6.635 eV. The error bar is √(0.166² + 0.185² + 0.002²), which is rounded to 0.25 eV.

Against the pure elements, with E_F = 0, E_f = −6.468 + (−0.032) + (−2.320) − (−13.784) + (−1)(0.750) = 4.21 ± 0.25 eV. It becomes 4.21 + (−2.27) − (−0.46) = 2.40 eV when Cl-rich and 4.21 + (−2.15) − (0.01) = 2.05 eV when Cl-poor.

##### Its transition levels

Of these states, that at +1 is lowest for every Fermi level in the gap.

#### The Ge-on-La antisite, on site La4

##### Charge +1

VASP printed this energy after each step of the relaxation, in eV, and then these last iterations.

```
   1 F= -.95357542E+03 E0= -.95357542E+03  d E =-.188478E-11
   1 F= -.95411760E+03 E0= -.95411760E+03  d E =-.954118E+03
   2 F= -.95425570E+03 E0= -.95425570E+03  d E =-.954256E+03
   3 F= -.95443439E+03 E0= -.95443439E+03  d E =-.954434E+03
   4 F= -.95437510E+03 E0= -.95437510E+03  d E =-.954375E+03
   5 F= -.95448248E+03 E0= -.95448248E+03  d E =-.954482E+03
   6 F= -.95450695E+03 E0= -.95450695E+03  d E =-.954507E+03
   7 F= -.95447499E+03 E0= -.95447499E+03  d E =-.954475E+03
   8 F= -.95453969E+03 E0= -.95453969E+03  d E =-.954540E+03
   9 F= -.95453479E+03 E0= -.95453479E+03  d E =-.954535E+03
  10 F= -.95454595E+03 E0= -.95454595E+03  d E =-.954546E+03
  11 F= -.95454408E+03 E0= -.95454408E+03  d E =-.954544E+03
  12 F= -.95454705E+03 E0= -.95454705E+03  d E =-.954547E+03
   1 F= -.95454708E+03 E0= -.95454708E+03  d E =-.281147E-32

       N       E                     dE             d eps       ncg     rms          rms(c)
...
DAV:   2    -0.954589320253E+03    0.69555E-01   -0.41633E-01   536   0.181E+00    0.945E-01
DAV:   3    -0.954547109891E+03    0.42210E-01   -0.11491E-01   496   0.908E-01    0.384E-01
DAV:   4    -0.954546821533E+03    0.28836E-03   -0.73759E-02   568   0.546E-01    0.241E-01
DAV:   5    -0.954547127547E+03   -0.30601E-03   -0.10756E-02   592   0.254E-01    0.208E-01
DAV:   6    -0.954547021460E+03    0.10609E-03   -0.17525E-03   544   0.967E-02    0.937E-02
DAV:   7    -0.954547079789E+03   -0.58329E-04   -0.29582E-04   248   0.626E-02
   1 F= -.95454708E+03 E0= -.95454708E+03  d E =-.281147E-32

  free  energy   TOTEN  =      -954.54707979 eV
  energy  without entropy=     -954.54707979  energy(sigma->0) =     -954.54707979
```

At this charge every ion could keep its nominal one. It started from the perfect crystal's positions, slightly shaken. In 14 steps F fell by 0.97 eV, E0 ended at −954.5471 eV, and the largest force ended at 0.068 eV/Å. Its electrons are even in number, and this run had no unpaired spins. The relaxation and the second sampling of k took 25 min of wall time on 16 CPU cores.

Its atoms are Li 1 to 4, Cl 5 to 8, Ge 9 to 21, Se 22 to 57, Y 58 to 61 and La 62 to 64. These are the relaxed atoms nearest to the defect, and any others that moved far.

| Atom | From the defect (Å) | Offset x, y, z (Å) | Moved (Å) |
|---|---|---|---|
| Ge21 (the defect's) | 0.00 | 0.00 0.00 0.00 | 0.13 |
| Se50 | 2.66 | 1.95 −0.44 −1.76 | 0.37 |
| Se51 | 2.67 | 1.95 −0.44 1.76 | 0.37 |
| Se56 | 2.70 | −1.29 −1.57 −1.78 | 0.31 |
| Se57 | 2.71 | −1.29 −1.57 1.78 | 0.31 |
| Se48 | 2.71 | −0.69 2.00 1.70 | 0.46 |
| Se31 | 2.71 | −0.69 2.00 −1.70 | 0.46 |
| Se41 | 3.85 | −3.82 0.48 0.00 | 0.40 |
| Se24 | 3.90 | 2.47 3.03 0.00 | 0.40 |
| Ge13 | 3.97 | 3.09 1.62 −1.89 | 0.19 |
| Ge20 | 3.97 | 3.09 1.62 1.89 | 0.19 |
| Ge16 | 4.00 | −3.04 1.83 −1.86 | 0.19 |
| Ge15 | 4.01 | −3.04 1.82 1.87 | 0.20 |
| La64 | 4.05 | −0.04 0.18 4.05 | 0.04 |

VASP's levels round the last filled one were these, in eV.

```
 k-point     1 :       0.1880   -0.1470   -0.4170
  band No.  band energies     occupation
    183       0.2959      2.00000
    184       0.3348      2.00000
    185       0.3954      2.00000
    186       0.4177      2.00000
    187       0.4546      2.00000
    188       0.5440      2.00000
    189       1.3043      0.00000
    190       2.4115      0.00000
    191       2.5647      0.00000
    192       2.6667      0.00000
    193       2.7205      0.00000
    194       2.7728      0.00000
```

The mean potential at the atoms differs from the perfect cell's so that +0.178 eV is added to each, and the perfect cell's highest filled level, 0.836 eV, is taken away. The shares are from VASP's projections on the atoms.

| Band | Level (eV) | Filling | Atoms spanned | Largest shares |
|---|---|---|---|---|
| 188 | −0.11 | 1.00 | 9.3 | Se39 22%, Se38 21%, Se41 6% |
| 189 | 0.65 | 0.00 | 9.7 | Ge21 23%, Se31 10%, Se48 10% |

VASP's potentials at the atoms were these, in eV.

```
       1 -30.5112       2 -30.1412       3 -30.5273       4 -30.5090       5 -96.4962
       6 -97.2089       7 -97.1206       8 -97.1233       9 -40.0440      10 -40.0498
      11 -39.9805      12 -39.9800      13 -40.0975      14 -39.9591      15 -40.0995
      16 -40.0964      17 -40.0798      18 -40.0823      19 -39.9586      20 -40.0966
      21 -40.3540      22 -61.4361      23 -61.2427      24 -61.5127      25 -61.4334
      26 -61.5180      27 -61.4498      28 -60.9855      29 -60.9855      30 -60.6757
      31 -61.0877      32 -60.5808      33 -60.5834      34 -60.6079      35 -60.6030
      36 -60.6308      37 -60.7057      38 -60.4843      39 -60.4887      40 -61.4426
      41 -61.3790      42 -61.3438      43 -61.4311      44 -61.5037      45 -61.5221
      46 -60.7588      47 -60.7574      48 -61.0934      49 -60.6849      50 -61.1675
      51 -61.1643      52 -60.7356      53 -60.7336      54 -60.7126      55 -60.6339
      56 -61.1796      57 -61.1680      58 -43.6398      59 -43.5026      60 -43.6388
      61 -43.6689      62-108.2827      63-108.6620      64-108.2975
```

The point-charge model gives +0.163 eV for the images. Beyond 6.09 Å the 34 far atoms' potentials differ from the model's by +0.179 V, with a scatter of 0.051 V. So E_corr = 0.163 − (+1)(0.179) = −0.016 eV.

E_defect − E_perfect = −954.5471 − (−975.3983) = 20.851 eV.

With the second sampling of k the same atoms gave this.

```
   1 F= -.95391376E+03 E0= -.95391376E+03  d E =-.562387E-11
```

There the difference is −953.9138 − (−974.9118) = 20.998 eV. The error bar is √(0.147² + 0.051² + 0.001²), which is rounded to 0.16 eV.

Against the pure elements, with E_F = 0, E_f = 20.851 + (−0.016) + (−29.542) − (−13.784) + (+1)(0.750) = 5.83 ± 0.16 eV. It becomes 5.83 + (−5.69) − (−0.46) = 0.59 eV when Cl-rich and 5.83 + (−5.34) − (0.01) = 0.48 eV when Cl-poor.

##### Charge 0

VASP printed this energy after each step of the relaxation, in eV, and then these last iterations.

```
   1 F= -.95290118E+03 E0= -.95290118E+03  d E =-.235676E-08  mag=     1.0000
   1 F= -.95318458E+03 E0= -.95318458E+03  d E =-.953185E+03  mag=     1.0000
   2 F= -.95328948E+03 E0= -.95328948E+03  d E =-.953289E+03  mag=     1.0000
   3 F= -.95329402E+03 E0= -.95329402E+03  d E =-.953294E+03  mag=     1.0000
   4 F= -.95334669E+03 E0= -.95334669E+03  d E =-.953347E+03  mag=     1.0000
   5 F= -.95334301E+03 E0= -.95334301E+03  d E =-.953343E+03  mag=     1.0000
   6 F= -.95336166E+03 E0= -.95336166E+03  d E =-.953362E+03  mag=     1.0000
   7 F= -.95336118E+03 E0= -.95336118E+03  d E =-.953361E+03  mag=     1.0000
   8 F= -.95336438E+03 E0= -.95336438E+03  d E =-.953364E+03  mag=     1.0000
   9 F= -.95336339E+03 E0= -.95336339E+03  d E =-.953363E+03  mag=     1.0000
  10 F= -.95336476E+03 E0= -.95336476E+03  d E =-.953365E+03  mag=     1.0000
   1 F= -.95336437E+03 E0= -.95336437E+03  d E =-.501038E-15  mag=     1.0000
   1 F= -.95336478E+03 E0= -.95336478E+03  d E =-.303979E-17  mag=     1.0000

       N       E                     dE             d eps       ncg     rms          rms(c)
DAV:   1    -0.953385980691E+03   -0.95339E+03   -0.56565E-01   944   0.156E+00    0.986E-01
DAV:   2    -0.953372765819E+03    0.13215E-01   -0.86668E-02  1168   0.814E-01    0.450E-01
DAV:   3    -0.953364926781E+03    0.78390E-02   -0.22217E-02  1128   0.387E-01    0.193E-01
DAV:   4    -0.953364783538E+03    0.14324E-03   -0.13451E-02  1192   0.245E-01    0.114E-01
DAV:   5    -0.953364844933E+03   -0.61395E-04   -0.21271E-03  1152   0.125E-01    0.987E-02
DAV:   6    -0.953364782881E+03    0.62052E-04   -0.24892E-04   568   0.596E-02
   1 F= -.95336478E+03 E0= -.95336478E+03  d E =-.303979E-17  mag=     1.0000

  free  energy   TOTEN  =      -953.36478288 eV
  energy  without entropy=     -953.36478288  energy(sigma->0) =     -953.36478288
```

It has 1 electron more than the nominal charges would give. It started from PET-MAD's structure, with the bonds round one or two ions bent to hold the extra charge, slightly shaken. In 13 steps F fell by 0.46 eV, E0 ended at −953.3648 eV, and the largest force ended at 0.018 eV/Å. The cell's moment is 1.00 μB. The relaxation and the second sampling of k took 33 min of wall time on 16 CPU cores.

Its atoms are Li 1 to 4, Cl 5 to 8, Ge 9 to 21, Se 22 to 57, Y 58 to 61 and La 62 to 64. These are the relaxed atoms nearest to the defect, and any others that moved far or hold much spin, with the moments that VASP found in their spheres.

| Atom | From the defect (Å) | Offset x, y, z (Å) | Moved (Å) | Moment (μB) |
|---|---|---|---|---|
| Ge21 (the defect's) | 0.00 | 0.00 0.00 0.00 | 0.11 | 0.12 |
| Se50 | 2.76 | 2.02 −0.54 −1.81 | 0.25 | 0.06 |
| Se51 | 2.76 | 2.02 −0.54 1.81 | 0.25 | 0.06 |
| Se56 | 2.81 | −1.36 −1.64 −1.83 | 0.22 | 0.07 |
| Se57 | 2.81 | −1.37 −1.64 1.83 | 0.23 | 0.06 |
| Se31 | 2.85 | −0.69 2.13 −1.76 | 0.29 | 0.08 |
| Se48 | 2.86 | −0.69 2.13 1.77 | 0.30 | 0.08 |
| Se41 | 3.79 | −3.76 0.50 0.01 | 0.32 | 0.01 |
| Se24 | 3.82 | 2.47 2.92 0.01 | 0.34 | 0.02 |
| Ge13 | 3.94 | 3.10 1.52 −1.89 | 0.11 | 0.00 |
| Ge20 | 3.94 | 3.10 1.52 1.91 | 0.11 | 0.00 |
| La62 | 3.98 | −0.04 0.17 −3.98 | 0.05 | 0.00 |
| La64 | 3.99 | −0.04 0.17 3.98 | 0.06 | 0.00 |
| Ge16 | 3.99 | −3.00 1.86 −1.86 | 0.12 | 0.00 |

VASP's levels round the last filled one were these, in eV.

```
 spin component 1
 k-point     1 :       0.1880   -0.1470   -0.4170
  band No.  band energies     occupation
    184       0.3679      1.00000
    185       0.4269      1.00000
    186       0.4340      1.00000
    187       0.4909      1.00000
    188       0.5788      1.00000
    189       1.0741      1.00000
    190       2.4431      0.00000
    191       2.6077      0.00000
    192       2.7100      0.00000
    193       2.7561      0.00000
    194       2.8140      0.00000
    195       2.8593      0.00000
 spin component 2
 k-point     1 :       0.1880   -0.1470   -0.4170
  band No.  band energies     occupation
    183       0.3506      1.00000
    184       0.4221      1.00000
    185       0.4573      1.00000
    186       0.4735      1.00000
    187       0.5528      1.00000
    188       0.6121      1.00000
    189       1.3357      0.00000
    190       2.4524      0.00000
    191       2.6244      0.00000
    192       2.7223      0.00000
    193       2.7643      0.00000
    194       2.8245      0.00000
```

The mean potential at the atoms differs from the perfect cell's so that +0.142 eV is added to each, and the perfect cell's highest filled level, 0.836 eV, is taken away. The shares are from VASP's projections on the atoms.

| Spin | Band | Level (eV) | Filling | Atoms spanned | Largest shares |
|---|---|---|---|---|---|
| up | 189 | 0.38 | 1.00 | 11.6 | Ge21 18%, Se31 10%, Se48 10% |
| up | 190 | 1.75 | 0.00 | 29.2 | Ge15 6%, Ge9 6%, Se26 6% |
| down | 188 | −0.08 | 1.00 | 11.4 | Se39 20%, Se38 19%, Se41 6% |
| down | 189 | 0.64 | 0.00 | 10.6 | Ge21 20%, Se31 11%, Se48 10% |

E_defect − E_perfect = −953.3648 − (−975.3983) = 22.034 eV.

With the second sampling of k the same atoms gave this.

```
   1 F= -.95279504E+03 E0= -.95279504E+03  d E =-.190791E-13  mag=     1.0000
```

There the difference is −952.7950 − (−974.9118) = 22.117 eV. The error bar is √(0.083² + 0.001²), which is rounded to 0.09 eV.

Against the pure elements, with E_F = 0, E_f = 22.034 + (−29.542) − (−13.784) = 6.28 ± 0.09 eV. It becomes 6.28 + (−5.69) − (−0.46) = 1.04 eV when Cl-rich and 6.28 + (−5.34) − (0.01) = 0.93 eV when Cl-poor.

##### Charge −1, started with one Ge reduced by two

VASP printed this energy after each step of the relaxation, in eV, and then these last iterations.

```
   1 F= -.95131017E+03 E0= -.95131017E+03  d E =-.269655E-43
   1 F= -.95205633E+03 E0= -.95205633E+03  d E =-.952056E+03
   2 F= -.95195720E+03 E0= -.95195720E+03  d E =-.951957E+03
   3 F= -.95211647E+03 E0= -.95211647E+03  d E =-.952116E+03
   4 F= -.95210471E+03 E0= -.95210471E+03  d E =-.952105E+03
   5 F= -.95212946E+03 E0= -.95212946E+03  d E =-.952129E+03
   6 F= -.95212743E+03 E0= -.95212743E+03  d E =-.952127E+03
   7 F= -.95213221E+03 E0= -.95213221E+03  d E =-.952132E+03
   8 F= -.95213098E+03 E0= -.95213098E+03  d E =-.952131E+03
   9 F= -.95213329E+03 E0= -.95213329E+03  d E =-.952133E+03
  10 F= -.95213308E+03 E0= -.95213308E+03  d E =-.952133E+03
  11 F= -.95213412E+03 E0= -.95213412E+03  d E =-.952134E+03
  12 F= -.95213403E+03 E0= -.95213403E+03  d E =-.952134E+03
   1 F= -.95213497E+03 E0= -.95213497E+03  d E =-.343151E-39

       N       E                     dE             d eps       ncg     rms          rms(c)
DAV:   1    -0.952199535627E+03   -0.95220E+03   -0.14231E+00   488   0.239E+00    0.166E+00
DAV:   2    -0.952153175913E+03    0.46360E-01   -0.21288E-01   580   0.131E+00    0.673E-01
DAV:   3    -0.952134253305E+03    0.18923E-01   -0.79000E-02   608   0.655E-01    0.260E-01
DAV:   4    -0.952134964926E+03   -0.71162E-03   -0.26894E-02   592   0.347E-01    0.216E-01
DAV:   5    -0.952135058601E+03   -0.93675E-04   -0.26856E-03   640   0.144E-01    0.136E-01
DAV:   6    -0.952134970674E+03    0.87927E-04   -0.33287E-04   280   0.628E-02
   1 F= -.95213497E+03 E0= -.95213497E+03  d E =-.343151E-39

  free  energy   TOTEN  =      -952.13497067 eV
  energy  without entropy=     -952.13497067  energy(sigma->0) =     -952.13497067
```

It has 2 electrons more than the nominal charges would give. It started from the atoms of charge 0, with that cation's neighbours pushed out. In 14 steps F fell by 0.82 eV, E0 ended at −952.1350 eV, and the largest force ended at 0.024 eV/Å. Its electrons are even in number, and this run had no unpaired spins. The relaxation and the second sampling of k took 19 min of wall time on 16 CPU cores.

Its atoms are Li 1 to 4, Cl 5 to 8, Ge 9 to 21, Se 22 to 57, Y 58 to 61 and La 62 to 64. These are the relaxed atoms nearest to the defect, and any others that moved far.

| Atom | From the defect (Å) | Offset x, y, z (Å) | Moved (Å) |
|---|---|---|---|
| Ge21 (the defect's) | 0.00 | 0.00 0.00 0.00 | 0.08 |
| Se50 | 2.87 | 2.09 −0.66 −1.85 | 0.15 |
| Se51 | 2.87 | 2.09 −0.66 1.85 | 0.14 |
| Se56 | 2.91 | −1.41 −1.72 −1.87 | 0.16 |
| Se57 | 2.91 | −1.41 −1.72 1.87 | 0.16 |
| Se31 | 2.98 | −0.67 2.24 −1.84 | 0.13 |
| Se48 | 2.98 | −0.67 2.24 1.84 | 0.14 |
| Se41 | 3.69 | −3.66 0.49 0.00 | 0.22 |
| Se24 | 3.74 | 2.48 2.80 0.01 | 0.30 |
| La62 | 3.91 | −0.03 0.13 −3.91 | 0.12 |
| La64 | 3.91 | −0.03 0.13 3.91 | 0.12 |
| Ge13 | 3.92 | 3.12 1.41 −1.90 | 0.04 |
| Ge20 | 3.92 | 3.13 1.40 1.91 | 0.03 |
| Ge15 | 3.96 | −2.94 1.87 1.87 | 0.07 |

VASP's levels round the last filled one were these, in eV.

```
 k-point     1 :       0.1880   -0.1470   -0.4170
  band No.  band energies     occupation
    184       0.4553      2.00000
    185       0.5125      2.00000
    186       0.5313      2.00000
    187       0.6203      2.00000
    188       0.6673      2.00000
    189       1.1442      2.00000
    190       2.4753      0.00000
    191       2.6558      0.00000
    192       2.7456      0.00000
    193       2.7906      0.00000
    194       2.8551      0.00000
    195       2.9028      0.00000
```

The mean potential at the atoms differs from the perfect cell's so that +0.107 eV is added to each, and the perfect cell's highest filled level, 0.836 eV, is taken away. The shares are from VASP's projections on the atoms.

| Band | Level (eV) | Filling | Atoms spanned | Largest shares |
|---|---|---|---|---|
| 189 | 0.41 | 1.00 | 12.4 | Ge21 16%, Se48 12%, Se31 11% |
| 190 | 1.75 | 0.00 | 28.5 | Ge9 7%, Se44 6%, Se26 6% |

VASP's potentials at the atoms were these, in eV.

```
       1 -30.7269       2 -30.3602       3 -30.4941       4 -30.7311       5 -96.7464
       6 -97.4374       7 -97.2874       8 -97.2833       9 -40.0787      10 -40.0818
      11 -40.0009      12 -40.0006      13 -39.9580      14 -39.9979      15 -39.8993
      16 -39.8996      17 -39.9280      18 -39.9299      19 -39.9969      20 -39.9579
      21 -39.2866      22 -61.4009      23 -61.2684      24 -61.3032      25 -61.4085
      26 -61.4584      27 -61.4759      28 -61.0468      29 -61.0472      30 -60.6234
      31 -60.4168      32 -60.5392      33 -60.5369      34 -60.6703      35 -60.6711
      36 -60.6830      37 -60.6234      38 -60.4314      39 -60.4356      40 -61.4024
      41 -61.1577      42 -61.3877      43 -61.4060      44 -61.4615      45 -61.3387
      46 -60.6444      47 -60.6452      48 -60.4114      49 -60.6275      50 -60.5876
      51 -60.5899      52 -60.6537      53 -60.6553      54 -60.6222      55 -60.6823
      56 -60.5730      57 -60.5686      58 -43.6220      59 -43.5902      60 -43.6212
      61 -43.5223      62-108.1973      63-108.7849      64-108.1977
```

The point-charge model gives +0.163 eV for the images. Beyond 6.09 Å the 36 far atoms' potentials differ from the model's by +0.088 V, with a scatter of 0.037 V. So E_corr = 0.163 − (−1)(0.088) = +0.250 eV.

E_defect − E_perfect = −952.1350 − (−975.3983) = 23.263 eV.

With the second sampling of k the same atoms gave this.

```
   1 F= -.95165039E+03 E0= -.95165039E+03  d E =-.939374E-23
```

There the difference is −951.6504 − (−974.9118) = 23.261 eV. The error bar is √(0.002² + 0.037² + 0.002²), which is rounded to 0.04 eV.

Against the pure elements, with E_F = 0, E_f = 23.263 + (0.250) + (−29.542) − (−13.784) + (−1)(0.750) = 7.01 ± 0.04 eV. It becomes 7.01 + (−5.69) − (−0.46) = 1.77 eV when Cl-rich and 7.01 + (−5.34) − (0.01) = 1.66 eV when Cl-poor.

Another start ended at nearly the same energy, in 15 min of wall time on 16 CPU cores.

```
1 F= -.95213165E+03 E0= -.95213165E+03  d E =-.555150E-37
```

##### Its transition levels

Its lowest states cross where E_F = (6.28 − (5.83))/1 = 0.45 eV, from +1 to 0 and E_F = (7.01 − (6.28))/1 = 0.73 eV, from 0 to −1.

#### The Ge-on-Y antisite, on site Y3

##### Charge +1

VASP printed this energy after each step of the relaxation, in eV, and then these last iterations.

```
   1 F= -.96375582E+03 E0= -.96375462E+03  d E =-.239880E-02
   1 F= -.96412615E+03 E0= -.96412615E+03  d E =-.964126E+03
   2 F= -.96426187E+03 E0= -.96426187E+03  d E =-.964262E+03
   3 F= -.96448380E+03 E0= -.96448380E+03  d E =-.964484E+03
   4 F= -.96452377E+03 E0= -.96452377E+03  d E =-.964524E+03
   5 F= -.96464948E+03 E0= -.96464948E+03  d E =-.964649E+03
   6 F= -.96466997E+03 E0= -.96466997E+03  d E =-.964670E+03
   7 F= -.96470554E+03 E0= -.96470554E+03  d E =-.964706E+03
   8 F= -.96471724E+03 E0= -.96471724E+03  d E =-.964717E+03
   9 F= -.96473269E+03 E0= -.96473269E+03  d E =-.964733E+03
  10 F= -.96473210E+03 E0= -.96473210E+03  d E =-.964732E+03
  11 F= -.96474245E+03 E0= -.96474245E+03  d E =-.964742E+03
  12 F= -.96475206E+03 E0= -.96475206E+03  d E =-.964752E+03
  13 F= -.96475940E+03 E0= -.96475940E+03  d E =-.964759E+03
  14 F= -.96476269E+03 E0= -.96476269E+03  d E =-.964763E+03
  15 F= -.96476520E+03 E0= -.96476520E+03  d E =-.964765E+03
  16 F= -.96476649E+03 E0= -.96476649E+03  d E =-.964766E+03
  17 F= -.96476816E+03 E0= -.96476816E+03  d E =-.964768E+03
  18 F= -.96476881E+03 E0= -.96476881E+03  d E =-.964769E+03
   1 F= -.96476900E+03 E0= -.96476900E+03  d E =-.383548E-37

       N       E                     dE             d eps       ncg     rms          rms(c)
...
DAV:   2    -0.964813907395E+03    0.66648E-01   -0.45133E-01   544   0.198E+00    0.104E+00
DAV:   3    -0.964769546383E+03    0.44361E-01   -0.10708E-01   536   0.972E-01    0.418E-01
DAV:   4    -0.964768500319E+03    0.10461E-02   -0.82052E-02   560   0.607E-01    0.289E-01
DAV:   5    -0.964769160400E+03   -0.66008E-03   -0.11692E-02   600   0.268E-01    0.263E-01
DAV:   6    -0.964768916193E+03    0.24421E-03   -0.19264E-03   560   0.109E-01    0.124E-01
DAV:   7    -0.964769003481E+03   -0.87289E-04   -0.10198E-03   464   0.877E-02
   1 F= -.96476900E+03 E0= -.96476900E+03  d E =-.383548E-37

  free  energy   TOTEN  =      -964.76900348 eV
  energy  without entropy=     -964.76900348  energy(sigma->0) =     -964.76900348
```

At this charge every ion could keep its nominal one. It started from the perfect crystal's positions, slightly shaken. In 20 steps F fell by 1.01 eV, E0 ended at −964.7690 eV, and the largest force ended at 0.042 eV/Å. Its electrons are even in number, and this run had no unpaired spins. The relaxation and the second sampling of k took 34 min of wall time on 16 CPU cores.

Its atoms are Li 1 to 4, Cl 5 to 8, Ge 9 to 21, Se 22 to 57, Y 58 to 60 and La 61 to 64. These are the relaxed atoms nearest to the defect, and any others that moved far.

| Atom | From the defect (Å) | Offset x, y, z (Å) | Moved (Å) |
|---|---|---|---|
| Ge21 (the defect's) | 0.00 | 0.00 0.00 0.00 | 0.45 |
| Se47 | 2.50 | 2.17 0.44 −1.17 | 0.57 |
| Se53 | 2.52 | −0.33 −1.81 −1.73 | 0.20 |
| Se54 | 2.58 | −1.31 1.65 −1.49 | 0.22 |
| Se55 | 2.58 | −0.80 1.41 2.01 | 0.66 |
| Se34 | 2.62 | −0.03 −1.93 1.77 | 0.31 |
| Se28 | 3.58 | 2.69 0.39 2.32 | 0.33 |
| Se43 | 3.61 | −3.50 −0.85 0.29 | 0.17 |
| Y60 | 3.62 | 0.24 0.38 −3.59 | 0.07 |
| Ge20 | 3.75 | −2.69 −1.99 −1.70 | 0.24 |
| Ge19 | 3.81 | −2.39 −2.08 2.10 | 0.08 |
| Ge17 | 3.97 | 0.04 3.64 −1.58 | 0.09 |
| Ge15 | 4.07 | 3.46 −1.63 −1.41 | 0.33 |
| Se22 | 4.13 | 1.66 3.77 0.21 | 0.47 |
| Y59 | 4.16 | 0.47 −0.19 4.12 | 0.46 |
| Cl5 | 6.19 | 0.33 −4.90 3.77 | 0.31 |
| Se49 | 6.68 | 5.99 −1.43 2.57 | 0.63 |
| Li3 | 7.86 | −5.45 −3.99 4.02 | 0.38 |

VASP's levels round the last filled one were these, in eV.

```
 k-point     1 :       0.1880   -0.1470   -0.4170
  band No.  band energies     occupation
    183       0.4161      2.00000
    184       0.4639      2.00000
    185       0.5879      2.00000
    186       0.7020      2.00000
    187       0.7710      2.00000
    188       0.8571      2.00000
    189       1.7159      0.00000
    190       2.4096      0.00000
    191       2.6374      0.00000
    192       2.7261      0.00000
    193       2.7896      0.00000
    194       2.8228      0.00000
```

The mean potential at the atoms differs from the perfect cell's so that +0.081 eV is added to each, and the perfect cell's highest filled level, 0.836 eV, is taken away. The shares are from VASP's projections on the atoms.

| Band | Level (eV) | Filling | Atoms spanned | Largest shares |
|---|---|---|---|---|
| 188 | 0.10 | 1.00 | 6.1 | Se39 28%, Se38 28%, Se56 4% |
| 189 | 0.96 | 0.00 | 8.1 | Ge21 25%, Se55 14%, Se34 13% |

VASP's potentials at the atoms were these, in eV.

```
       1 -30.3962       2 -29.9351       3 -30.3723       4 -30.5083       5 -96.5136
       6 -97.1046       7 -97.0023       8 -96.9199       9 -39.9019      10 -39.8294
      11 -39.8207      12 -39.9201      13 -39.9382      14 -39.8397      15 -40.1016
      16 -39.9423      17 -40.0138      18 -39.9388      19 -39.9594      20 -40.0224
      21 -40.3434      22 -61.3827      23 -61.2353      24 -61.3746      25 -61.3005
      26 -61.4347      27 -61.2540      28 -60.5529      29 -60.8297      30 -60.5310
      31 -60.4333      32 -60.4264      33 -60.3481      34 -61.2417      35 -60.5402
      36 -60.5664      37 -60.6620      38 -60.3195      39 -60.2600      40 -61.2861
      41 -61.3750      42 -61.2795      43 -61.4339      44 -61.3877      45 -61.4114
      46 -60.7155      47 -61.5876      48 -60.5457      49 -60.5086      50 -60.4491
      51 -60.5520      52 -60.6642      53 -61.3508      54 -61.2766      55 -61.2396
      56 -60.5020      57 -60.5151      58 -43.6857      59 -43.5765      60 -43.6523
      61-108.1107      62-108.5857      63-108.1924      64-108.0799
```

The point-charge model gives +0.163 eV for the images. Beyond 6.09 Å the 31 far atoms' potentials differ from the model's by +0.060 V, with a scatter of 0.065 V. So E_corr = 0.163 − (+1)(0.060) = +0.103 eV.

E_defect − E_perfect = −964.7690 − (−975.3983) = 10.629 eV.

With the second sampling of k the same atoms gave this.

```
   1 F= -.96429298E+03 E0= -.96429298E+03  d E =-.244438E-50
```

There the difference is −964.2930 − (−974.9118) = 10.619 eV. The error bar is √(0.010² + 0.065² + 0.001²), which is rounded to 0.07 eV.

Against the pure elements, with E_F = 0, E_f = 10.629 + (0.103) + (−20.040) − (−13.784) + (+1)(0.750) = 5.23 ± 0.07 eV. It becomes 5.23 + (−5.17) − (−0.46) = 0.51 eV when Cl-rich and 5.23 + (−4.82) − (0.01) = 0.39 eV when Cl-poor.

##### Charge 0

VASP printed this energy after each step of the relaxation, in eV, and then these last iterations.

```
   1 F= -.96272690E+03 E0= -.96272685E+03  d E =-.949390E-04  mag=     1.0000
   1 F= -.96311327E+03 E0= -.96311327E+03  d E =-.963113E+03  mag=     1.0042
   2 F= -.96321178E+03 E0= -.96321178E+03  d E =-.963212E+03  mag=     1.0019
   3 F= -.96324485E+03 E0= -.96324485E+03  d E =-.963245E+03  mag=     1.0012
   4 F= -.96330784E+03 E0= -.96330784E+03  d E =-.963308E+03  mag=     1.0000
   5 F= -.96330490E+03 E0= -.96330490E+03  d E =-.963305E+03  mag=     1.0002
   6 F= -.96332678E+03 E0= -.96332678E+03  d E =-.963327E+03  mag=     0.9995
   7 F= -.96332600E+03 E0= -.96332600E+03  d E =-.963326E+03  mag=     1.0001
   8 F= -.96333330E+03 E0= -.96333330E+03  d E =-.963333E+03  mag=     1.0000
   9 F= -.96333322E+03 E0= -.96333322E+03  d E =-.963333E+03  mag=     1.0001
  10 F= -.96333667E+03 E0= -.96333667E+03  d E =-.963337E+03  mag=     1.0000
   1 F= -.96333675E+03 E0= -.96333675E+03  d E =-.603122E-34  mag=     1.0000
   1 F= -.96333790E+03 E0= -.96333790E+03  d E =-.134118E-35  mag=     1.0000

       N       E                     dE             d eps       ncg     rms          rms(c)
...
DAV:  10    -0.963337419134E+03   -0.26162E-03   -0.48109E-04   720   0.588E-02    0.208E-02
DAV:  11    -0.963337595184E+03   -0.17605E-03   -0.25943E-04   592   0.716E-02    0.144E-02
DAV:  12    -0.963337725832E+03   -0.13065E-03   -0.27154E-04   560   0.642E-02    0.143E-02
DAV:  13    -0.963338278770E+03   -0.55294E-03   -0.54122E-03   832   0.155E-01    0.578E-02
DAV:  14    -0.963337823075E+03    0.45570E-03   -0.57505E-03   776   0.152E-01    0.135E-02
DAV:  15    -0.963337898804E+03   -0.75730E-04   -0.41377E-04   672   0.622E-02
   1 F= -.96333790E+03 E0= -.96333790E+03  d E =-.134118E-35  mag=     1.0000

  free  energy   TOTEN  =      -963.33789880 eV
  energy  without entropy=     -963.33789880  energy(sigma->0) =     -963.33789880
```

It has 1 electron more than the nominal charges would give. It started from PET-MAD's structure, with the bonds round one or two ions bent to hold the extra charge, slightly shaken. In 13 steps F fell by 0.61 eV, E0 ended at −963.3379 eV, and the largest force ended at 0.036 eV/Å. The cell's moment is 1.00 μB. The relaxation and the second sampling of k took 27 min of wall time on 16 CPU cores.

Its atoms are Li 1 to 4, Cl 5 to 8, Ge 9 to 21, Se 22 to 57, Y 58 to 60 and La 61 to 64. These are the relaxed atoms nearest to the defect, and any others that moved far or hold much spin, with the moments that VASP found in their spheres.

| Atom | From the defect (Å) | Offset x, y, z (Å) | Moved (Å) | Moment (μB) |
|---|---|---|---|---|
| Ge21 (the defect's) | 0.00 | 0.00 0.00 0.00 | 0.36 | 0.13 |
| Se53 | 2.61 | −0.32 −1.92 −1.75 | 0.10 | 0.05 |
| Se47 | 2.68 | 2.21 0.43 −1.46 | 0.28 | 0.10 |
| Se54 | 2.68 | −1.39 1.62 −1.63 | 0.13 | 0.06 |
| Se34 | 2.80 | −0.14 −2.01 1.94 | 0.10 | 0.11 |
| Se55 | 2.84 | −1.24 1.56 2.02 | 0.26 | 0.12 |
| Se28 | 3.31 | 2.43 0.43 2.21 | 0.12 | 0.00 |
| Se43 | 3.63 | −3.51 −0.91 0.26 | 0.09 | 0.01 |
| Y60 | 3.64 | 0.19 0.28 −3.62 | 0.03 | 0.00 |
| Ge20 | 3.78 | −2.66 −2.07 −1.71 | 0.12 | 0.00 |
| Ge19 | 3.90 | −2.47 −2.14 2.13 | 0.03 | 0.00 |
| Ge17 | 3.94 | −0.06 3.58 −1.64 | 0.06 | 0.00 |
| Se22 | 3.98 | 1.51 3.67 0.20 | 0.41 | 0.01 |
| Y59 | 4.03 | 0.17 0.00 4.02 | 0.14 | 0.00 |

VASP's levels round the last filled one were these, in eV.

```
 spin component 1
 k-point     1 :       0.1880   -0.1470   -0.4170
  band No.  band energies     occupation
    184       0.4631      1.00000
    185       0.6094      1.00000
    186       0.6802      1.00000
    187       0.7895      1.00000
    188       0.8411      1.00000
    189       1.1405      1.00000
    190       2.5072      0.00000
    191       2.6859      0.00000
    192       2.8114      0.00000
    193       2.8499      0.00000
    194       2.8813      0.00000
    195       2.9415      0.00000
 spin component 2
 k-point     1 :       0.1880   -0.1470   -0.4170
  band No.  band energies     occupation
    183       0.4560      1.00000
    184       0.5086      1.00000
    185       0.6279      1.00000
    186       0.6870      1.00000
    187       0.7964      1.00000
    188       0.8484      1.00000
    189       1.4973      0.00000
    190       2.5181      0.00000
    191       2.7016      0.00000
    192       2.8241      0.00000
    193       2.8605      0.00000
    194       2.8932      0.00000
```

The mean potential at the atoms differs from the perfect cell's so that +0.034 eV is added to each, and the perfect cell's highest filled level, 0.836 eV, is taken away. The shares are from VASP's projections on the atoms.

| Spin | Band | Level (eV) | Filling | Atoms spanned | Largest shares |
|---|---|---|---|---|---|
| up | 189 | 0.34 | 1.00 | 9.6 | Ge21 19%, Se55 15%, Se34 13% |
| up | 190 | 1.71 | 0.00 | 28.1 | Ge15 8%, Se41 7%, Se26 6% |
| down | 188 | 0.05 | 1.00 | 7.4 | Se38 25%, Se39 25%, Se56 4% |
| down | 189 | 0.70 | 0.00 | 8.7 | Ge21 21%, Se55 15%, Se34 14% |

E_defect − E_perfect = −963.3379 − (−975.3983) = 12.060 eV.

With the second sampling of k the same atoms gave this.

```
   1 F= -.96283874E+03 E0= -.96283874E+03  d E =-.281369E-13  mag=     1.0000
```

There the difference is −962.8387 − (−974.9118) = 12.073 eV. The error bar is √(0.013² + 0.002²), which is rounded to 0.01 eV.

Against the pure elements, with E_F = 0, E_f = 12.060 + (−20.040) − (−13.784) = 5.80 ± 0.01 eV. It becomes 5.80 + (−5.17) − (−0.46) = 1.09 eV when Cl-rich and 5.80 + (−4.82) − (0.01) = 0.97 eV when Cl-poor.

##### Charge −1, started with one Ge reduced by two

VASP printed this energy after each step of the relaxation, in eV, and then these last iterations.

```
   1 F= -.96120760E+03 E0= -.96120760E+03  d E =-.201590E-15
   1 F= -.96192263E+03 E0= -.96192263E+03  d E =-.961923E+03
   2 F= -.96186171E+03 E0= -.96186171E+03  d E =-.961862E+03
   3 F= -.96199356E+03 E0= -.96199356E+03  d E =-.961994E+03
   4 F= -.96198973E+03 E0= -.96198973E+03  d E =-.961990E+03
   5 F= -.96201623E+03 E0= -.96201623E+03  d E =-.962016E+03
   6 F= -.96201272E+03 E0= -.96201272E+03  d E =-.962013E+03
   7 F= -.96202267E+03 E0= -.96202267E+03  d E =-.962023E+03
   8 F= -.96201865E+03 E0= -.96201865E+03  d E =-.962019E+03
   9 F= -.96202519E+03 E0= -.96202519E+03  d E =-.962025E+03
  10 F= -.96202446E+03 E0= -.96202446E+03  d E =-.962024E+03
  11 F= -.96202616E+03 E0= -.96202616E+03  d E =-.962026E+03
   1 F= -.96202570E+03 E0= -.96202570E+03  d E =-.445101E-28

       N       E                     dE             d eps       ncg     rms          rms(c)
...
DAV:   2    -0.962072749569E+03    0.81444E-01   -0.47732E-01   600   0.211E+00    0.106E+00
DAV:   3    -0.962025308745E+03    0.47441E-01   -0.13182E-01   584   0.102E+00    0.399E-01
DAV:   4    -0.962025134245E+03    0.17450E-03   -0.79195E-02   608   0.591E-01    0.303E-01
DAV:   5    -0.962025752975E+03   -0.61873E-03   -0.10217E-02   648   0.283E-01    0.269E-01
DAV:   6    -0.962025599499E+03    0.15348E-03   -0.18323E-03   600   0.106E-01    0.130E-01
DAV:   7    -0.962025698373E+03   -0.98874E-04   -0.11792E-03   520   0.962E-02
   1 F= -.96202570E+03 E0= -.96202570E+03  d E =-.445101E-28

  free  energy   TOTEN  =      -962.02569837 eV
  energy  without entropy=     -962.02569837  energy(sigma->0) =     -962.02569837
```

It has 2 electrons more than the nominal charges would give. It started from the atoms of charge 0, with that cation's neighbours pushed out. In 13 steps F fell by 0.82 eV, E0 ended at −962.0257 eV, and the largest force ended at 0.058 eV/Å. Its electrons are even in number, and this run had no unpaired spins. The relaxation and the second sampling of k took 23 min of wall time on 16 CPU cores.

Its atoms are Li 1 to 4, Cl 5 to 8, Ge 9 to 21, Se 22 to 57, Y 58 to 60 and La 61 to 64. These are the relaxed atoms nearest to the defect, and any others that moved far.

| Atom | From the defect (Å) | Offset x, y, z (Å) | Moved (Å) |
|---|---|---|---|
| Ge21 (the defect's) | 0.00 | 0.00 0.00 0.00 | 0.20 |
| Se53 | 2.73 | −0.38 −2.03 −1.78 | 0.03 |
| Se54 | 2.77 | −1.54 1.53 −1.73 | 0.08 |
| Se47 | 2.85 | 2.24 0.38 −1.73 | 0.01 |
| Se34 | 2.94 | −0.28 −2.16 1.98 | 0.04 |
| Se55 | 2.99 | −1.56 1.54 2.03 | 0.05 |
| Se28 | 3.10 | 2.25 0.33 2.11 | 0.06 |
| Y60 | 3.66 | 0.08 0.15 −3.66 | 0.04 |
| Se22 | 3.74 | 1.33 3.49 0.16 | 0.34 |
| Se43 | 3.79 | −3.63 −1.07 0.22 | 0.11 |
| Ge17 | 3.86 | −0.21 3.46 −1.71 | 0.04 |
| Ge20 | 3.90 | −2.71 −2.20 −1.74 | 0.05 |
| Y59 | 3.91 | −0.06 −0.04 3.91 | 0.09 |
| Ge12 | 4.00 | −0.25 3.44 2.04 | 0.04 |

VASP's levels round the last filled one were these, in eV.

```
 k-point     1 :       0.1880   -0.1470   -0.4170
  band No.  band energies     occupation
    184       0.5566      2.00000
    185       0.6656      2.00000
    186       0.6954      2.00000
    187       0.7806      2.00000
    188       0.8501      2.00000
    189       1.1770      2.00000
    190       2.5536      0.00000
    191       2.7206      0.00000
    192       2.8564      0.00000
    193       2.9085      0.00000
    194       2.9362      0.00000
    195       2.9716      0.00000
```

The mean potential at the atoms differs from the perfect cell's so that −0.007 eV is added to each, and the perfect cell's highest filled level, 0.836 eV, is taken away. The shares are from VASP's projections on the atoms.

| Band | Level (eV) | Filling | Atoms spanned | Largest shares |
|---|---|---|---|---|
| 189 | 0.33 | 1.00 | 10.8 | Ge21 17%, Se55 14%, Se47 12% |
| 190 | 1.71 | 0.00 | 29.6 | Se44 6%, Ge15 6%, Se41 6% |

VASP's potentials at the atoms were these, in eV.

```
       1 -30.5459       2 -30.1607       3 -30.3272       4 -30.5182       5 -96.5490
       6 -97.2156       7 -97.1088       8 -97.1016       9 -39.9539      10 -39.8122
      11 -39.8824      12 -39.7137      13 -39.9907      14 -39.8831      15 -39.8744
      16 -39.9699      17 -39.8468      18 -39.9590      19 -39.7334      20 -39.8982
      21 -39.2042      22 -61.1176      23 -61.0815      24 -61.3249      25 -61.3664
      26 -61.2824      27 -61.2772      28 -60.6427      29 -60.8815      30 -60.5270
      31 -60.4902      32 -60.3480      33 -60.4536      34 -60.3600      35 -60.5207
      36 -60.5364      37 -60.6036      38 -60.2036      39 -60.3357      40 -61.3564
      41 -61.3043      42 -61.2132      43 -61.2063      44 -61.4276      45 -61.3343
      46 -60.6906      47 -60.6692      48 -60.4097      49 -60.4137      50 -60.5436
      51 -60.4647      52 -60.6590      53 -60.7460      54 -60.6310      55 -60.3168
      56 -60.5395      57 -60.4364      58 -43.5505      59 -43.3862      60 -43.4715
      61-108.2170      62-108.5406      63-108.1266      64-108.0542
```

The point-charge model gives +0.163 eV for the images. Beyond 6.09 Å the 31 far atoms' potentials differ from the model's by −0.031 V, with a scatter of 0.031 V. So E_corr = 0.163 − (−1)(−0.031) = +0.132 eV.

E_defect − E_perfect = −962.0257 − (−975.3983) = 13.373 eV.

With the second sampling of k the same atoms gave this.

```
   1 F= -.96156763E+03 E0= -.96156763E+03  d E =-.136475E-49
```

There the difference is −961.5676 − (−974.9118) = 13.344 eV. The error bar is √(0.028² + 0.031² + 0.002²), which is rounded to 0.04 eV.

Against the pure elements, with E_F = 0, E_f = 13.373 + (0.132) + (−20.040) − (−13.784) + (−1)(0.750) = 6.50 ± 0.04 eV. It becomes 6.50 + (−5.17) − (−0.46) = 1.78 eV when Cl-rich and 6.50 + (−4.82) − (0.01) = 1.67 eV when Cl-poor.

Another start ended at nearly the same energy, in 19 min of wall time on 16 CPU cores.

```
1 F= -.96202564E+03 E0= -.96202564E+03  d E =-.143885E-28
```

##### Its transition levels

Its lowest states cross where E_F = (5.80 − (5.23))/1 = 0.58 eV, from +1 to 0 and E_F = (6.50 − (5.80))/1 = 0.69 eV, from 0 to −1.

#### The Ge-on-Se antisite, on site Se2

##### Charge 0

VASP printed this energy after each step of the relaxation, in eV, and then these last iterations.

```
   1 F= -.97357980E+03 E0= -.97357980E+03  d E =-.248249E-28
   1 F= -.97362841E+03 E0= -.97362841E+03  d E =-.973628E+03
   2 F= -.97373233E+03 E0= -.97373233E+03  d E =-.973732E+03
   3 F= -.97372921E+03 E0= -.97372921E+03  d E =-.973729E+03
   4 F= -.97375321E+03 E0= -.97375321E+03  d E =-.973753E+03
   5 F= -.97374942E+03 E0= -.97374942E+03  d E =-.973749E+03
   6 F= -.97375980E+03 E0= -.97375980E+03  d E =-.973760E+03
   7 F= -.97375723E+03 E0= -.97375723E+03  d E =-.973757E+03
   8 F= -.97376586E+03 E0= -.97376586E+03  d E =-.973766E+03
   9 F= -.97376674E+03 E0= -.97376674E+03  d E =-.973767E+03
  10 F= -.97377552E+03 E0= -.97377552E+03  d E =-.973776E+03
  11 F= -.97378381E+03 E0= -.97378381E+03  d E =-.973784E+03
  12 F= -.97379222E+03 E0= -.97379222E+03  d E =-.973792E+03
  13 F= -.97379473E+03 E0= -.97379473E+03  d E =-.973795E+03
  14 F= -.97379951E+03 E0= -.97379951E+03  d E =-.973800E+03
  15 F= -.97379864E+03 E0= -.97379864E+03  d E =-.973799E+03
  16 F= -.97380189E+03 E0= -.97380189E+03  d E =-.973802E+03
   1 F= -.97380091E+03 E0= -.97380091E+03  d E =-.164908E-14

       N       E                     dE             d eps       ncg     rms          rms(c)
...
DAV:   4    -0.973803718110E+03   -0.23317E-01   -0.34643E-01   592   0.123E+00    0.126E+00
DAV:   5    -0.973805351076E+03   -0.16330E-02   -0.25704E-02   680   0.509E-01    0.999E-01
DAV:   6    -0.973802682890E+03    0.26682E-02   -0.31293E-03   640   0.167E-01    0.768E-01
DAV:   7    -0.973800946607E+03    0.17363E-02   -0.19284E-02   504   0.265E-01    0.337E-01
DAV:   8    -0.973800972355E+03   -0.25748E-04   -0.48113E-03   576   0.193E-01    0.316E-01
DAV:   9    -0.973800912130E+03    0.60225E-04   -0.90516E-04   416   0.735E-02
   1 F= -.97380091E+03 E0= -.97380091E+03  d E =-.164908E-14

  free  energy   TOTEN  =      -973.80091213 eV
  energy  without entropy=     -973.80091213  energy(sigma->0) =     -973.80091213
```

It started from PET-MAD's structure, slightly shaken. In 18 steps F fell by 0.22 eV, E0 ended at −973.8009 eV, and the largest force ended at 0.043 eV/Å. Its electrons are even in number, and this run had no unpaired spins. The relaxation and the second sampling of k took 34 min of wall time on 16 CPU cores.

Its atoms are Li 1 to 4, Cl 5 to 8, Ge 9 to 21, Se 22 to 56, Y 57 to 60 and La 61 to 64. These are the relaxed atoms nearest to the defect, and any others that moved far.

| Atom | From the defect (Å) | Offset x, y, z (Å) | Moved (Å) |
|---|---|---|---|
| Ge21 (the defect's) | 0.00 | 0.00 0.00 0.00 | 0.84 |
| Cl5 | 2.49 | −2.14 −1.27 −0.02 | 0.86 |
| Ge9 | 2.60 | −0.02 1.81 1.87 | 0.32 |
| Ge10 | 2.60 | −0.01 1.82 −1.86 | 0.31 |
| Se37 | 2.95 | 1.71 −1.60 −1.79 | 0.03 |
| Se38 | 2.97 | 1.70 −1.62 1.82 | 0.02 |
| Li3 | 3.49 | 3.47 −0.42 0.02 | 0.30 |
| Se29 | 3.80 | 2.27 2.48 1.77 | 0.26 |
| Se48 | 3.85 | 2.27 2.53 −1.80 | 0.22 |
| Se25 | 4.01 | −0.30 0.59 −3.95 | 0.16 |
| Se43 | 4.02 | −0.30 0.59 3.97 | 0.17 |
| Li4 | 4.17 | −2.29 −3.17 1.46 | 0.24 |
| Li1 | 4.21 | −2.32 −3.17 −1.51 | 0.22 |
| Se33 | 4.31 | −3.47 1.64 −1.97 | 0.05 |
| Li2 | 5.98 | −5.56 −2.22 0.00 | 0.36 |

These pairs are much closer than any of their kind in the perfect crystal: Ge–Ge at 2.60 Å and Ge–Ge at 2.60 Å.

VASP's levels round the last filled one were these, in eV.

```
 k-point     1 :       0.1880   -0.1470   -0.4170
  band No.  band energies     occupation
    186       0.5142      2.00000
    187       0.6057      2.00000
    188       0.6872      2.00000
    189       0.7392      2.00000
    190       1.0129      2.00000
    191       1.0880      2.00000
    192       2.6910      0.00000
    193       2.7449      0.00000
    194       2.8212      0.00000
    195       2.9328      0.00000
    196       2.9764      0.00000
    197       3.0535      0.00000
```

The mean potential at the atoms differs from the perfect cell's so that −0.007 eV is added to each, and the perfect cell's highest filled level, 0.836 eV, is taken away. The shares are from VASP's projections on the atoms.

| Band | Level (eV) | Filling | Atoms spanned | Largest shares |
|---|---|---|---|---|
| 190 | 0.17 | 1.00 | 6.1 | Se29 29%, Se48 27%, Ge21 4% |
| 191 | 0.24 | 1.00 | 13.1 | Ge21 20%, Ge10 9%, Ge9 7% |
| 192 | 1.85 | 0.00 | 25.3 | Ge11 11%, Se39 7%, Se26 7% |

E_defect − E_perfect = −973.8009 − (−975.3983) = 1.597 eV.

With the second sampling of k the same atoms gave this.

```
   1 F= -.97328418E+03 E0= -.97328418E+03  d E =-.776135E-14
```

There the difference is −973.2842 − (−974.9118) = 1.628 eV. The error bar is √(0.030² + 0.002²), which is rounded to 0.03 eV.

Against the pure elements, with E_F = 0, E_f = 1.597 − (−13.784) + (−14.157) = 1.22 ± 0.03 eV. It becomes 1.22 − (−0.46) + (−0.12) = 1.56 eV when Cl-rich and 1.22 − (0.01) + (−0.35) = 0.86 eV when Cl-poor.

##### Charge −1, from the atoms of charge −2

VASP printed this energy after each step of the relaxation, in eV, and then these last iterations.

```
   1 F= -.97131151E+03 E0= -.97131151E+03  d E =-.222456E-15  mag=     1.0000
   1 F= -.97145917E+03 E0= -.97145917E+03  d E =-.971459E+03  mag=     1.0000
   2 F= -.97157447E+03 E0= -.97157447E+03  d E =-.971574E+03  mag=     1.0000
   3 F= -.97158872E+03 E0= -.97158872E+03  d E =-.971589E+03  mag=     1.0000
   4 F= -.97162519E+03 E0= -.97162519E+03  d E =-.971625E+03  mag=     1.0000
   5 F= -.97162914E+03 E0= -.97162914E+03  d E =-.971629E+03  mag=     1.0000
   6 F= -.97164204E+03 E0= -.97164204E+03  d E =-.971642E+03  mag=     1.0000
   7 F= -.97164376E+03 E0= -.97164376E+03  d E =-.971644E+03  mag=     1.0000
   8 F= -.97164759E+03 E0= -.97164759E+03  d E =-.971648E+03  mag=     1.0000
   9 F= -.97164789E+03 E0= -.97164789E+03  d E =-.971648E+03  mag=     1.0000
  10 F= -.97165040E+03 E0= -.97165040E+03  d E =-.971650E+03  mag=     1.0000
  11 F= -.97165033E+03 E0= -.97165033E+03  d E =-.971650E+03  mag=     1.0000
  12 F= -.97165236E+03 E0= -.97165236E+03  d E =-.971652E+03  mag=     1.0000
   1 F= -.97165175E+03 E0= -.97165175E+03  d E =-.952400E-45  mag=     1.0000

       N       E                     dE             d eps       ncg     rms          rms(c)
...
DAV:   3    -0.971650450783E+03    0.52195E-01   -0.15239E-01  1080   0.965E-01    0.441E-01
DAV:   4    -0.971651615111E+03   -0.11643E-02   -0.82032E-02  1160   0.568E-01    0.340E-01
DAV:   5    -0.971651898948E+03   -0.28384E-03   -0.87629E-03  1256   0.250E-01    0.347E-01
DAV:   6    -0.971651735699E+03    0.16325E-03   -0.13855E-03  1104   0.964E-02    0.168E-01
DAV:   7    -0.971651716115E+03    0.19584E-04   -0.23707E-03  1088   0.124E-01    0.506E-02
DAV:   8    -0.971651747474E+03   -0.31359E-04   -0.52926E-04   664   0.792E-02
   1 F= -.97165175E+03 E0= -.97165175E+03  d E =-.952400E-45  mag=     1.0000

  free  energy   TOTEN  =      -971.65174747 eV
  energy  without entropy=     -971.65174747  energy(sigma->0) =     -971.65174747
```

It started from an earlier relaxed structure of charge −2, whose atoms had ended in other places. In 14 steps F fell by 0.34 eV, E0 ended at −971.6517 eV, and the largest force ended at 0.038 eV/Å. The cell's moment is 1.00 μB. The relaxation and the second sampling of k took 27 min of wall time on 16 CPU cores.

Its atoms are Li 1 to 4, Cl 5 to 8, Ge 9 to 21, Se 22 to 56, Y 57 to 60 and La 61 to 64. These are the relaxed atoms nearest to the defect, and any others that moved far or hold much spin, with the moments that VASP found in their spheres.

| Atom | From the defect (Å) | Offset x, y, z (Å) | Moved (Å) | Moment (μB) |
|---|---|---|---|---|
| Ge21 (the defect's) | 0.00 | 0.00 0.00 0.00 | 0.86 | 0.07 |
| Ge9 | 2.57 | 0.56 2.00 1.52 | 0.13 | 0.00 |
| Se38 | 2.58 | 2.24 −0.89 0.93 | 0.81 | 0.09 |
| Ge10 | 2.68 | 0.52 1.66 −2.04 | 0.51 | 0.00 |
| Cl5 | 3.34 | −2.92 −1.39 −0.85 | 0.56 | 0.00 |
| Se37 | 3.51 | 1.78 −1.70 −2.50 | 0.48 | 0.00 |
| Se43 | 3.71 | 0.18 0.79 3.62 | 0.21 | 0.00 |
| Li4 | 3.78 | −2.33 −2.88 0.77 | 0.39 | 0.00 |
| Se34 | 3.89 | −3.01 1.85 1.63 | 0.15 | 0.00 |
| Li3 | 4.07 | 3.99 0.76 −0.30 | 1.40 | 0.00 |
| Se33 | 4.24 | −3.09 1.75 −2.32 | 0.11 | 0.00 |
| Se48 | 4.25 | 2.79 2.44 −2.09 | 0.33 | 0.00 |
| Se29 | 4.27 | 2.81 2.84 1.53 | 0.14 | 0.01 |
| Se25 | 4.32 | 0.10 0.62 −4.27 | 0.14 | 0.00 |
| Li1 | 4.42 | −2.23 −3.18 −2.12 | 0.32 | 0.00 |
| Ge11 | 4.83 | 3.28 −3.22 1.47 | 0.27 | 0.14 |
| Li2 | 5.52 | −5.15 −1.95 −0.35 | 0.34 | 0.00 |
| Cl8 | 6.51 | −4.18 −4.20 −2.70 | 0.63 | 0.00 |
| Se39 | 7.09 | 4.85 −3.78 3.53 | 0.08 | 0.14 |

These pairs are much closer than any of their kind in the perfect crystal: Ge–Ge at 2.57 Å and Ge–Ge at 2.68 Å.

VASP's levels round the last filled one were these, in eV.

```
 spin component 1
 k-point     1 :       0.1880   -0.1470   -0.4170
  band No.  band energies     occupation
    187       0.5716      1.00000
    188       0.6557      1.00000
    189       0.7519      1.00000
    190       0.8398      1.00000
    191       0.9434      1.00000
    192       1.5220      1.00000
    193       2.7067      0.00000
    194       2.7959      0.00000
    195       2.9260      0.00000
    196       2.9760      0.00000
    197       3.0111      0.00000
    198       3.0562      0.00000
 spin component 2
 k-point     1 :       0.1880   -0.1470   -0.4170
  band No.  band energies     occupation
    186       0.5102      1.00000
    187       0.5916      1.00000
    188       0.6647      1.00000
    189       0.7670      1.00000
    190       0.8832      1.00000
    191       0.9616      1.00000
    192       1.9841      0.00000
    193       2.7122      0.00000
    194       2.8219      0.00000
    195       2.9344      0.00000
    196       2.9884      0.00000
    197       3.0259      0.00000
```

The mean potential at the atoms differs from the perfect cell's so that −0.061 eV is added to each, and the perfect cell's highest filled level, 0.836 eV, is taken away. The shares are from VASP's projections on the atoms.

| Spin | Band | Level (eV) | Filling | Atoms spanned | Largest shares |
|---|---|---|---|---|---|
| up | 192 | 0.63 | 1.00 | 8.6 | Ge11 22%, Se39 17%, Se38 14% |
| up | 193 | 1.81 | 0.00 | 17.6 | Ge20 11%, Ge13 10%, Se23 9% |
| down | 191 | 0.07 | 1.00 | 8.6 | Se37 30%, Se38 10%, Se56 10% |
| down | 192 | 1.09 | 0.00 | 9.1 | Ge11 22%, Se39 16%, Se38 13% |

VASP's potentials at the atoms were these, in eV.

```
       1 -30.4617       2 -30.1282       3 -30.2324       4 -30.5440       5 -96.6890
       6 -97.1938       7 -97.1600       8 -96.8395       9 -39.3547      10 -39.3998
      11 -39.5703      12 -39.7322      13 -39.9596      14 -39.9166      15 -39.7832
      16 -39.7508      17 -39.8288      18 -39.7943      19 -39.8883      20 -39.9491
      21 -38.8982      22 -61.2642      23 -61.3161      24 -61.3747      25 -61.0773
      26 -61.1941      27 -60.6856      28 -60.6775      29 -60.3756      30 -60.3868
      31 -60.4537      32 -60.4556      33 -60.5494      34 -60.6628      35 -60.3980
      36 -60.4949      37 -60.2207      38 -60.5315      39 -61.0272      40 -61.2112
      41 -61.2697      42 -61.2943      43 -61.1022      44 -61.2822      45 -60.5899
      46 -60.5918      47 -60.3904      48 -60.3454      49 -60.4880      50 -60.4846
      51 -60.6194      52 -60.6268      53 -60.5220      54 -60.4595      55 -60.4823
      56 -60.4347      57 -43.4991      58 -43.3563      59 -43.4826      60 -43.4673
      61-108.1320      62-108.5246      63-108.0892      64-108.0407
```

The point-charge model gives +0.163 eV for the images. Beyond 6.09 Å the 30 far atoms' potentials differ from the model's by −0.104 V, with a scatter of 0.069 V. So E_corr = 0.163 − (−1)(−0.104) = +0.059 eV.

E_defect − E_perfect = −971.6517 − (−975.3983) = 3.747 eV.

With the second sampling of k the same atoms gave this.

```
   1 F= -.97115551E+03 E0= -.97115551E+03  d E =-.666024E-18  mag=     1.0000
```

There the difference is −971.1555 − (−974.9118) = 3.756 eV. The error bar is √(0.010² + 0.069² + 0.002²), which is rounded to 0.07 eV.

Against the pure elements, with E_F = 0, E_f = 3.747 + (0.059) − (−13.784) + (−14.157) + (−1)(0.750) = 2.68 ± 0.07 eV. It becomes 2.68 − (−0.46) + (−0.12) = 3.02 eV when Cl-rich and 2.68 − (0.01) + (−0.35) = 2.32 eV when Cl-poor.

##### Charge −1, another start

VASP printed this energy after each step of the relaxation, in eV, and then these last iterations.

```
   1 F= -.97098321E+03 E0= -.97098321E+03  d E =-.230499E-22  mag=     1.0000
   1 F= -.97139547E+03 E0= -.97139547E+03  d E =-.971395E+03  mag=     1.0000
   2 F= -.97146022E+03 E0= -.97146022E+03  d E =-.971460E+03  mag=     1.0000
   3 F= -.97153669E+03 E0= -.97153669E+03  d E =-.971537E+03  mag=     1.0000
   4 F= -.97155399E+03 E0= -.97155399E+03  d E =-.971554E+03  mag=     1.0000
   5 F= -.97157371E+03 E0= -.97157371E+03  d E =-.971574E+03  mag=     1.0000
   6 F= -.97158011E+03 E0= -.97158011E+03  d E =-.971580E+03  mag=     1.0000
   7 F= -.97158633E+03 E0= -.97158633E+03  d E =-.971586E+03  mag=     1.0000
   8 F= -.97158767E+03 E0= -.97158767E+03  d E =-.971588E+03  mag=     1.0000
   9 F= -.97159149E+03 E0= -.97159149E+03  d E =-.971591E+03  mag=     1.0000
  10 F= -.97159229E+03 E0= -.97159229E+03  d E =-.971592E+03  mag=     1.0000
  11 F= -.97159472E+03 E0= -.97159472E+03  d E =-.971595E+03  mag=     1.0000
  12 F= -.97159629E+03 E0= -.97159629E+03  d E =-.971596E+03  mag=     1.0000
  13 F= -.97159817E+03 E0= -.97159817E+03  d E =-.971598E+03  mag=     1.0000
  14 F= -.97159911E+03 E0= -.97159911E+03  d E =-.971599E+03  mag=     1.0000
  15 F= -.97160034E+03 E0= -.97160034E+03  d E =-.971600E+03  mag=     1.0000
  16 F= -.97160149E+03 E0= -.97160149E+03  d E =-.971601E+03  mag=     1.0000
  17 F= -.97160227E+03 E0= -.97160227E+03  d E =-.971602E+03  mag=     1.0000
  18 F= -.97160264E+03 E0= -.97160264E+03  d E =-.971603E+03  mag=     1.0000
   1 F= -.97160267E+03 E0= -.97160267E+03  d E =-.186097E-17  mag=     1.0000

       N       E                     dE             d eps       ncg     rms          rms(c)
...
DAV:   4    -0.971602420181E+03    0.17042E-02   -0.48277E-02  1168   0.481E-01    0.207E-01
DAV:   5    -0.971602907170E+03   -0.48699E-03   -0.77572E-03  1136   0.212E-01    0.183E-01
DAV:   6    -0.971602744428E+03    0.16274E-03   -0.11682E-03  1008   0.899E-02    0.870E-02
DAV:   7    -0.971602929198E+03   -0.18477E-03   -0.23204E-03   952   0.128E-01    0.557E-02
DAV:   8    -0.971602686334E+03    0.24286E-03   -0.17360E-03   768   0.119E-01    0.434E-02
DAV:   9    -0.971602674879E+03    0.11455E-04   -0.14257E-04   504   0.662E-02
   1 F= -.97160267E+03 E0= -.97160267E+03  d E =-.186097E-17  mag=     1.0000

  free  energy   TOTEN  =      -971.60267488 eV
  energy  without entropy=     -971.60267488  energy(sigma->0) =     -971.60267488
```

It started from the perfect crystal's positions, slightly shaken. In 20 steps F fell by 0.62 eV, E0 ended at −971.6027 eV, and the largest force ended at 0.024 eV/Å. The cell's moment is 1.00 μB. The relaxation and the second sampling of k took 38 min of wall time on 16 CPU cores.

Its atoms are Li 1 to 4, Cl 5 to 8, Ge 9 to 21, Se 22 to 56, Y 57 to 60 and La 61 to 64. These are the relaxed atoms nearest to the defect, and any others that moved far or hold much spin, with the moments that VASP found in their spheres.

| Atom | From the defect (Å) | Offset x, y, z (Å) | Moved (Å) | Moment (μB) |
|---|---|---|---|---|
| Ge21 (the defect's) | 0.00 | 0.00 0.00 0.00 | 0.60 | 0.23 |
| Ge10 | 2.55 | 0.60 1.72 −1.78 | 0.24 | 0.00 |
| Ge9 | 2.56 | 0.61 1.72 1.79 | 0.24 | 0.00 |
| Se37 | 3.18 | 2.13 −1.60 −1.73 | 0.11 | 0.00 |
| Cl5 | 3.18 | −2.82 −1.47 −0.02 | 0.30 | 0.01 |
| Se38 | 3.23 | 2.15 −1.62 1.79 | 0.08 | 0.00 |
| Li3 | 3.85 | 3.83 −0.33 0.02 | 0.49 | 0.00 |
| Se34 | 3.92 | −2.99 1.58 1.98 | 0.07 | 0.00 |
| Se33 | 3.92 | −3.00 1.59 −1.97 | 0.07 | 0.00 |
| Se25 | 3.96 | 0.22 0.53 −3.92 | 0.11 | 0.00 |
| Se43 | 3.97 | 0.23 0.53 3.92 | 0.11 | 0.00 |
| Li4 | 4.10 | −2.22 −3.14 1.42 | 0.18 | 0.00 |
| Li1 | 4.13 | −2.25 −3.15 −1.46 | 0.19 | 0.00 |
| Se48 | 4.20 | 2.85 2.50 −1.81 | 0.09 | 0.02 |

These pairs are much closer than any of their kind in the perfect crystal: Ge–Ge at 2.55 Å and Ge–Ge at 2.56 Å.

VASP's levels round the last filled one were these, in eV.

```
 spin component 1
 k-point     1 :       0.1880   -0.1470   -0.4170
  band No.  band energies     occupation
    187       0.5868      1.00000
    188       0.7059      1.00000
    189       0.8192      1.00000
    190       0.8347      1.00000
    191       0.9421      1.00000
    192       1.9507      1.00000
    193       2.7168      0.00000
    194       2.7856      0.00000
    195       2.8983      0.00000
    196       2.9444      0.00000
    197       3.0078      0.00000
    198       3.0557      0.00000
 spin component 2
 k-point     1 :       0.1880   -0.1470   -0.4170
  band No.  band energies     occupation
    186       0.5264      1.00000
    187       0.5975      1.00000
    188       0.7108      1.00000
    189       0.8446      1.00000
    190       0.8900      1.00000
    191       0.9634      1.00000
    192       2.4696      0.00000
    193       2.7274      0.00000
    194       2.8489      0.00000
    195       2.9288      0.00000
    196       2.9614      0.00000
    197       3.0245      0.00000
```

The mean potential at the atoms differs from the perfect cell's so that −0.056 eV is added to each, and the perfect cell's highest filled level, 0.836 eV, is taken away. The shares are from VASP's projections on the atoms.

| Spin | Band | Level (eV) | Filling | Atoms spanned | Largest shares |
|---|---|---|---|---|---|
| up | 192 | 1.06 | 1.00 | 7.1 | Ge21 35%, Ge12 6%, Se22 6% |
| up | 193 | 1.82 | 0.00 | 19.8 | Ge13 10%, Ge20 10%, Se23 8% |
| down | 191 | 0.07 | 1.00 | 7.5 | Se29 25%, Se48 25%, Ge21 4% |
| down | 192 | 1.58 | 0.00 | 20.2 | Ge21 12%, Ge12 9%, Ge11 8% |

VASP's potentials at the atoms were these, in eV.

```
       1 -30.5590       2 -30.1012       3 -30.4140       4 -30.5636       5 -96.7097
       6 -97.2103       7 -97.0639       8 -97.0567       9 -39.3041      10 -39.3007
      11 -39.7886      12 -39.7676      13 -39.9478      14 -39.8617      15 -39.7619
      16 -39.7639      17 -39.8523      18 -39.8568      19 -39.8618      20 -39.9440
      21 -38.5539      22 -61.2173      23 -61.3188      24 -61.3172      25 -61.0863
      26 -61.2946      27 -60.6555      28 -60.6532      29 -60.2617      30 -60.3755
      31 -60.4047      32 -60.4092      33 -60.5530      34 -60.5563      35 -60.4909
      36 -60.5348      37 -60.3979      38 -60.3831      39 -61.2405      40 -61.1953
      41 -61.2334      42 -61.3122      43 -61.0885      44 -61.3032      45 -60.5771
      46 -60.5813      47 -60.3738      48 -60.2607      49 -60.4901      50 -60.4850
      51 -60.6249      52 -60.6223      53 -60.5322      54 -60.4827      55 -60.4626
      56 -60.4631      57 -43.4847      58 -43.3374      59 -43.4807      60 -43.4722
      61-108.0711      62-108.5038      63-108.0745      64-108.0381
```

The point-charge model gives +0.163 eV for the images. Beyond 6.09 Å the 35 far atoms' potentials differ from the model's by −0.081 V, with a scatter of 0.045 V. So E_corr = 0.163 − (−1)(−0.081) = +0.081 eV.

E_defect − E_perfect = −971.6027 − (−975.3983) = 3.796 eV.

With the second sampling of k the same atoms gave this.

```
   1 F= -.97112140E+03 E0= -.97112140E+03  d E =-.264156E-14  mag=     1.0000
```

There the difference is −971.1214 − (−974.9118) = 3.790 eV. The error bar is √(0.005² + 0.045² + 0.001²), which is rounded to 0.05 eV.

Against the pure elements, with E_F = 0, E_f = 3.796 + (0.081) − (−13.784) + (−14.157) + (−1)(0.750) = 2.76 ± 0.05 eV. It becomes 2.76 − (−0.46) + (−0.12) = 3.09 eV when Cl-rich and 2.76 − (0.01) + (−0.35) = 2.39 eV when Cl-poor. The first start shown for this charge has a formation energy lower by 0.071 eV, and that one counts.

##### Charge −2

VASP printed this energy after each step of the relaxation, in eV, and then these last iterations.

```
   1 F= -.96841020E+03 E0= -.96841020E+03  d E =-.465783E-11
   1 F= -.96901444E+03 E0= -.96901444E+03  d E =-.969014E+03
   2 F= -.96907582E+03 E0= -.96907582E+03  d E =-.969076E+03
   3 F= -.96919220E+03 E0= -.96919220E+03  d E =-.969192E+03
   4 F= -.96923367E+03 E0= -.96923367E+03  d E =-.969234E+03
   5 F= -.96927925E+03 E0= -.96927925E+03  d E =-.969279E+03
   6 F= -.96930900E+03 E0= -.96930900E+03  d E =-.969309E+03
   7 F= -.96936216E+03 E0= -.96936216E+03  d E =-.969362E+03
   8 F= -.96950347E+03 E0= -.96950347E+03  d E =-.969503E+03
   9 F= -.96956835E+03 E0= -.96956835E+03  d E =-.969568E+03
  10 F= -.96970555E+03 E0= -.96970555E+03  d E =-.969706E+03
  11 F= -.96952556E+03 E0= -.96952556E+03  d E =-.969526E+03
  12 F= -.96981423E+03 E0= -.96981423E+03  d E =-.969814E+03
  13 F= -.96981497E+03 E0= -.96981497E+03  d E =-.969815E+03
  14 F= -.96984498E+03 E0= -.96984498E+03  d E =-.969845E+03
  15 F= -.96984591E+03 E0= -.96984591E+03  d E =-.969846E+03
  16 F= -.96985851E+03 E0= -.96985851E+03  d E =-.969859E+03
  17 F= -.96986398E+03 E0= -.96986398E+03  d E =-.969864E+03
  18 F= -.96987689E+03 E0= -.96987689E+03  d E =-.969877E+03
  19 F= -.96989493E+03 E0= -.96989493E+03  d E =-.969895E+03
  20 F= -.96990148E+03 E0= -.96990148E+03  d E =-.969901E+03
  21 F= -.96990832E+03 E0= -.96990832E+03  d E =-.969908E+03
  22 F= -.96991678E+03 E0= -.96991678E+03  d E =-.969917E+03
  23 F= -.96992069E+03 E0= -.96992069E+03  d E =-.969921E+03
  24 F= -.96992559E+03 E0= -.96992559E+03  d E =-.969926E+03
  25 F= -.96993287E+03 E0= -.96993287E+03  d E =-.969933E+03
  26 F= -.96994386E+03 E0= -.96994386E+03  d E =-.969944E+03
  27 F= -.96996024E+03 E0= -.96996024E+03  d E =-.969960E+03
  28 F= -.96997768E+03 E0= -.96997768E+03  d E =-.969978E+03
  29 F= -.96998480E+03 E0= -.96998480E+03  d E =-.969985E+03
  30 F= -.96999477E+03 E0= -.96999477E+03  d E =-.969995E+03
  31 F= -.96999384E+03 E0= -.96999384E+03  d E =-.969994E+03
  32 F= -.96999829E+03 E0= -.96999829E+03  d E =-.969998E+03
  33 F= -.96999688E+03 E0= -.96999688E+03  d E =-.969997E+03
  34 F= -.97000063E+03 E0= -.97000063E+03  d E =-.970001E+03
   1 F= -.97000033E+03 E0= -.97000033E+03  d E =-.368365E-32

       N       E                     dE             d eps       ncg     rms          rms(c)
...
DAV:   2    -0.970051103843E+03    0.89253E-01   -0.53508E-01   576   0.214E+00    0.120E+00
DAV:   3    -0.969999488392E+03    0.51615E-01   -0.14126E-01   544   0.114E+00    0.437E-01
DAV:   4    -0.969999595346E+03   -0.10695E-03   -0.94531E-02   592   0.667E-01    0.370E-01
DAV:   5    -0.970000417333E+03   -0.82199E-03   -0.13072E-02   608   0.307E-01    0.293E-01
DAV:   6    -0.970000228334E+03    0.18900E-03   -0.26900E-03   648   0.140E-01    0.120E-01
DAV:   7    -0.970000334920E+03   -0.10659E-03   -0.12080E-03   496   0.978E-02
   1 F= -.97000033E+03 E0= -.97000033E+03  d E =-.368365E-32

  free  energy   TOTEN  =      -970.00033492 eV
  energy  without entropy=     -970.00033492  energy(sigma->0) =     -970.00033492
```

It started from the perfect crystal's positions, slightly shaken. In 36 steps F fell by 1.59 eV, E0 ended at −970.0003 eV, and the largest force ended at 0.050 eV/Å. Its electrons are even in number, and this run had no unpaired spins. The relaxation and the second sampling of k took 53 min of wall time on 16 CPU cores.

Its atoms are Li 1 to 4, Cl 5 to 8, Ge 9 to 21, Se 22 to 56, Y 57 to 60 and La 61 to 64. These are the relaxed atoms nearest to the defect, and any others that moved far.

| Atom | From the defect (Å) | Offset x, y, z (Å) | Moved (Å) |
|---|---|---|---|
| Ge21 (the defect's) | 0.00 | 0.00 0.00 0.00 | 0.72 |
| Se38 | 2.45 | 2.19 −0.83 0.72 | 1.10 |
| Ge9 | 2.53 | 0.61 1.94 1.50 | 0.09 |
| Ge10 | 2.64 | 0.58 1.58 −2.04 | 0.45 |
| Cl5 | 3.47 | −2.95 −1.54 −0.98 | 0.73 |
| Se43 | 3.64 | 0.23 0.64 3.57 | 0.16 |
| Se37 | 3.70 | 1.90 −1.84 −2.60 | 0.53 |
| Li4 | 3.75 | −2.27 −2.91 0.71 | 0.50 |
| Se34 | 3.82 | −2.97 1.75 1.64 | 0.20 |
| Li3 | 4.07 | 3.98 0.77 −0.33 | 1.56 |
| Se33 | 4.15 | −3.05 1.67 −2.27 | 0.18 |
| Se25 | 4.28 | 0.17 0.48 −4.25 | 0.12 |
| Se48 | 4.28 | 2.83 2.40 −2.14 | 0.23 |
| Se29 | 4.28 | 2.84 2.80 1.54 | 0.25 |
| Li1 | 4.52 | −2.16 −3.33 −2.15 | 0.36 |
| Y58 | 4.82 | −2.82 3.90 −0.30 | 0.30 |
| Ge11 | 5.00 | 3.47 −3.21 1.64 | 0.44 |
| Li2 | 5.58 | −5.17 −2.08 −0.38 | 0.42 |
| Se35 | 5.83 | 2.05 −5.21 1.62 | 0.32 |
| Cl8 | 6.62 | −4.02 −4.43 −2.82 | 0.79 |
| Se39 | 7.47 | 5.05 −4.05 3.72 | 0.33 |

These pairs are much closer than any of their kind in the perfect crystal: Ge–Ge at 2.53 Å and Ge–Ge at 2.64 Å.

VASP's levels round the last filled one were these, in eV.

```
 k-point     1 :       0.1880   -0.1470   -0.4170
  band No.  band energies     occupation
    187       0.6484      2.00000
    188       0.6986      2.00000
    189       0.7902      2.00000
    190       0.9801      2.00000
    191       1.1211      2.00000
    192       1.3990      2.00000
    193       2.6847      0.00000
    194       2.8410      0.00000
    195       2.9479      0.00000
    196       2.9864      0.00000
    197       3.0416      0.00000
    198       3.1102      0.00000
```

The mean potential at the atoms differs from the perfect cell's so that −0.109 eV is added to each, and the perfect cell's highest filled level, 0.836 eV, is taken away. The shares are from VASP's projections on the atoms.

| Band | Level (eV) | Filling | Atoms spanned | Largest shares |
|---|---|---|---|---|
| 191 | 0.18 | 1.00 | 4.7 | Se37 39%, Se38 23%, Se56 8% |
| 192 | 0.45 | 1.00 | 8.8 | Se39 20%, Ge11 18%, Se38 17% |
| 193 | 1.74 | 0.00 | 15.5 | Ge20 13%, Ge13 10%, Se23 9% |

VASP's potentials at the atoms were these, in eV.

```
       1 -30.4366       2 -30.1105       3 -30.0629       4 -30.5706       5 -96.6678
       6 -97.2057       7 -97.1728       8 -96.8070       9 -39.2792      10 -39.3520
      11 -39.0255      12 -39.6549      13 -39.9733      14 -39.9230      15 -39.8311
      16 -39.6914      17 -39.8142      18 -39.6925      19 -39.9149      20 -40.0061
      21 -38.5025      22 -61.2445      23 -61.3550      24 -61.3635      25 -61.1001
      26 -60.9222      27 -60.6484      28 -60.5989      29 -60.3395      30 -60.3826
      31 -60.4549      32 -60.4528      33 -60.5457      34 -60.6336      35 -60.0624
      36 -60.4517      37 -60.1330      38 -59.9848      39 -60.5821      40 -61.2261
      41 -61.2826      42 -61.3253      43 -61.0846      44 -61.2504      45 -60.5223
      46 -60.6345      47 -60.4262      48 -60.3192      49 -60.4900      50 -60.5375
      51 -60.6215      52 -60.6783      53 -60.5475      54 -60.4175      55 -60.4811
      56 -60.4437      57 -43.3317      58 -43.2860      59 -43.4686      60 -43.4773
      61-108.0897      62-108.5388      63-108.0729      64-108.0545
```

The point-charge model gives +0.651 eV for the images. Beyond 6.09 Å the 31 far atoms' potentials differ from the model's by −0.182 V, with a scatter of 0.149 V. So E_corr = 0.651 − (−2)(−0.182) = +0.288 eV.

E_defect − E_perfect = −970.0003 − (−975.3983) = 5.398 eV.

With the second sampling of k the same atoms gave this.

```
   1 F= -.96957218E+03 E0= -.96957218E+03  d E =-.300269E-20
```

There the difference is −969.5722 − (−974.9118) = 5.340 eV. The error bar is √(0.058² + 0.298² + 0.001²), which is rounded to 0.31 eV.

Against the pure elements, with E_F = 0, E_f = 5.398 + (0.288) − (−13.784) + (−14.157) + (−2)(0.750) = 3.81 ± 0.31 eV. It becomes 3.81 − (−0.46) + (−0.12) = 4.15 eV when Cl-rich and 3.81 − (0.01) + (−0.35) = 3.45 eV when Cl-poor.

Another start, from the atoms of charge −1, ended at nearly the same energy, in 28 min of wall time on 16 CPU cores.

```
1 F= -.96999259E+03 E0= -.96999259E+03  d E =-.442369E-24
```

##### Its transition levels

Of these states, that at 0 is lowest for every Fermi level in the gap.

#### The Se vacancy, on site Se18

##### Charge +2

VASP printed this energy after each step of the relaxation, in eV, and then these last iterations.

```
   1 F= -.96128014E+03 E0= -.96127655E+03  d E =-.718050E-02
   1 F= -.96135942E+03 E0= -.96135942E+03  d E =-.961359E+03
   2 F= -.96176279E+03 E0= -.96176279E+03  d E =-.961763E+03
   3 F= -.96178143E+03 E0= -.96178143E+03  d E =-.961781E+03
   4 F= -.96196223E+03 E0= -.96196223E+03  d E =-.961962E+03
   5 F= -.96189448E+03 E0= -.96189448E+03  d E =-.961894E+03
   6 F= -.96203475E+03 E0= -.96203475E+03  d E =-.962035E+03
   7 F= -.96205048E+03 E0= -.96205048E+03  d E =-.962050E+03
   8 F= -.96208405E+03 E0= -.96208405E+03  d E =-.962084E+03
   9 F= -.96210139E+03 E0= -.96210139E+03  d E =-.962101E+03
  10 F= -.96214062E+03 E0= -.96214062E+03  d E =-.962141E+03
  11 F= -.96218217E+03 E0= -.96218217E+03  d E =-.962182E+03
  12 F= -.96221395E+03 E0= -.96221395E+03  d E =-.962214E+03
  13 F= -.96222429E+03 E0= -.96222429E+03  d E =-.962224E+03
  14 F= -.96223564E+03 E0= -.96223564E+03  d E =-.962236E+03
  15 F= -.96222169E+03 E0= -.96222169E+03  d E =-.962222E+03
  16 F= -.96224273E+03 E0= -.96224273E+03  d E =-.962243E+03
  17 F= -.96224144E+03 E0= -.96224144E+03  d E =-.962241E+03
  18 F= -.96225069E+03 E0= -.96225069E+03  d E =-.962251E+03
  19 F= -.96224992E+03 E0= -.96224992E+03  d E =-.962250E+03
  20 F= -.96225398E+03 E0= -.96225398E+03  d E =-.962254E+03
   1 F= -.96225381E+03 E0= -.96225381E+03  d E =-.126435E-23

       N       E                     dE             d eps       ncg     rms          rms(c)
...
DAV:   7    -0.962252833685E+03   -0.49277E-03   -0.35951E-03   536   0.155E-01    0.733E-02
DAV:   8    -0.962252955963E+03   -0.12228E-03   -0.12717E-03   456   0.108E-01    0.952E-02
DAV:   9    -0.962253090215E+03   -0.13425E-03   -0.38082E-04   288   0.484E-02    0.616E-02
DAV:  10    -0.962253407932E+03   -0.31772E-03   -0.18016E-04   256   0.655E-02    0.271E-02
DAV:  11    -0.962253809434E+03   -0.40150E-03   -0.47472E-04   352   0.545E-02    0.205E-02
DAV:  12    -0.962253808790E+03    0.64441E-06   -0.74336E-05   224   0.526E-02
   1 F= -.96225381E+03 E0= -.96225381E+03  d E =-.126435E-23

  free  energy   TOTEN  =      -962.25380879 eV
  energy  without entropy=     -962.25380879  energy(sigma->0) =     -962.25380879
```

At this charge every ion could keep its nominal one. It started from the perfect crystal's positions, slightly shaken. In 22 steps F fell by 0.97 eV, E0 ended at −962.2538 eV, and the largest force ended at 0.039 eV/Å. Its electrons are even in number, and this run had no unpaired spins. The relaxation and the second sampling of k took 41 min of wall time on 16 CPU cores.

Its atoms are Li 1 to 4, Cl 5 to 8, Ge 9 to 20, Se 21 to 55, Y 56 to 59 and La 60 to 63. These are the relaxed atoms nearest to the defect, and any others that moved far.

| Atom | From the defect (Å) | Offset x, y, z (Å) | Moved (Å) |
|---|---|---|---|
| La60 | 3.09 | 1.39 1.94 1.96 | 0.15 |
| Se37 | 3.21 | 0.09 0.06 −3.20 | 0.44 |
| Li3 | 3.33 | 1.82 1.93 −2.01 | 1.09 |
| Ge11 | 3.42 | 2.06 −2.73 0.18 | 1.18 |
| Se42 | 3.56 | −1.94 2.22 2.00 | 0.02 |
| Se32 | 3.60 | 3.42 1.12 −0.06 | 0.35 |
| Se22 | 3.74 | −2.30 2.39 −1.72 | 0.19 |
| Se54 | 3.84 | −0.08 −0.01 3.84 | 0.06 |
| Se35 | 3.84 | 0.07 −3.84 0.09 | 0.28 |
| Se38 | 3.86 | 2.84 −1.59 2.07 | 0.71 |
| Ge9 | 3.92 | −1.44 3.64 0.14 | 0.10 |
| Se26 | 4.08 | 3.00 −2.04 −1.88 | 0.38 |
| Ge12 | 4.30 | 1.21 −1.91 −3.65 | 0.14 |
| Se29 | 4.39 | 0.75 4.33 0.10 | 0.13 |
| Se34 | 6.03 | −5.29 2.90 0.15 | 0.32 |
| Y56 | 6.20 | 1.27 −5.71 2.06 | 0.43 |

VASP's levels round the last filled one were these, in eV.

```
 k-point     1 :       0.1880   -0.1470   -0.4170
  band No.  band energies     occupation
    183       0.2735      2.00000
    184       0.3163      2.00000
    185       0.3745      2.00000
    186       0.4230      2.00000
    187       0.5095      2.00000
    188       0.5642      2.00000
    189       1.8593      0.00000
    190       2.4200      0.00000
    191       2.5412      0.00000
    192       2.6465      0.00000
    193       2.6626      0.00000
    194       2.7327      0.00000
```

The mean potential at the atoms differs from the perfect cell's so that +0.176 eV is added to each, and the perfect cell's highest filled level, 0.836 eV, is taken away. The shares are from VASP's projections on the atoms.

| Band | Level (eV) | Filling | Atoms spanned | Largest shares |
|---|---|---|---|---|
| 188 | −0.10 | 1.00 | 9.2 | Se31 25%, Se49 16%, Se32 10% |
| 189 | 1.20 | 0.00 | 11.6 | Ge11 19%, Ge9 12%, Se38 9% |

VASP's potentials at the atoms were these, in eV.

```
       1 -30.5320       2 -30.3392       3 -30.5020       4 -30.5186       5 -96.5436
       6 -97.2314       7 -97.2335       8 -97.0967       9 -40.2697      10 -40.0816
      11 -40.5535      12 -40.0068      13 -40.0592      14 -40.0421      15 -39.9522
      16 -40.0960      17 -39.9090      18 -40.0673      19 -39.9198      20 -39.9135
      21 -61.3417      22 -61.5023      23 -61.3863      24 -61.5554      25 -61.4533
      26 -61.7017      27 -60.9928      28 -61.3512      29 -60.8891      30 -60.6346
      31 -60.4988      32 -60.6804      33 -60.6466      34 -60.7468      35 -61.2097
      36 -60.7530      37 -60.4769      38 -61.7804      39 -61.3862      40 -61.4283
      41 -61.3538      42 -61.6949      43 -61.3670      44 -60.7805      45 -60.6712
      46 -60.4511      47 -60.7316      48 -60.6934      49 -60.4613      50 -60.7550
      51 -60.5768      52 -60.5737      53 -60.6600      54 -60.6468      55 -60.5346
      56 -43.7968      57 -43.6892      58 -43.5970      59 -43.5928      60-108.6936
      61-108.7677      62-108.2986      63-108.1750
```

The point-charge model gives +0.651 eV for the images. Beyond 6.09 Å the 32 far atoms' potentials differ from the model's by +0.217 V, with a scatter of 0.058 V. So E_corr = 0.651 − (+2)(0.217) = +0.217 eV.

E_defect − E_perfect = −962.2538 − (−975.3983) = 13.144 eV.

With the second sampling of k the same atoms gave this.

```
   1 F= -.96181050E+03 E0= -.96181050E+03  d E =-.458190E-31
```

There the difference is −961.8105 − (−974.9118) = 13.101 eV. The error bar is √(0.043² + 0.115² + 0.002²), which is rounded to 0.13 eV.

Against the pure elements, with E_F = 0, E_f = 13.144 + (0.217) + (−14.157) + (+2)(0.750) = 0.70 ± 0.13 eV. It becomes 0.70 + (−0.12) = 0.59 eV when Cl-rich and 0.70 + (−0.35) = 0.35 eV when Cl-poor.

Another start, from the atoms of charge +1, ended at nearly the same energy, in 27 min of wall time on 16 CPU cores.

```
1 F= -.96225099E+03 E0= -.96225099E+03  d E =-.710503E-20
```

##### Charge +1

VASP printed this energy after each step of the relaxation, in eV, and then these last iterations.

```
   1 F= -.96074268E+03 E0= -.96074268E+03  d E =-.323110E-16  mag=    -0.9997
   1 F= -.96074514E+03 E0= -.96074514E+03  d E =-.960745E+03  mag=    -0.9971
   2 F= -.96101541E+03 E0= -.96101541E+03  d E =-.961015E+03  mag=    -1.0055
   3 F= -.96099792E+03 E0= -.96099792E+03  d E =-.960998E+03  mag=    -0.9999
   4 F= -.96109766E+03 E0= -.96109766E+03  d E =-.961098E+03  mag=    -1.0016
   5 F= -.96107631E+03 E0= -.96107631E+03  d E =-.961076E+03  mag=    -1.0005
   6 F= -.96111425E+03 E0= -.96111425E+03  d E =-.961114E+03  mag=    -1.0001
   7 F= -.96112859E+03 E0= -.96112859E+03  d E =-.961129E+03  mag=    -1.0010
   8 F= -.96113608E+03 E0= -.96113608E+03  d E =-.961136E+03  mag=    -0.9994
   9 F= -.96114598E+03 E0= -.96114598E+03  d E =-.961146E+03  mag=    -1.0001
  10 F= -.96115516E+03 E0= -.96115516E+03  d E =-.961155E+03  mag=    -1.0003
  11 F= -.96117034E+03 E0= -.96117034E+03  d E =-.961170E+03  mag=    -0.9997
  12 F= -.96118677E+03 E0= -.96118677E+03  d E =-.961187E+03  mag=    -1.0001
  13 F= -.96120079E+03 E0= -.96120079E+03  d E =-.961201E+03  mag=    -1.0003
  14 F= -.96121450E+03 E0= -.96121450E+03  d E =-.961215E+03  mag=    -1.0001
  15 F= -.96122091E+03 E0= -.96122091E+03  d E =-.961221E+03  mag=    -1.0001
  16 F= -.96122353E+03 E0= -.96122353E+03  d E =-.961224E+03  mag=    -1.0000
  17 F= -.96122572E+03 E0= -.96122572E+03  d E =-.961226E+03  mag=    -1.0000
  18 F= -.96122674E+03 E0= -.96122674E+03  d E =-.961227E+03  mag=    -1.0000
   1 F= -.96122700E+03 E0= -.96122700E+03  d E =-.646404E-39  mag=    -1.0000

       N       E                     dE             d eps       ncg     rms          rms(c)
...
DAV:   2    -0.961272057837E+03    0.70908E-01   -0.44548E-01  1216   0.211E+00    0.111E+00
DAV:   3    -0.961228291565E+03    0.43766E-01   -0.11281E-01  1184   0.985E-01    0.396E-01
DAV:   4    -0.961227566971E+03    0.72459E-03   -0.71845E-02  1232   0.617E-01    0.316E-01
DAV:   5    -0.961227439823E+03    0.12715E-03   -0.13208E-02  1304   0.329E-01    0.269E-01
DAV:   6    -0.961227104070E+03    0.33575E-03   -0.21726E-03  1264   0.121E-01    0.115E-01
DAV:   7    -0.961227000852E+03    0.10322E-03   -0.11041E-03  1000   0.970E-02
   1 F= -.96122700E+03 E0= -.96122700E+03  d E =-.646404E-39  mag=    -1.0000

  free  energy   TOTEN  =      -961.22700085 eV
  energy  without entropy=     -961.22700085  energy(sigma->0) =     -961.22700085
```

It has 1 electron more than the nominal charges would give. It started from the perfect crystal's positions, slightly shaken. In 20 steps F fell by 0.48 eV, E0 ended at −961.2270 eV, and the largest force ended at 0.030 eV/Å. The cell's moment is −1.00 μB. The relaxation and the second sampling of k took 35 min of wall time on 16 CPU cores.

Its atoms are Li 1 to 4, Cl 5 to 8, Ge 9 to 20, Se 21 to 55, Y 56 to 59 and La 60 to 63. These are the relaxed atoms nearest to the defect, and any others that moved far or hold much spin, with the moments that VASP found in their spheres.

| Atom | From the defect (Å) | Offset x, y, z (Å) | Moved (Å) | Moment (μB) |
|---|---|---|---|---|
| Ge11 | 2.37 | 1.31 −1.96 0.17 | 0.13 | −0.19 |
| La60 | 3.12 | 1.47 2.00 1.89 | 0.14 | 0.00 |
| Se37 | 3.18 | 0.18 0.09 −3.17 | 0.49 | −0.01 |
| Li3 | 3.42 | 1.90 2.03 −1.99 | 1.19 | 0.00 |
| Se42 | 3.47 | −1.87 2.15 1.98 | 0.07 | 0.00 |
| Se22 | 3.54 | −2.14 2.17 −1.79 | 0.10 | 0.00 |
| Se54 | 3.68 | 0.04 −0.05 3.68 | 0.20 | −0.01 |
| Se32 | 3.74 | 3.57 1.10 −0.05 | 0.24 | 0.00 |
| Se35 | 3.77 | −0.22 −3.76 0.15 | 0.14 | −0.10 |
| Ge9 | 3.86 | −1.49 3.56 0.05 | 0.05 | 0.00 |
| Se26 | 4.08 | 2.77 −2.39 −1.80 | 0.19 | −0.08 |
| Se38 | 4.23 | 2.79 −2.37 2.11 | 0.15 | −0.12 |
| Se29 | 4.27 | 0.75 4.21 −0.02 | 0.05 | 0.00 |
| Ge12 | 4.32 | 1.23 −1.90 −3.68 | 0.12 | 0.00 |

VASP's levels round the last filled one were these, in eV.

```
 spin component 1
 k-point     1 :       0.1880   -0.1470   -0.4170
  band No.  band energies     occupation
    183       0.2802      1.00000
    184       0.3264      1.00000
    185       0.4025      1.00000
    186       0.4551      1.00000
    187       0.5541      1.00000
    188       0.5845      1.00000
    189       1.2239      0.00000
    190       2.4407      0.00000
    191       2.6328      0.00000
    192       2.6897      0.00000
    193       2.7748      0.00000
    194       2.8057      0.00000
 spin component 2
 k-point     1 :       0.1880   -0.1470   -0.4170
  band No.  band energies     occupation
    184       0.3182      1.00000
    185       0.3899      1.00000
    186       0.4243      1.00000
    187       0.5201      1.00000
    188       0.5519      1.00000
    189       0.6282      1.00000
    190       2.4255      0.00000
    191       2.6250      0.00000
    192       2.6779      0.00000
    193       2.7636      0.00000
    194       2.7953      0.00000
    195       2.8362      0.00000
```

The mean potential at the atoms differs from the perfect cell's so that +0.120 eV is added to each, and the perfect cell's highest filled level, 0.836 eV, is taken away. The shares are from VASP's projections on the atoms.

| Spin | Band | Level (eV) | Filling | Atoms spanned | Largest shares |
|---|---|---|---|---|---|
| up | 188 | −0.13 | 1.00 | 6.1 | Se31 34%, Se32 18%, Se49 10% |
| up | 189 | 0.51 | 0.00 | 6.4 | Ge11 29%, Se38 18%, Se35 16% |
| down | 189 | −0.09 | 1.00 | 15 | Se31 18%, Se32 9%, Ge11 8% |
| down | 190 | 1.71 | 0.00 | 24 | Ge16 8%, Ge15 8%, Se42 7% |

VASP's potentials at the atoms were these, in eV.

```
       1 -30.5568       2 -30.1584       3 -30.5829       4 -30.5056       5 -96.5268
       6 -97.2539       7 -97.1538       8 -97.1268       9 -40.0816      10 -40.0599
      11 -39.8395      12 -39.9355      13 -40.0026      14 -40.0222      15 -39.9909
      16 -40.0767      17 -39.9581      18 -40.0063      19 -39.8933      20 -39.9522
      21 -61.3805      22 -61.2930      23 -61.3601      24 -61.4487      25 -61.4530
      26 -61.5112      27 -61.0196      28 -61.0396      29 -60.7508      30 -60.6197
      31 -60.4608      32 -60.6417      33 -60.6036      34 -60.6819      35 -60.7962
      36 -60.6472      37 -60.4989      38 -61.5432      39 -61.3872      40 -61.3406
      41 -61.3610      42 -61.5670      43 -61.4247      44 -60.8136      45 -60.7083
      46 -60.4908      47 -60.6954      48 -60.5916      49 -60.5070      50 -60.6749
      51 -60.6358      52 -60.6151      53 -60.5997      54 -60.6821      55 -60.5910
      56 -43.6488      57 -43.5739      58 -43.5837      59 -43.5613      60-108.5280
      61-108.7286      62-108.3057      63-108.2386
```

The point-charge model gives +0.163 eV for the images. Beyond 6.09 Å the 31 far atoms' potentials differ from the model's by +0.147 V, with a scatter of 0.039 V. So E_corr = 0.163 − (+1)(0.147) = +0.016 eV.

E_defect − E_perfect = −961.2270 − (−975.3983) = 14.171 eV.

With the second sampling of k the same atoms gave this.

```
   1 F= -.96076248E+03 E0= -.96076248E+03  d E =-.205784E-39  mag=    -1.0000
```

There the difference is −960.7625 − (−974.9118) = 14.149 eV. The error bar is √(0.022² + 0.039² + 0.001²), which is rounded to 0.05 eV.

Against the pure elements, with E_F = 0, E_f = 14.171 + (0.016) + (−14.157) + (+1)(0.750) = 0.78 ± 0.05 eV. It becomes 0.78 + (−0.12) = 0.66 eV when Cl-rich and 0.78 + (−0.35) = 0.43 eV when Cl-poor.

Another start, from the atoms of charge 0, ended at nearly the same energy, in 41 min of wall time on 16 CPU cores.

```
1 F= -.96122679E+03 E0= -.96122679E+03  d E =-.116042E-42  mag=     1.0000
```

##### Charge +1, another start, from the atoms of charge +2

VASP printed this energy after each step of the relaxation, in eV, and then these last iterations.

```
   1 F= -.96033175E+03 E0= -.96033175E+03  d E =-.704178E-16  mag=     1.0000
   1 F= -.96038205E+03 E0= -.96038205E+03  d E =-.960382E+03  mag=     1.0000
   2 F= -.96056799E+03 E0= -.96056799E+03  d E =-.960568E+03  mag=     1.0000
   3 F= -.96057966E+03 E0= -.96057966E+03  d E =-.960580E+03  mag=     1.0000
   4 F= -.96062797E+03 E0= -.96062797E+03  d E =-.960628E+03  mag=     1.0000
   5 F= -.96062841E+03 E0= -.96062841E+03  d E =-.960628E+03  mag=     1.0000
   6 F= -.96064622E+03 E0= -.96064622E+03  d E =-.960646E+03  mag=     1.0000
   7 F= -.96064523E+03 E0= -.96064523E+03  d E =-.960645E+03  mag=     1.0000
   8 F= -.96065653E+03 E0= -.96065653E+03  d E =-.960657E+03  mag=     1.0000
   9 F= -.96065395E+03 E0= -.96065395E+03  d E =-.960654E+03  mag=     1.0000
  10 F= -.96066058E+03 E0= -.96066058E+03  d E =-.960661E+03  mag=     1.0000
  11 F= -.96066093E+03 E0= -.96066093E+03  d E =-.960661E+03  mag=     1.0000
  12 F= -.96066310E+03 E0= -.96066310E+03  d E =-.960663E+03  mag=     1.0000
   1 F= -.96066316E+03 E0= -.96066316E+03  d E =-.526879E-11  mag=     1.0000

       N       E                     dE             d eps       ncg     rms          rms(c)
...
DAV:  10    -0.960659972531E+03   -0.56754E-03   -0.38310E-04   616   0.744E-02    0.708E-02
DAV:  11    -0.960661470212E+03   -0.14977E-02   -0.12798E-03   880   0.101E-01    0.318E-02
DAV:  12    -0.960661916431E+03   -0.44622E-03   -0.41002E-04   660   0.651E-02    0.418E-02
DAV:  13    -0.960662256501E+03   -0.34007E-03   -0.10791E-04   496   0.571E-02    0.286E-02
DAV:  14    -0.960663077794E+03   -0.82129E-03   -0.82734E-04   772   0.663E-02    0.150E-02
DAV:  15    -0.960663164038E+03   -0.86244E-04   -0.71586E-05   528   0.425E-02
   1 F= -.96066316E+03 E0= -.96066316E+03  d E =-.526879E-11  mag=     1.0000

  free  energy   TOTEN  =      -960.66316404 eV
  energy  without entropy=     -960.66316404  energy(sigma->0) =     -960.66316404
```

It has 1 electron more than the nominal charges would give. It started from an earlier relaxed structure of charge +2, whose atoms had ended in other places. In 14 steps F fell by 0.33 eV, E0 ended at −960.6632 eV, and the largest force ended at 0.042 eV/Å. The cell's moment is 1.00 μB. The relaxation and the second sampling of k took 48 min of wall time on 16 CPU cores.

Its atoms are Li 1 to 4, Cl 5 to 8, Ge 9 to 20, Se 21 to 55, Y 56 to 59 and La 60 to 63. These are the relaxed atoms nearest to the defect, and any others that moved far or hold much spin, with the moments that VASP found in their spheres.

| Atom | From the defect (Å) | Offset x, y, z (Å) | Moved (Å) | Moment (μB) |
|---|---|---|---|---|
| La60 | 2.92 | 1.34 1.72 1.94 | 0.22 | 0.01 |
| Se37 | 3.23 | 0.10 0.09 −3.23 | 0.41 | 0.01 |
| Li3 | 3.33 | 1.80 2.02 −1.95 | 1.15 | 0.00 |
| Se42 | 3.51 | −1.96 2.11 2.00 | 0.11 | 0.03 |
| Ge11 | 3.58 | 2.18 −2.83 0.22 | 1.35 | 0.16 |
| Se38 | 3.67 | 2.69 −1.35 2.10 | 0.90 | 0.08 |
| Se32 | 3.68 | 3.51 1.10 −0.05 | 0.27 | 0.00 |
| Se22 | 3.71 | −2.30 2.25 −1.84 | 0.11 | 0.06 |
| Ge9 | 3.79 | −1.47 3.49 0.06 | 0.13 | 0.09 |
| Se35 | 3.83 | 0.07 −3.82 0.10 | 0.27 | 0.07 |
| Se54 | 4.00 | −0.16 −0.01 3.99 | 0.18 | 0.01 |
| Se29 | 4.10 | 0.79 4.02 −0.02 | 0.24 | 0.03 |
| Se26 | 4.12 | 3.00 −2.05 −1.94 | 0.37 | 0.05 |
| Ge12 | 4.28 | 1.25 −1.87 −3.65 | 0.16 | 0.01 |
| Se34 | 6.01 | −5.24 2.94 0.14 | 0.30 | 0.00 |
| Y56 | 6.16 | 1.27 −5.67 2.05 | 0.42 | 0.00 |

VASP's levels round the last filled one were these, in eV.

```
 spin component 1
 k-point     1 :       0.1880   -0.1470   -0.4170
  band No.  band energies     occupation
    184       0.3365      1.00000
    185       0.3906      1.00000
    186       0.4715      1.00000
    187       0.5748      1.00000
    188       0.5904      1.00000
    189       1.3820      1.00000
    190       2.4482      0.00000
    191       2.4909      0.00000
    192       2.6584      0.00000
    193       2.6986      0.00000
    194       2.7784      0.00000
    195       2.8657      0.00000
 spin component 2
 k-point     1 :       0.1880   -0.1470   -0.4170
  band No.  band energies     occupation
    183       0.2844      1.00000
    184       0.3468      1.00000
    185       0.4022      1.00000
    186       0.4868      1.00000
    187       0.5833      1.00000
    188       0.5995      1.00000
    189       1.8288      0.00000
    190       2.4743      0.00000
    191       2.5278      0.00000
    192       2.6854      0.00000
    193       2.7172      0.00000
    194       2.7912      0.00000
```

The mean potential at the atoms differs from the perfect cell's so that +0.118 eV is added to each, and the perfect cell's highest filled level, 0.836 eV, is taken away. The shares are from VASP's projections on the atoms.

| Spin | Band | Level (eV) | Filling | Atoms spanned | Largest shares |
|---|---|---|---|---|---|
| up | 189 | 0.66 | 1.00 | 11.2 | Ge11 20%, Ge9 11%, Se38 11% |
| up | 190 | 1.73 | 0.00 | 33.3 | Ge15 6%, Ge16 5%, Se25 5% |
| down | 188 | −0.12 | 1.00 | 9.1 | Se31 23%, Se32 16%, Se29 12% |
| down | 189 | 1.11 | 0.00 | 11.6 | Ge11 19%, Ge9 12%, Se38 10% |

VASP's potentials at the atoms were these, in eV.

```
       1 -30.5576       2 -30.2797       3 -30.5186       4 -30.5317       5 -96.5928
       6 -97.2718       7 -97.2118       8 -97.0653       9 -39.9588      10 -40.0482
      11 -39.8626      12 -39.8771      13 -40.0172      14 -40.0154      15 -39.9703
      16 -40.1172      17 -39.9012      18 -39.9428      19 -39.9190      20 -39.9503
      21 -61.3043      22 -61.3373      23 -61.3797      24 -61.4992      25 -61.4563
      26 -61.3630      27 -60.9888      28 -61.2006      29 -60.7297      30 -60.6329
      31 -60.5033      32 -60.6311      33 -60.6420      34 -60.7062      35 -60.7920
      36 -60.6893      37 -60.4054      38 -61.4409      39 -61.3992      40 -61.4033
      41 -61.3732      42 -61.5635      43 -61.3470      44 -60.7658      45 -60.6982
      46 -60.4866      47 -60.7155      48 -60.6639      49 -60.4926      50 -60.7148
      51 -60.6064      52 -60.5836      53 -60.5958      54 -60.5832      55 -60.5477
      56 -43.6924      57 -43.6555      58 -43.5904      59 -43.5748      60-108.6156
      61-108.7767      62-108.2869      63-108.1492
```

The point-charge model gives +0.163 eV for the images. Beyond 6.09 Å the 32 far atoms' potentials differ from the model's by +0.149 V, with a scatter of 0.050 V. So E_corr = 0.163 − (+1)(0.149) = +0.014 eV.

E_defect − E_perfect = −960.6632 − (−975.3983) = 14.735 eV.

With the second sampling of k the same atoms gave this.

```
   1 F= -.96023768E+03 E0= -.96023768E+03  d E =-.880997E-22  mag=     1.0000
```

There the difference is −960.2377 − (−974.9118) = 14.674 eV. The error bar is √(0.061² + 0.050² + 0.001²), which is rounded to 0.08 eV.

Against the pure elements, with E_F = 0, E_f = 14.735 + (0.014) + (−14.157) + (+1)(0.750) = 1.34 ± 0.08 eV. It becomes 1.34 + (−0.12) = 1.22 eV when Cl-rich and 1.34 + (−0.35) = 0.99 eV when Cl-poor. The first start shown for this charge has a formation energy lower by 0.562 eV, and that one counts.

##### Charge 0, from the atoms of charge +1

VASP printed this energy after each step of the relaxation, in eV, and then these last iterations.

```
   1 F= -.95987819E+03 E0= -.95987819E+03  d E =-.522773E-45
   1 F= -.96029734E+03 E0= -.96029734E+03  d E =-.960297E+03
   2 F= -.96031225E+03 E0= -.96031225E+03  d E =-.960312E+03
   3 F= -.96035406E+03 E0= -.96035406E+03  d E =-.960354E+03
   4 F= -.96035609E+03 E0= -.96035609E+03  d E =-.960356E+03
   5 F= -.96036649E+03 E0= -.96036649E+03  d E =-.960366E+03
   6 F= -.96036433E+03 E0= -.96036433E+03  d E =-.960364E+03
   7 F= -.96037080E+03 E0= -.96037080E+03  d E =-.960371E+03
   8 F= -.96036984E+03 E0= -.96036984E+03  d E =-.960370E+03
   9 F= -.96037218E+03 E0= -.96037218E+03  d E =-.960372E+03
   1 F= -.96037183E+03 E0= -.96037183E+03  d E =-.834069E-23
   1 F= -.96037256E+03 E0= -.96037256E+03  d E =-.727620E-26

       N       E                     dE             d eps       ncg     rms          rms(c)
...
DAV:   3    -0.960372604362E+03    0.27103E-01   -0.85973E-02   632   0.846E-01    0.349E-01
DAV:   4    -0.960372520661E+03    0.83701E-04   -0.50533E-02   640   0.537E-01    0.270E-01
DAV:   5    -0.960372691523E+03   -0.17086E-03   -0.63249E-03   672   0.231E-01    0.209E-01
DAV:   6    -0.960372520533E+03    0.17099E-03   -0.16851E-03   568   0.105E-01    0.101E-01
DAV:   7    -0.960372538433E+03   -0.17901E-04   -0.21175E-03   536   0.141E-01    0.814E-02
DAV:   8    -0.960372558810E+03   -0.20377E-04   -0.66771E-04   336   0.889E-02
   1 F= -.96037256E+03 E0= -.96037256E+03  d E =-.727620E-26

  free  energy   TOTEN  =      -960.37255881 eV
  energy  without entropy=     -960.37255881  energy(sigma->0) =     -960.37255881
```

It has 2 electrons more than the nominal charges would give. It started from an earlier relaxed structure of charge +1, whose atoms had ended in other places. In 12 steps F fell by 0.49 eV, E0 ended at −960.3726 eV, and the largest force ended at 0.025 eV/Å. Its electrons are even in number, and this run had no unpaired spins. The relaxation and the second sampling of k took 28 min of wall time on 16 CPU cores.

Its atoms are Li 1 to 4, Cl 5 to 8, Ge 9 to 20, Se 21 to 55, Y 56 to 59 and La 60 to 63. These are the relaxed atoms nearest to the defect, and any others that moved far.

| Atom | From the defect (Å) | Offset x, y, z (Å) | Moved (Å) |
|---|---|---|---|
| Ge11 | 2.00 | 1.15 −1.62 0.22 | 0.38 |
| La60 | 3.00 | 1.48 1.87 1.83 | 0.00 |
| Se37 | 3.22 | 0.21 0.11 −3.21 | 0.47 |
| Li3 | 3.42 | 1.92 2.02 −1.99 | 1.19 |
| Se42 | 3.43 | −1.89 2.09 1.96 | 0.11 |
| Se22 | 3.54 | −2.15 2.16 −1.81 | 0.10 |
| Se35 | 3.67 | −0.18 −3.66 0.17 | 0.23 |
| Se54 | 3.73 | 0.04 −0.06 3.73 | 0.16 |
| Se32 | 3.79 | 3.63 1.09 −0.08 | 0.22 |
| Ge9 | 3.84 | −1.51 3.53 0.05 | 0.08 |
| Se26 | 4.02 | 2.74 −2.37 −1.75 | 0.17 |
| Se29 | 4.20 | 0.74 4.13 −0.04 | 0.11 |
| Se38 | 4.23 | 2.77 −2.39 2.12 | 0.14 |
| Ge12 | 4.30 | 1.29 −1.89 −3.64 | 0.18 |
| Y57 | 5.64 | 1.27 −5.20 −1.78 | 0.30 |

VASP's levels round the last filled one were these, in eV.

```
 k-point     1 :       0.1880   -0.1470   -0.4170
  band No.  band energies     occupation
    184       0.3630      2.00000
    185       0.4361      2.00000
    186       0.4822      2.00000
    187       0.5598      2.00000
    188       0.5874      2.00000
    189       0.6800      2.00000
    190       2.4534      0.00000
    191       2.6414      0.00000
    192       2.7065      0.00000
    193       2.7974      0.00000
    194       2.8331      0.00000
    195       2.8772      0.00000
```

The mean potential at the atoms differs from the perfect cell's so that +0.067 eV is added to each, and the perfect cell's highest filled level, 0.836 eV, is taken away. The shares are from VASP's projections on the atoms.

| Band | Level (eV) | Filling | Atoms spanned | Largest shares |
|---|---|---|---|---|
| 189 | −0.09 | 1.00 | 17.1 | Ge11 12%, Se38 11%, Se31 10% |
| 190 | 1.68 | 0.00 | 19.5 | Ge16 10%, Ge15 9%, Se39 9% |

E_defect − E_perfect = −960.3726 − (−975.3983) = 15.026 eV.

With the second sampling of k the same atoms gave this.

```
   1 F= -.95991208E+03 E0= -.95991208E+03  d E =-.829181E-38
```

There the difference is −959.9121 − (−974.9118) = 15.000 eV. The error bar is √(0.026² + 0.001²), which is rounded to 0.03 eV.

Against the pure elements, with E_F = 0, E_f = 15.026 + (−14.157) = 0.87 ± 0.03 eV. It becomes 0.87 + (−0.12) = 0.75 eV when Cl-rich and 0.87 + (−0.35) = 0.52 eV when Cl-poor.

##### Charge 0, another start

VASP printed this energy after each step of the relaxation, in eV, and then these last iterations.

```
   1 F= -.96013771E+03 E0= -.96013771E+03  d E =-.353872E-26
   1 F= -.96015539E+03 E0= -.96015539E+03  d E =-.960155E+03
   2 F= -.96025584E+03 E0= -.96025584E+03  d E =-.960256E+03
   3 F= -.96024366E+03 E0= -.96024366E+03  d E =-.960244E+03
   4 F= -.96028281E+03 E0= -.96028281E+03  d E =-.960283E+03
   5 F= -.96027734E+03 E0= -.96027734E+03  d E =-.960277E+03
   6 F= -.96029266E+03 E0= -.96029266E+03  d E =-.960293E+03
   7 F= -.96029068E+03 E0= -.96029068E+03  d E =-.960291E+03
   8 F= -.96029622E+03 E0= -.96029622E+03  d E =-.960296E+03
   9 F= -.96029439E+03 E0= -.96029439E+03  d E =-.960294E+03
  10 F= -.96029747E+03 E0= -.96029747E+03  d E =-.960297E+03
  11 F= -.96029664E+03 E0= -.96029664E+03  d E =-.960297E+03
  12 F= -.96029792E+03 E0= -.96029792E+03  d E =-.960298E+03
  13 F= -.96029668E+03 E0= -.96029668E+03  d E =-.960297E+03
   1 F= -.96029820E+03 E0= -.96029820E+03  d E =-.304235E-36

       N       E                     dE             d eps       ncg     rms          rms(c)
...
DAV:   5    -0.960298467197E+03   -0.21379E-03   -0.63870E-03   664   0.237E-01    0.143E-01
DAV:   6    -0.960298267349E+03    0.19985E-03   -0.12005E-03   512   0.941E-02    0.666E-02
DAV:   7    -0.960298664860E+03   -0.39751E-03   -0.57585E-03   616   0.207E-01    0.686E-02
DAV:   8    -0.960298559965E+03    0.10490E-03   -0.21495E-03   432   0.132E-01    0.635E-02
DAV:   9    -0.960298196431E+03    0.36353E-03   -0.36651E-03   480   0.170E-01    0.389E-02
DAV:  10    -0.960298201009E+03   -0.45776E-05   -0.53064E-04   296   0.709E-02
   1 F= -.96029820E+03 E0= -.96029820E+03  d E =-.304235E-36

  free  energy   TOTEN  =      -960.29820101 eV
  energy  without entropy=     -960.29820101  energy(sigma->0) =     -960.29820101
```

It has 2 electrons more than the nominal charges would give. It started from PET-MAD's structure, slightly shaken. In 15 steps F fell by 0.16 eV, E0 ended at −960.2982 eV, and the largest force ended at 0.021 eV/Å. Its electrons are even in number, and this run had no unpaired spins. The relaxation and the second sampling of k took 22 min of wall time on 16 CPU cores.

Its atoms are Li 1 to 4, Cl 5 to 8, Ge 9 to 20, Se 21 to 55, Y 56 to 59 and La 60 to 63. These are the relaxed atoms nearest to the defect, and any others that moved far.

| Atom | From the defect (Å) | Offset x, y, z (Å) | Moved (Å) |
|---|---|---|---|
| Ge11 | 1.96 | 1.11 −1.60 0.23 | 0.38 |
| La60 | 3.03 | 1.47 1.93 1.82 | 0.05 |
| Li3 | 3.10 | 2.20 0.93 −1.97 | 0.43 |
| Se37 | 3.26 | 0.15 0.09 −3.26 | 0.39 |
| Se42 | 3.46 | −1.89 2.14 1.95 | 0.09 |
| Se22 | 3.57 | −2.14 2.22 −1.81 | 0.07 |
| Se35 | 3.66 | −0.20 −3.65 0.16 | 0.22 |
| Se54 | 3.71 | 0.03 −0.02 3.71 | 0.17 |
| Se32 | 3.89 | 3.75 1.03 0.04 | 0.03 |
| Ge9 | 3.90 | −1.51 3.60 0.05 | 0.04 |
| Se26 | 3.96 | 2.72 −2.28 −1.77 | 0.09 |
| Se38 | 4.18 | 2.75 −2.35 2.10 | 0.12 |
| Se29 | 4.30 | 0.73 4.24 0.00 | 0.03 |
| Ge12 | 4.33 | 1.25 −1.91 −3.67 | 0.12 |

VASP's levels round the last filled one were these, in eV.

```
 k-point     1 :       0.1880   -0.1470   -0.4170
  band No.  band energies     occupation
    184       0.3289      2.00000
    185       0.4104      2.00000
    186       0.4558      2.00000
    187       0.4906      2.00000
    188       0.6406      2.00000
    189       0.6559      2.00000
    190       2.4654      0.00000
    191       2.6249      0.00000
    192       2.7076      0.00000
    193       2.8020      0.00000
    194       2.8327      0.00000
    195       2.8801      0.00000
```

The mean potential at the atoms differs from the perfect cell's so that +0.064 eV is added to each, and the perfect cell's highest filled level, 0.836 eV, is taken away. The shares are from VASP's projections on the atoms.

| Band | Level (eV) | Filling | Atoms spanned | Largest shares |
|---|---|---|---|---|
| 189 | −0.12 | 1.00 | 13.9 | Se47 19%, Se29 12%, Se46 8% |
| 190 | 1.69 | 0.00 | 20 | Ge16 10%, Ge15 9%, Se39 9% |

E_defect − E_perfect = −960.2982 − (−975.3983) = 15.100 eV.

With the second sampling of k the same atoms gave this.

```
   1 F= -.95983600E+03 E0= -.95983600E+03  d E =-.811425E-46
```

There the difference is −959.8360 − (−974.9118) = 15.076 eV. The error bar is √(0.024² + 0.001²), which is rounded to 0.03 eV.

Against the pure elements, with E_F = 0, E_f = 15.100 + (−14.157) = 0.94 ± 0.03 eV. It becomes 0.94 + (−0.12) = 0.83 eV when Cl-rich and 0.94 + (−0.35) = 0.59 eV when Cl-poor. The first start shown for this charge has a formation energy lower by 0.074 eV, and that one counts.

##### Its transition levels

Its lowest states cross where E_F = (0.78 − (0.70))/1 = 0.08 eV, from +2 to +1 and E_F = (0.87 − (0.78))/1 = 0.09 eV, from +1 to 0.

#### The Se interstitial, from void 6

##### Charge 0

VASP printed this energy after each step of the relaxation, in eV, and then these last iterations.

```
   1 F= -.98697476E+03 E0= -.98697476E+03  d E =-.167616E-23  mag=     2.0000
   1 F= -.98711568E+03 E0= -.98711568E+03  d E =-.987116E+03  mag=     2.0000
   2 F= -.98729379E+03 E0= -.98729379E+03  d E =-.987294E+03  mag=     1.9994
   3 F= -.98735207E+03 E0= -.98735207E+03  d E =-.987352E+03  mag=     2.0001
   4 F= -.98744558E+03 E0= -.98744558E+03  d E =-.987446E+03  mag=     1.9998
   5 F= -.98753036E+03 E0= -.98753036E+03  d E =-.987530E+03  mag=     2.0000
   6 F= -.98760163E+03 E0= -.98760163E+03  d E =-.987602E+03  mag=     1.9998
   7 F= -.98766111E+03 E0= -.98766111E+03  d E =-.987661E+03  mag=     2.0000
   8 F= -.98770951E+03 E0= -.98770951E+03  d E =-.987710E+03  mag=     2.0000
   9 F= -.98773793E+03 E0= -.98773793E+03  d E =-.987738E+03  mag=     2.0001
  10 F= -.98774724E+03 E0= -.98774724E+03  d E =-.987747E+03  mag=     1.9999
  11 F= -.98775383E+03 E0= -.98775383E+03  d E =-.987754E+03  mag=     1.9999
  12 F= -.98775661E+03 E0= -.98775661E+03  d E =-.987757E+03  mag=     2.0000
  13 F= -.98775889E+03 E0= -.98775889E+03  d E =-.987759E+03  mag=     2.0000
  14 F= -.98775942E+03 E0= -.98775942E+03  d E =-.987759E+03  mag=     2.0000
  15 F= -.98776030E+03 E0= -.98776030E+03  d E =-.987760E+03  mag=     2.0000
  16 F= -.98776104E+03 E0= -.98776104E+03  d E =-.987761E+03  mag=     2.0000
  17 F= -.98776181E+03 E0= -.98776181E+03  d E =-.987762E+03  mag=     2.0000
   1 F= -.98776220E+03 E0= -.98776220E+03  d E =-.151910E-20  mag=     2.0000
   1 F= -.98770955E+03 E0= -.98770955E+03  d E =-.365208E-20  mag=     2.0000
   1 F= -.98776247E+03 E0= -.98776247E+03  d E =-.116152E-20  mag=     2.0000

       N       E                     dE             d eps       ncg     rms          rms(c)
...
DAV:  14    -0.987758337660E+03   -0.35627E-02   -0.33654E-03   864   0.143E-01    0.134E-01
DAV:  15    -0.987760909549E+03   -0.25719E-02   -0.28565E-03   832   0.106E-01    0.802E-02
DAV:  16    -0.987761542274E+03   -0.63273E-03   -0.60255E-04   776   0.630E-02    0.371E-02
DAV:  17    -0.987761764837E+03   -0.22256E-03   -0.96393E-05   520   0.506E-02    0.281E-02
DAV:  18    -0.987762384298E+03   -0.61946E-03   -0.60712E-04   688   0.583E-02    0.304E-02
DAV:  19    -0.987762471558E+03   -0.87259E-04   -0.89000E-05   528   0.407E-02
   1 F= -.98776247E+03 E0= -.98776247E+03  d E =-.116152E-20  mag=     2.0000

  free  energy   TOTEN  =      -987.76247156 eV
  energy  without entropy=     -987.76247156  energy(sigma->0) =     -987.76247156
```

It has 2 holes more than the nominal charges would give. It started from PET-MAD's structure, with the bonds round one or two ions bent to hold the extra charge, slightly shaken. In 21 steps F fell by 0.79 eV, E0 ended at −987.7625 eV, and the largest force ended at 0.030 eV/Å. The cell's moment is 2.00 μB. The relaxation and the second sampling of k took 46 min of wall time on 16 CPU cores.

Its atoms are Li 1 to 4, Cl 5 to 8, Ge 9 to 20, Se 21 to 57, Y 58 to 61 and La 62 to 65. These are the relaxed atoms nearest to the defect, and any others that moved far or hold much spin, with the moments that VASP found in their spheres.

| Atom | From the defect (Å) | Offset x, y, z (Å) | Moved (Å) | Moment (μB) |
|---|---|---|---|---|
| Se57 (the defect's) | 0.00 | 0.00 0.00 0.00 |  | 0.97 |
| Li1 | 2.71 | −0.78 −1.01 2.39 | 0.36 | 0.00 |
| Se25 | 2.91 | 1.46 2.49 0.38 | 0.04 | 0.07 |
| Se56 | 3.70 | 3.37 0.29 −1.49 | 0.04 | 0.03 |
| Se37 | 4.17 | 3.41 0.29 2.39 | 0.02 | 0.01 |
| Cl8 | 4.20 | −3.03 −1.88 2.22 | 0.08 | 0.00 |
| Cl5 | 4.29 | −1.29 0.52 4.05 | 0.11 | 0.00 |
| Se52 | 4.32 | −1.82 3.58 −1.59 | 0.02 | 0.00 |
| Se33 | 4.50 | −1.75 3.54 2.16 | 0.02 | 0.00 |
| Se40 | 4.55 | 1.43 2.51 −3.51 | 0.05 | 0.00 |
| Ge15 | 4.67 | 1.91 3.95 −1.60 | 0.05 | 0.01 |
| Cl6 | 4.88 | −0.15 −2.89 3.93 | 0.24 | 0.00 |
| Ge10 | 4.94 | 1.92 3.89 2.35 | 0.06 | 0.02 |
| Se53 | 5.04 | 3.19 −3.57 −1.59 | 0.02 | 0.00 |

These pairs are much closer than any of their kind in the perfect crystal: Se–Se at 2.91 Å.

VASP's levels round the last filled one were these, in eV.

```
 spin component 1
 k-point     1 :       0.1880   -0.1470   -0.4170
  band No.  band energies     occupation
    191       0.5622      1.00000
    192       0.6347      1.00000
    193       0.6970      1.00000
    194       0.7777      1.00000
    195       0.8529      1.00000
    196       0.9161      1.00000
    197       2.6257      0.00000
    198       2.8041      0.00000
    199       2.9156      0.00000
    200       2.9420      0.00000
    201       2.9973      0.00000
    202       3.0250      0.00000
 spin component 2
 k-point     1 :       0.1880   -0.1470   -0.4170
  band No.  band energies     occupation
    189       0.5223      1.00000
    190       0.5715      1.00000
    191       0.6939      1.00000
    192       0.7683      1.00000
    193       0.8443      1.00000
    194       0.9236      1.00000
    195       1.8074      0.00000
    196       1.9487      0.00000
    197       2.6731      0.00000
    198       2.8085      0.00000
    199       2.9419      0.00000
    200       2.9704      0.00000
```

The mean potential at the atoms differs from the perfect cell's so that −0.093 eV is added to each, and the perfect cell's highest filled level, 0.836 eV, is taken away. The shares are from VASP's projections on the atoms.

| Spin | Band | Level (eV) | Filling | Atoms spanned | Largest shares |
|---|---|---|---|---|---|
| up | 196 | −0.01 | 1.00 | 6.5 | Se38 28%, Se37 26%, Se55 5% |
| up | 197 | 1.70 | 0.00 | 27.7 | Ge15 8%, Se25 7%, Se40 7% |
| down | 194 | 0.00 | 1.00 | 6.1 | Se38 28%, Se37 28%, Se55 5% |
| down | 195 | 0.88 | 0.00 | 1.3 | Se57 88%, Se56 4% |
| down | 196 | 1.02 | 0.00 | 3.4 | Se57 52%, Se25 10%, Ge10 8% |

E_defect − E_perfect = −987.7625 − (−975.3983) = −12.364 eV.

With the second sampling of k the same atoms gave this.

```
   1 F= -.98727892E+03 E0= -.98727892E+03  d E =-.512701E-23  mag=     2.0000
```

There the difference is −987.2789 − (−974.9118) = −12.367 eV. The error bar is √(0.003² + 0.001²), which is rounded to 0.01 eV.

Against the pure elements, with E_F = 0, E_f = −12.364 − (−14.157) = 1.79 ± 0.01 eV. It becomes 1.79 − (−0.12) = 1.91 eV when Cl-rich and 1.79 − (−0.35) = 2.14 eV when Cl-poor.

##### Charge −1

VASP printed this energy after each step of the relaxation, in eV, and then these last iterations.

```
   1 F= -.98474889E+03 E0= -.98474889E+03  d E =-.344931E-06  mag=     1.0000
   1 F= -.98500215E+03 E0= -.98500215E+03  d E =-.985002E+03  mag=     1.0000
   2 F= -.98526683E+03 E0= -.98526683E+03  d E =-.985267E+03  mag=     1.0000
   3 F= -.98548853E+03 E0= -.98548853E+03  d E =-.985489E+03  mag=     1.0000
   4 F= -.98566571E+03 E0= -.98566571E+03  d E =-.985666E+03  mag=     1.0000
   5 F= -.98580440E+03 E0= -.98580440E+03  d E =-.985804E+03  mag=     1.0000
   6 F= -.98582461E+03 E0= -.98582461E+03  d E =-.985825E+03  mag=     1.0000
   7 F= -.98581137E+03 E0= -.98581137E+03  d E =-.985811E+03  mag=     1.0000
   8 F= -.98593882E+03 E0= -.98593882E+03  d E =-.985939E+03  mag=     1.0000
   9 F= -.98597945E+03 E0= -.98597945E+03  d E =-.985979E+03  mag=     1.0000
  10 F= -.98603305E+03 E0= -.98603305E+03  d E =-.986033E+03  mag=     1.0000
  11 F= -.98604555E+03 E0= -.98604555E+03  d E =-.986046E+03  mag=     1.0000
  12 F= -.98607613E+03 E0= -.98607613E+03  d E =-.986076E+03  mag=     1.0000
  13 F= -.98607355E+03 E0= -.98607355E+03  d E =-.986074E+03  mag=     1.0000
  14 F= -.98607937E+03 E0= -.98607937E+03  d E =-.986079E+03  mag=     1.0000
  15 F= -.98606989E+03 E0= -.98606989E+03  d E =-.986070E+03  mag=     1.0000
  16 F= -.98609841E+03 E0= -.98609841E+03  d E =-.986098E+03  mag=     1.0000
  17 F= -.98609538E+03 E0= -.98609538E+03  d E =-.986095E+03  mag=     1.0000
  18 F= -.98611037E+03 E0= -.98611037E+03  d E =-.986110E+03  mag=     1.0000
  19 F= -.98610461E+03 E0= -.98610461E+03  d E =-.986105E+03  mag=     1.0000
  20 F= -.98611746E+03 E0= -.98611746E+03  d E =-.986117E+03  mag=     1.0000
  21 F= -.98609020E+03 E0= -.98609020E+03  d E =-.986090E+03  mag=     1.0000
  22 F= -.98612902E+03 E0= -.98612902E+03  d E =-.986129E+03  mag=     1.0000
  23 F= -.98611924E+03 E0= -.98611924E+03  d E =-.986119E+03  mag=     1.0000
  24 F= -.98613221E+03 E0= -.98613221E+03  d E =-.986132E+03  mag=     1.0000
  25 F= -.98612170E+03 E0= -.98612170E+03  d E =-.986122E+03  mag=     1.0000
  26 F= -.98613219E+03 E0= -.98613219E+03  d E =-.986132E+03  mag=     1.0000
  27 F= -.98611997E+03 E0= -.98611997E+03  d E =-.986120E+03  mag=     1.0000
  28 F= -.98613620E+03 E0= -.98613620E+03  d E =-.986136E+03  mag=     1.0000
  29 F= -.98611692E+03 E0= -.98611692E+03  d E =-.986117E+03  mag=     1.0000
  30 F= -.98613777E+03 E0= -.98613777E+03  d E =-.986138E+03  mag=     1.0000
  31 F= -.98612187E+03 E0= -.98612187E+03  d E =-.986122E+03  mag=     1.0000
   1 F= -.98612359E+03 E0= -.98612359E+03  d E =-.857708E-25  mag=     1.0000

       N       E                     dE             d eps       ncg     rms          rms(c)
DAV:   1    -0.986123576148E+03   -0.98612E+03   -0.25338E-04   464   0.124E-01    0.987E-03
DAV:   2    -0.986123585714E+03   -0.95664E-05   -0.92587E-05   464   0.464E-02    0.857E-03
DAV:   3    -0.986123591147E+03   -0.54326E-05   -0.51991E-05   464   0.488E-02
   1 F= -.98612359E+03 E0= -.98612359E+03  d E =-.857708E-25  mag=     1.0000

  free  energy   TOTEN  =      -986.12359115 eV
  energy  without entropy=     -986.12359115  energy(sigma->0) =     -986.12359115
```

It has 1 hole more than the nominal charges would give. It started from PET-MAD's structure, with the bonds round one or two ions bent to hold the extra charge, slightly shaken. In 33 steps F fell by 1.37 eV, E0 ended at −986.1236 eV, and the largest force ended at 0.230 eV/Å. The cell's moment is 1.00 μB. The relaxation and the second sampling of k took 114 min of wall time on 16 CPU cores.

Its atoms are Li 1 to 4, Cl 5 to 8, Ge 9 to 20, Se 21 to 57, Y 58 to 61 and La 62 to 65. These are the relaxed atoms nearest to the defect, and any others that moved far or hold much spin, with the moments that VASP found in their spheres.

| Atom | From the defect (Å) | Offset x, y, z (Å) | Moved (Å) | Moment (μB) |
|---|---|---|---|---|
| Se57 (the defect's) | 0.00 | 0.00 0.00 0.00 |  | 0.25 |
| Se25 | 2.28 | 0.72 2.04 0.72 | 0.96 | 0.15 |
| Li1 | 2.83 | −0.84 −1.06 2.49 | 0.79 | 0.00 |
| Se56 | 3.62 | 3.49 0.20 −0.93 | 0.05 | 0.01 |
| Ge15 | 4.07 | 1.76 3.51 −1.07 | 0.47 | 0.00 |
| Se40 | 4.11 | 1.41 2.28 −3.12 | 0.28 | 0.00 |
| Se52 | 4.14 | −1.85 3.55 −1.06 | 0.13 | 0.00 |
| Cl5 | 4.42 | −1.17 0.42 4.24 | 0.45 | 0.00 |
| Cl8 | 4.50 | −3.04 −2.01 2.63 | 0.23 | 0.00 |
| Se37 | 4.54 | 3.46 0.18 2.93 | 0.05 | 0.00 |
| Se33 | 4.73 | −1.74 3.49 2.68 | 0.10 | 0.00 |
| Ge10 | 5.00 | 2.09 3.55 2.84 | 0.29 | 0.08 |
| Se53 | 5.01 | 3.27 −3.66 −1.04 | 0.03 | 0.00 |
| Cl6 | 5.05 | −0.10 −3.00 4.06 | 0.64 | 0.00 |
| Li4 | 5.74 | −0.55 −1.29 5.57 | 0.61 | 0.00 |
| Se47 | 5.79 | 4.04 4.06 −0.88 | 0.38 | 0.00 |
| Se48 | 6.83 | 4.36 4.24 3.11 | 0.33 | 0.03 |
| Cl7 | 7.18 | −2.63 −1.98 6.38 | 0.34 | 0.00 |

These pairs are much closer than any of their kind in the perfect crystal: Se–Se at 2.28 Å.

VASP's levels round the last filled one were these, in eV.

```
 spin component 1
 k-point     1 :       0.1880   -0.1470   -0.4170
  band No.  band energies     occupation
    191       0.7195      1.00000
    192       0.7919      1.00000
    193       0.8610      1.00000
    194       0.9146      1.00000
    195       1.0651      1.00000
    196       1.5221      1.00000
    197       2.6990      0.00000
    198       2.7759      0.00000
    199       2.8121      0.00000
    200       2.9810      0.00000
    201       3.0430      0.00000
    202       3.0933      0.00000
 spin component 2
 k-point     1 :       0.1880   -0.1470   -0.4170
  band No.  band energies     occupation
    190       0.6436      1.00000
    191       0.7373      1.00000
    192       0.8040      1.00000
    193       0.8929      1.00000
    194       0.9504      1.00000
    195       1.3332      1.00000
    196       2.0835      0.00000
    197       2.7278      0.00000
    198       2.7807      0.00000
    199       2.8389      0.00000
    200       2.9901      0.00000
    201       3.0510      0.00000
```

The mean potential at the atoms differs from the perfect cell's so that −0.126 eV is added to each, and the perfect cell's highest filled level, 0.836 eV, is taken away. The shares are from VASP's projections on the atoms.

| Spin | Band | Level (eV) | Filling | Atoms spanned | Largest shares |
|---|---|---|---|---|---|
| up | 195 | 0.10 | 1.00 | 6.6 | Se57 34%, Se25 14%, Se48 6% |
| up | 196 | 0.56 | 1.00 | 8.6 | Ge10 18%, Se57 17%, Se25 16% |
| up | 197 | 1.74 | 0.00 | 25.7 | Ge15 10%, Se25 9%, Ge18 5% |
| down | 195 | 0.37 | 1.00 | 6.7 | Se57 33%, Se48 12%, Ge10 12% |
| down | 196 | 1.12 | 0.00 | 5.5 | Se57 34%, Se25 21%, Ge10 12% |

VASP's potentials at the atoms were these, in eV.

```
       1 -29.9674       2 -29.9535       3 -30.2180       4 -30.2017       5 -96.2852
       6 -96.8576       7 -96.9184       8 -96.7994       9 -39.6302      10 -38.9619
      11 -39.7858      12 -39.8330      13 -39.8966      14 -39.7939      15 -39.7068
      16 -39.7517      17 -39.8592      18 -39.8783      19 -39.8068      20 -39.8175
      21 -61.2911      22 -60.6861      23 -61.2680      24 -61.2596      25 -61.6849
      26 -61.2601      27 -60.5207      28 -60.6970      29 -60.3264      30 -60.3243
      31 -60.3372      32 -60.3223      33 -60.4784      34 -60.4664      35 -60.4701
      36 -60.5123      37 -60.2529      38 -60.2328      39 -61.2566      40 -61.1711
      41 -61.1962      42 -61.2292      43 -61.1792      44 -61.3319      45 -60.5400
      46 -60.5160      47 -60.3695      48 -60.1706      49 -60.4350      50 -60.4084
      51 -60.5523      52 -60.5161      53 -60.5259      54 -60.4803      55 -60.4467
      56 -60.4176      57 -60.4759      58 -43.4596      59 -43.3658      60 -43.3938
      61 -43.3441      62-108.1165      63-108.3856      64-107.9705      65-107.9120
```

The point-charge model gives +0.163 eV for the images. Beyond 6.09 Å the 36 far atoms' potentials differ from the model's by −0.162 V, with a scatter of 0.087 V. So E_corr = 0.163 − (−1)(−0.162) = 0.000 eV.

E_defect − E_perfect = −986.1236 − (−975.3983) = −10.725 eV.

With the second sampling of k the same atoms gave this.

```
   1 F= -.98572702E+03 E0= -.98572702E+03  d E =-.105572E-18  mag=     1.0000
```

There the difference is −985.7270 − (−974.9118) = −10.815 eV. The error bar is √(0.090² + 0.087² + 0.020²), which is rounded to 0.13 eV.

Against the pure elements, with E_F = 0, E_f = −10.725 + (0.000) − (−14.157) + (−1)(0.750) = 2.68 ± 0.13 eV. It becomes 2.68 − (−0.12) = 2.80 eV when Cl-rich and 2.68 − (−0.35) = 3.03 eV when Cl-poor.

##### Charge −2

VASP printed this energy after each step of the relaxation, in eV, and then these last iterations.

```
   1 F= -.98193054E+03 E0= -.98192733E+03  d E =-.640731E-02
   1 F= -.98223470E+03 E0= -.98223209E+03  d E =-.982235E+03
   2 F= -.98252479E+03 E0= -.98252428E+03  d E =-.982525E+03
   3 F= -.98290867E+03 E0= -.98290867E+03  d E =-.982909E+03
   4 F= -.98333291E+03 E0= -.98333291E+03  d E =-.983333E+03
   5 F= -.98342588E+03 E0= -.98342588E+03  d E =-.983426E+03
   6 F= -.98379643E+03 E0= -.98379643E+03  d E =-.983796E+03
   7 F= -.98401684E+03 E0= -.98401684E+03  d E =-.984017E+03
   8 F= -.98411611E+03 E0= -.98411611E+03  d E =-.984116E+03
   9 F= -.98419290E+03 E0= -.98419290E+03  d E =-.984193E+03
  10 F= -.98421827E+03 E0= -.98421827E+03  d E =-.984218E+03
  11 F= -.98424207E+03 E0= -.98424207E+03  d E =-.984242E+03
  12 F= -.98425139E+03 E0= -.98425139E+03  d E =-.984251E+03
  13 F= -.98425975E+03 E0= -.98425975E+03  d E =-.984260E+03
  14 F= -.98426432E+03 E0= -.98426432E+03  d E =-.984264E+03
  15 F= -.98427000E+03 E0= -.98427000E+03  d E =-.984270E+03
  16 F= -.98427616E+03 E0= -.98427616E+03  d E =-.984276E+03
  17 F= -.98428119E+03 E0= -.98428119E+03  d E =-.984281E+03
  18 F= -.98428536E+03 E0= -.98428536E+03  d E =-.984285E+03
  19 F= -.98428894E+03 E0= -.98428894E+03  d E =-.984289E+03
  20 F= -.98429367E+03 E0= -.98429367E+03  d E =-.984294E+03
  21 F= -.98429841E+03 E0= -.98429841E+03  d E =-.984298E+03
  22 F= -.98430187E+03 E0= -.98430187E+03  d E =-.984302E+03
  23 F= -.98430770E+03 E0= -.98430770E+03  d E =-.984308E+03
  24 F= -.98431331E+03 E0= -.98431331E+03  d E =-.984313E+03
  25 F= -.98432151E+03 E0= -.98432151E+03  d E =-.984322E+03
  26 F= -.98432712E+03 E0= -.98432712E+03  d E =-.984327E+03
  27 F= -.98433052E+03 E0= -.98433052E+03  d E =-.984331E+03
  28 F= -.98433376E+03 E0= -.98433376E+03  d E =-.984334E+03
  29 F= -.98433558E+03 E0= -.98433558E+03  d E =-.984336E+03
  30 F= -.98433691E+03 E0= -.98433691E+03  d E =-.984337E+03
  31 F= -.98433938E+03 E0= -.98433938E+03  d E =-.984339E+03
  32 F= -.98434114E+03 E0= -.98434114E+03  d E =-.984341E+03
   1 F= -.98434245E+03 E0= -.98434245E+03  d E =-.203327E-21
   1 F= -.98433033E+03 E0= -.98433033E+03  d E =-.578633E-21
   1 F= -.98434460E+03 E0= -.98434460E+03  d E =-.525584E-22

       N       E                     dE             d eps       ncg     rms          rms(c)
...
DAV:   8    -0.984343700990E+03   -0.30734E-02   -0.59208E-02   616   0.656E-01    0.111E+00
DAV:   9    -0.984342977325E+03    0.72366E-03   -0.58298E-03   648   0.185E-01    0.920E-01
DAV:  10    -0.984342838948E+03    0.13838E-03   -0.76598E-04   424   0.888E-02    0.804E-01
DAV:  11    -0.984343583285E+03   -0.74434E-03   -0.83363E-03   616   0.239E-01    0.407E-01
DAV:  12    -0.984344508524E+03   -0.92524E-03   -0.96758E-03   632   0.211E-01    0.215E-01
DAV:  13    -0.984344596547E+03   -0.88023E-04   -0.47287E-04   360   0.744E-02
   1 F= -.98434460E+03 E0= -.98434460E+03  d E =-.525584E-22

  free  energy   TOTEN  =      -984.34459655 eV
  energy  without entropy=     -984.34459655  energy(sigma->0) =     -984.34459655
```

At this charge every ion could keep its nominal one. It started from PET-MAD's structure, slightly shaken. In 36 steps F fell by 2.41 eV, E0 ended at −984.3446 eV, and the largest force ended at 0.053 eV/Å. Its electrons are even in number, and this run had no unpaired spins. The relaxation and the second sampling of k took 57 min of wall time on 16 CPU cores.

Its atoms are Li 1 to 4, Cl 5 to 8, Ge 9 to 20, Se 21 to 57, Y 58 to 61 and La 62 to 65. These are the relaxed atoms nearest to the defect, and any others that moved far.

| Atom | From the defect (Å) | Offset x, y, z (Å) | Moved (Å) |
|---|---|---|---|
| Se57 (the defect's) | 0.00 | 0.00 0.00 0.00 |  |
| Se25 | 2.33 | 1.31 1.63 1.03 | 0.99 |
| Li1 | 2.56 | −0.94 −0.67 2.29 | 1.73 |
| Se52 | 3.73 | −1.42 3.39 −0.61 | 0.12 |
| Se40 | 3.86 | 1.81 2.10 −2.68 | 0.30 |
| Se56 | 3.89 | 3.87 0.00 −0.46 | 0.07 |
| Ge15 | 3.96 | 2.09 3.31 −0.58 | 0.54 |
| Cl5 | 4.47 | −0.69 0.21 4.41 | 0.75 |
| Cl8 | 4.57 | −2.59 −2.26 3.02 | 0.29 |
| Se33 | 4.71 | −1.29 3.30 3.10 | 0.09 |
| Se50 | 4.80 | −4.66 1.04 −0.52 | 0.04 |
| Ge20 | 4.93 | −3.73 3.17 −0.55 | 0.10 |
| Se37 | 5.16 | 3.88 −0.02 3.41 | 0.07 |
| Ge10 | 5.24 | 2.48 3.32 3.21 | 0.35 |
| Li2 | 5.67 | −2.88 −0.58 4.85 | 0.37 |
| Cl6 | 5.77 | 0.36 −3.41 4.64 | 0.56 |
| Se47 | 5.86 | 4.38 3.87 −0.39 | 0.45 |
| Li4 | 5.95 | −0.10 −1.49 5.76 | 0.89 |
| La63 | 6.91 | −2.21 −4.31 4.92 | 0.31 |
| Se48 | 7.22 | 4.79 3.97 3.65 | 0.45 |
| Cl7 | 7.35 | −2.17 −2.10 6.70 | 0.48 |
| Li3 | 7.67 | 5.51 1.41 5.14 | 0.54 |

These pairs are much closer than any of their kind in the perfect crystal: Se–Se at 2.33 Å.

VASP's levels round the last filled one were these, in eV.

```
 k-point     1 :       0.1880   -0.1470   -0.4170
  band No.  band energies     occupation
    191       0.7654      2.00000
    192       0.8269      2.00000
    193       0.8911      2.00000
    194       1.0191      2.00000
    195       1.4090      2.00000
    196       1.8462      2.00000
    197       2.7312      0.00000
    198       2.7490      0.00000
    199       2.9406      0.00000
    200       2.9739      0.00000
    201       3.0418      0.00000
    202       3.0932      0.00000
```

The mean potential at the atoms differs from the perfect cell's so that −0.142 eV is added to each, and the perfect cell's highest filled level, 0.836 eV, is taken away. The shares are from VASP's projections on the atoms.

| Band | Level (eV) | Filling | Atoms spanned | Largest shares |
|---|---|---|---|---|
| 195 | 0.43 | 1.00 | 9.3 | Ge10 19%, Se57 17%, Se48 16% |
| 196 | 0.87 | 1.00 | 2.2 | Se57 64%, Se25 19% |
| 197 | 1.75 | 0.00 | 32.4 | Ge18 6%, Ge12 6%, Se39 5% |

VASP's potentials at the atoms were these, in eV.

```
       1 -29.7478       2 -30.0204       3 -30.4021       4 -30.0621       5 -96.3898
       6 -96.6112       7 -96.9830       8 -96.8549       9 -39.6318      10 -38.7313
      11 -39.8248      12 -39.8065      13 -39.9717      14 -39.8216      15 -39.5688
      16 -39.7777      17 -39.7847      18 -39.9313      19 -39.8183      20 -39.8462
      21 -61.2464      22 -60.5762      23 -61.3071      24 -61.3150      25 -61.0756
      26 -61.2264      27 -60.3603      28 -60.7218      29 -60.3611      30 -60.3959
      31 -60.3785      32 -60.3430      33 -60.4581      34 -60.5369      35 -60.5203
      36 -60.5788      37 -60.2448      38 -60.2801      39 -61.3180      40 -61.1278
      41 -61.1685      42 -61.2349      43 -61.2084      44 -61.3227      45 -60.6067
      46 -60.4343      47 -60.3005      48 -60.0152      49 -60.5118      50 -60.4203
      51 -60.6319      52 -60.5097      53 -60.4665      54 -60.4333      55 -60.5144
      56 -60.3742      57 -59.5358      58 -43.5417      59 -43.3716      60 -43.3087
      61 -43.3292      62-108.1152      63-108.2753      64-107.9290      65-107.9695
```

The point-charge model gives +0.651 eV for the images. Beyond 6.09 Å the 38 far atoms' potentials differ from the model's by −0.215 V, with a scatter of 0.151 V. So E_corr = 0.651 − (−2)(−0.215) = +0.221 eV.

E_defect − E_perfect = −984.3446 − (−975.3983) = −8.946 eV.

With the second sampling of k the same atoms gave this.

```
   1 F= -.98395933E+03 E0= -.98395933E+03  d E =-.237687E-14
```

There the difference is −983.9593 − (−974.9118) = −9.048 eV. The error bar is √(0.101² + 0.302² + 0.002²), which is rounded to 0.32 eV.

Against the pure elements, with E_F = 0, E_f = −8.946 + (0.221) − (−14.157) + (−2)(0.750) = 3.93 ± 0.32 eV. It becomes 3.93 − (−0.12) = 4.05 eV when Cl-rich and 3.93 − (−0.35) = 4.28 eV when Cl-poor.

##### Charge −2, another start, started in void 1, away from the host's anions

VASP printed this energy after each step of the relaxation, in eV, and then these last iterations.

```
   1 F= -.98134866E+03 E0= -.98133553E+03  d E =-.262625E-01
   1 F= -.98132096E+03 E0= -.98130749E+03  d E =-.981321E+03
   2 F= -.98141452E+03 E0= -.98140107E+03  d E =-.981415E+03
   3 F= -.98139332E+03 E0= -.98137975E+03  d E =-.981393E+03
   4 F= -.98144490E+03 E0= -.98143154E+03  d E =-.981445E+03
   5 F= -.98140686E+03 E0= -.98139338E+03  d E =-.981407E+03
   6 F= -.98145152E+03 E0= -.98143814E+03  d E =-.981452E+03
   7 F= -.98145329E+03 E0= -.98143991E+03  d E =-.981453E+03
   8 F= -.98145381E+03 E0= -.98144048E+03  d E =-.981454E+03
   9 F= -.98141665E+03 E0= -.98140411E+03  d E =-.981417E+03
  10 F= -.98146382E+03 E0= -.98145067E+03  d E =-.981464E+03
  11 F= -.98144175E+03 E0= -.98142862E+03  d E =-.981442E+03
  12 F= -.98146437E+03 E0= -.98145095E+03  d E =-.981464E+03
  13 F= -.98146585E+03 E0= -.98145293E+03  d E =-.981466E+03
  14 F= -.98143553E+03 E0= -.98142314E+03  d E =-.981436E+03
  15 F= -.98121101E+03 E0= -.98120453E+03  d E =-.981211E+03
  16 F= -.98128476E+03 E0= -.98127548E+03  d E =-.981285E+03
  17 F= -.98136426E+03 E0= -.98135515E+03  d E =-.981364E+03
   1 F= -.98139446E+03 E0= -.98138631E+03  d E =-.162972E-01
   1 F= -.98143311E+03 E0= -.98142685E+03  d E =-.981433E+03
   2 F= -.98177287E+03 E0= -.98176904E+03  d E =-.981773E+03
   3 F= -.98204403E+03 E0= -.98204323E+03  d E =-.982044E+03
   4 F= -.98232289E+03 E0= -.98232288E+03  d E =-.982323E+03
   5 F= -.98256804E+03 E0= -.98256804E+03  d E =-.982568E+03
   6 F= -.98264117E+03 E0= -.98264117E+03  d E =-.982641E+03
   7 F= -.98283165E+03 E0= -.98283165E+03  d E =-.982832E+03
   8 F= -.98296976E+03 E0= -.98296976E+03  d E =-.982970E+03
   9 F= -.98308485E+03 E0= -.98308485E+03  d E =-.983085E+03
  10 F= -.98317820E+03 E0= -.98317820E+03  d E =-.983178E+03
  11 F= -.98320678E+03 E0= -.98320678E+03  d E =-.983207E+03
  12 F= -.98329073E+03 E0= -.98329073E+03  d E =-.983291E+03
  13 F= -.98335256E+03 E0= -.98335256E+03  d E =-.983353E+03
  14 F= -.98339780E+03 E0= -.98339780E+03  d E =-.983398E+03
  15 F= -.98338150E+03 E0= -.98338150E+03  d E =-.983382E+03
  16 F= -.98343772E+03 E0= -.98343772E+03  d E =-.983438E+03
  17 F= -.98344585E+03 E0= -.98344585E+03  d E =-.983446E+03
  18 F= -.98347068E+03 E0= -.98347068E+03  d E =-.983471E+03
  19 F= -.98345663E+03 E0= -.98345663E+03  d E =-.983457E+03
  20 F= -.98348348E+03 E0= -.98348348E+03  d E =-.983483E+03
  21 F= -.98344453E+03 E0= -.98344453E+03  d E =-.983445E+03
  22 F= -.98348901E+03 E0= -.98348901E+03  d E =-.983489E+03
  23 F= -.98348282E+03 E0= -.98348282E+03  d E =-.983483E+03
  24 F= -.98349163E+03 E0= -.98349163E+03  d E =-.983492E+03
  25 F= -.98348064E+03 E0= -.98348064E+03  d E =-.983481E+03
  26 F= -.98349304E+03 E0= -.98349304E+03  d E =-.983493E+03
  27 F= -.98348051E+03 E0= -.98348051E+03  d E =-.983481E+03
  28 F= -.98348991E+03 E0= -.98348991E+03  d E =-.983490E+03
  29 F= -.98344392E+03 E0= -.98344392E+03  d E =-.983444E+03
   1 F= -.98349150E+03 E0= -.98349150E+03  d E =-.709629E-17

       N       E                     dE             d eps       ncg     rms          rms(c)
DAV:   1    -0.983491458520E+03   -0.98349E+03   -0.53832E-04   256   0.146E-01    0.111E-02
DAV:   2    -0.983491481952E+03   -0.23432E-04   -0.24381E-04   232   0.109E-01    0.122E-02
DAV:   3    -0.983491496986E+03   -0.15034E-04   -0.15587E-04   232   0.734E-02
   1 F= -.98349150E+03 E0= -.98349150E+03  d E =-.709629E-17

  free  energy   TOTEN  =      -983.49149699 eV
  energy  without entropy=     -983.49149699  energy(sigma->0) =     -983.49149699
```

At this charge every ion could keep its nominal one. It started from the perfect crystal's positions, slightly shaken. In 49 steps F fell by 2.14 eV, E0 ended at −983.4915 eV, and the largest force ended at 0.147 eV/Å. Its electrons are even in number, and this run had no unpaired spins. The last 31 of those steps, a run of their own, and the second sampling of k took 79 min of wall time on 16 CPU cores.

Its atoms are Li 1 to 4, Cl 5 to 8, Ge 9 to 20, Se 21 to 57, Y 58 to 61 and La 62 to 65. These are the relaxed atoms nearest to the defect, and any others that moved far.

| Atom | From the defect (Å) | Offset x, y, z (Å) | Moved (Å) |
|---|---|---|---|
| Se57 (the defect's) | 0.00 | 0.00 0.00 0.00 |  |
| Se47 | 2.44 | −1.51 −1.92 0.00 | 0.34 |
| Se42 | 2.94 | 1.35 −1.76 1.94 | 0.21 |
| Se23 | 2.96 | 1.32 −1.72 −2.02 | 0.24 |
| Se53 | 3.42 | 3.34 0.70 −0.09 | 0.09 |
| Ge20 | 3.65 | 2.12 −2.97 −0.06 | 0.27 |
| Se48 | 4.73 | −1.64 −2.05 3.94 | 0.10 |
| Ge15 | 4.73 | −3.79 −2.83 −0.07 | 0.18 |
| La65 | 4.79 | −1.05 −4.24 −1.97 | 0.30 |
| Se30 | 4.83 | −1.60 −2.13 −4.03 | 0.16 |
| La64 | 4.86 | −0.97 −4.29 2.05 | 0.18 |
| Li1 | 5.10 | −0.68 2.93 4.12 | 0.10 |
| Se46 | 5.11 | −5.05 −0.76 −0.07 | 0.16 |
| Se54 | 5.16 | 3.45 0.61 3.79 | 0.07 |
| Se25 | 6.45 | −4.32 −4.26 2.18 | 0.34 |
| Se40 | 6.50 | −4.41 −4.17 −2.31 | 0.35 |

These pairs are much closer than any of their kind in the perfect crystal: Se–Se at 2.44 Å.

VASP's levels round the last filled one were these, in eV.

```
 k-point     1 :       0.1880   -0.1470   -0.4170
  band No.  band energies     occupation
    191       0.7600      2.00000
    192       0.8832      2.00000
    193       0.9383      2.00000
    194       1.3536      2.00000
    195       1.6584      2.00000
    196       1.8743      2.00000
    197       2.7821      0.00000
    198       2.9370      0.00000
    199       3.0270      0.00000
    200       3.0825      0.00000
    201       3.1355      0.00000
    202       3.1841      0.00000
```

The mean potential at the atoms differs from the perfect cell's so that −0.151 eV is added to each, and the perfect cell's highest filled level, 0.836 eV, is taken away. The shares are from VASP's projections on the atoms.

| Band | Level (eV) | Filling | Atoms spanned | Largest shares |
|---|---|---|---|---|
| 194 | 0.37 | 1.00 | 5.2 | Se57 42%, Ge15 8%, Se25 5% |
| 195 | 0.67 | 1.00 | 3.1 | Se57 56%, Se47 7%, Ge13 4% |
| 196 | 0.89 | 1.00 | 7.6 | Se57 27%, Ge15 13%, Se25 12% |
| 197 | 1.79 | 0.00 | 22.2 | Ge17 8%, Ge12 8%, Se21 8% |

VASP's potentials at the atoms were these, in eV.

```
       1 -30.6344       2 -30.2200       3 -30.2064       4 -30.5372       5 -96.5985
       6 -97.2510       7 -97.0926       8 -97.1217       9 -39.7544      10 -39.6751
      11 -39.8350      12 -39.7497      13 -39.4309      14 -39.7503      15 -38.9590
      16 -39.6017      17 -39.7835      18 -39.7585      19 -39.3638      20 -39.7354
      21 -61.1953      22 -60.9777      23 -61.1741      24 -61.1309      25 -60.6189
      26 -61.2613      27 -60.7594      28 -60.8292      29 -60.4282      30 -60.2664
      31 -60.1976      32 -60.3764      33 -60.2964      34 -60.4626      35 -60.5094
      36 -60.4319      37 -60.1960      38 -60.2869      39 -61.2311      40 -60.5377
      41 -61.0350      42 -61.1887      43 -61.2276      44 -61.1807      45 -60.4685
      46 -60.1663      47 -60.5288      48 -60.4151      49 -60.2588      50 -60.3303
      51 -60.3555      52 -60.4425      53 -60.4149      54 -60.4431      55 -60.3535
      56 -60.3776      57 -59.7597      58 -43.3980      59 -43.3678      60 -43.3436
      61 -43.2759      62-108.0986      63-108.5316      64-108.0744      65-107.8616
```

The point-charge model gives +0.651 eV for the images. Beyond 6.09 Å the 40 far atoms' potentials differ from the model's by −0.265 V, with a scatter of 0.144 V. So E_corr = 0.651 − (−2)(−0.265) = +0.121 eV.

E_defect − E_perfect = −983.4915 − (−975.3983) = −8.093 eV.

With the second sampling of k the same atoms gave this.

```
   1 F= -.98328478E+03 E0= -.98328478E+03  d E =-.270257E-16
```

There the difference is −983.2848 − (−974.9118) = −8.373 eV. The error bar is √(0.280² + 0.288² + 0.007²), which is rounded to 0.40 eV.

Against the pure elements, with E_F = 0, E_f = −8.093 + (0.121) − (−14.157) + (−2)(0.750) = 4.69 ± 0.40 eV. It becomes 4.69 − (−0.12) = 4.80 eV when Cl-rich and 4.69 − (−0.35) = 5.04 eV when Cl-poor. The first start shown for this charge has a formation energy lower by 0.753 eV, and that one counts.

##### Its transition levels

Its lowest states cross where E_F = (2.68 − (1.79))/1 = 0.89 eV, from 0 to −1.

#### The Se-on-Ge antisite, on site Ge7

##### Charge +2

VASP printed this energy after each step of the relaxation, in eV, and then these last iterations.

```
   1 F= -.97496764E+03 E0= -.97496755E+03  d E =-.180004E-03
   1 F= -.97496974E+03 E0= -.97496974E+03  d E =-.974970E+03
   2 F= -.97553943E+03 E0= -.97553943E+03  d E =-.975539E+03
   3 F= -.97563836E+03 E0= -.97563836E+03  d E =-.975638E+03
   4 F= -.97602469E+03 E0= -.97602469E+03  d E =-.976025E+03
   5 F= -.97608288E+03 E0= -.97608288E+03  d E =-.976083E+03
   6 F= -.97622140E+03 E0= -.97622140E+03  d E =-.976221E+03
   7 F= -.97623893E+03 E0= -.97623893E+03  d E =-.976239E+03
   8 F= -.97629868E+03 E0= -.97629868E+03  d E =-.976299E+03
   9 F= -.97629841E+03 E0= -.97629841E+03  d E =-.976298E+03
  10 F= -.97634569E+03 E0= -.97634569E+03  d E =-.976346E+03
  11 F= -.97635839E+03 E0= -.97635839E+03  d E =-.976358E+03
  12 F= -.97638804E+03 E0= -.97638804E+03  d E =-.976388E+03
  13 F= -.97639129E+03 E0= -.97639129E+03  d E =-.976391E+03
  14 F= -.97641088E+03 E0= -.97641088E+03  d E =-.976411E+03
  15 F= -.97641294E+03 E0= -.97641294E+03  d E =-.976413E+03
  16 F= -.97642225E+03 E0= -.97642225E+03  d E =-.976422E+03
  17 F= -.97642463E+03 E0= -.97642463E+03  d E =-.976425E+03
  18 F= -.97642967E+03 E0= -.97642967E+03  d E =-.976430E+03
  19 F= -.97643276E+03 E0= -.97643276E+03  d E =-.976433E+03
  20 F= -.97643641E+03 E0= -.97643641E+03  d E =-.976436E+03
  21 F= -.97644019E+03 E0= -.97644019E+03  d E =-.976440E+03
  22 F= -.97644255E+03 E0= -.97644255E+03  d E =-.976443E+03
  23 F= -.97644491E+03 E0= -.97644491E+03  d E =-.976445E+03
  24 F= -.97644683E+03 E0= -.97644683E+03  d E =-.976447E+03
   1 F= -.97644839E+03 E0= -.97644839E+03  d E =-.706436E-39

       N       E                     dE             d eps       ncg     rms          rms(c)
...
DAV:   6    -0.976446745559E+03    0.33404E-04   -0.66652E-03   744   0.201E-01    0.243E-01
DAV:   7    -0.976447451781E+03   -0.70622E-03   -0.32649E-03   592   0.147E-01    0.809E-02
DAV:   8    -0.976447697205E+03   -0.24542E-03   -0.90925E-04   448   0.905E-02    0.812E-02
DAV:   9    -0.976447905915E+03   -0.20871E-03   -0.41146E-04   328   0.511E-02    0.406E-02
DAV:  10    -0.976448288019E+03   -0.38210E-03   -0.80427E-04   336   0.819E-02    0.256E-02
DAV:  11    -0.976448389869E+03   -0.10185E-03   -0.10074E-03   368   0.111E-01
   1 F= -.97644839E+03 E0= -.97644839E+03  d E =-.706436E-39

  free  energy   TOTEN  =      -976.44838987 eV
  energy  without entropy=     -976.44838987  energy(sigma->0) =     -976.44838987
```

It started from the perfect crystal's positions, slightly shaken. In 26 steps F fell by 1.48 eV, E0 ended at −976.4484 eV, and the largest force ended at 0.043 eV/Å. Its electrons are even in number, and this run had no unpaired spins. The relaxation and the second sampling of k took 44 min of wall time on 16 CPU cores.

Its atoms are Li 1 to 4, Cl 5 to 8, Ge 9 to 19, Se 20 to 56, Y 57 to 60 and La 61 to 64. These are the relaxed atoms nearest to the defect, and any others that moved far.

| Atom | From the defect (Å) | Offset x, y, z (Å) | Moved (Å) |
|---|---|---|---|
| Se20 (the defect's) | 0.00 | 0.00 0.00 0.00 | 0.28 |
| Se47 | 2.34 | 2.30 0.44 0.15 | 0.28 |
| Se46 | 2.37 | −0.87 2.20 −0.18 | 0.16 |
| Se40 | 2.46 | −0.27 −1.33 −2.05 | 0.10 |
| Se25 | 3.39 | 0.15 −2.16 2.61 | 1.17 |
| Se52 | 3.52 | −3.51 −0.24 −0.03 | 0.03 |
| Ge15 | 3.89 | 0.28 0.18 −3.88 | 0.06 |
| Se56 | 3.91 | 1.63 −3.55 0.09 | 0.09 |
| La64 | 4.08 | 3.14 −1.77 −1.92 | 0.08 |
| Y59 | 4.09 | −3.10 1.93 1.85 | 0.05 |
| Ge10 | 4.11 | 0.27 −0.30 4.09 | 0.47 |
| Y60 | 4.21 | −3.18 1.91 −1.98 | 0.06 |
| Se27 | 4.26 | −0.86 1.79 3.76 | 0.37 |
| La63 | 4.27 | 3.22 −1.81 2.15 | 0.19 |
| Se48 | 4.80 | 2.50 0.44 4.07 | 0.34 |
| Se37 | 5.96 | 1.51 −3.46 4.61 | 0.72 |
| Se22 | 6.24 | −0.52 −1.36 6.07 | 0.38 |
| Li3 | 6.99 | 3.69 −1.32 5.79 | 1.35 |

These pairs are much closer than any of their kind in the perfect crystal: Se–Se at 2.34 Å, Se–Se at 2.37 Å, Se–Se at 2.46 Å and Se–Se at 2.74 Å.

VASP's levels round the last filled one were these, in eV.

```
 k-point     1 :       0.1880   -0.1470   -0.4170
  band No.  band energies     occupation
    187       0.3810      2.00000
    188       0.4321      2.00000
    189       0.4803      2.00000
    190       0.5450      2.00000
    191       0.6710      2.00000
    192       0.7493      2.00000
    193       1.9073      0.00000
    194       2.2559      0.00000
    195       2.4538      0.00000
    196       2.6297      0.00000
    197       2.7404      0.00000
    198       2.8431      0.00000
```

The mean potential at the atoms differs from the perfect cell's so that +0.076 eV is added to each, and the perfect cell's highest filled level, 0.836 eV, is taken away. The shares are from VASP's projections on the atoms.

| Band | Level (eV) | Filling | Atoms spanned | Largest shares |
|---|---|---|---|---|
| 192 | −0.01 | 1.00 | 6 | Se32 30%, Se31 25%, Se49 7% |
| 193 | 1.15 | 0.00 | 9.8 | Se20 19%, Se40 18%, Se37 11% |
| 194 | 1.50 | 0.00 | 10.5 | Se37 22%, Ge12 11%, Se25 11% |

VASP's potentials at the atoms were these, in eV.

```
       1 -30.3114       2 -29.9114       3 -30.4801       4 -30.3270       5 -96.3056
       6 -97.0512       7 -96.9502       8 -96.9362       9 -39.8405      10 -39.8690
      11 -39.9448      12 -40.1368      13 -39.8510      14 -39.7682      15 -39.8556
      16 -39.9123      17 -39.9132      18 -39.8529      19 -39.8932      20 -63.6244
      21 -61.5073      22 -61.2025      23 -61.2899      24 -61.2595      25 -61.3075
      26 -61.4955      27 -60.9271      28 -60.8552      29 -60.5929      30 -60.4352
      31 -60.4186      32 -60.3506      33 -60.5738      34 -60.4890      35 -60.5481
      36 -60.5342      37 -62.0107      38 -61.0902      39 -61.3620      40 -61.7887
      41 -61.2090      42 -61.3758      43 -61.3787      44 -61.3656      45 -60.6245
      46 -61.2531      47 -61.1883      48 -60.5724      49 -60.4201      50 -60.4465
      51 -60.5294      52 -60.6064      53 -60.5693      54 -60.6543      55 -60.5785
      56 -60.5726      57 -43.4944      58 -43.5227      59 -43.6495      60 -43.4523
      61-108.2583      62-108.5426      63-108.3033      64-108.1961
```

Se37, 6.0 Å away, lies 1.7 V from the far atoms' median. So the alignment leaves out Ge12 and Se38.

The point-charge model gives +0.651 eV for the images. Beyond 6.09 Å the 33 remaining far atoms' potentials differ from the model's by +0.112 V, with a scatter of 0.108 V. So E_corr = 0.651 − (+2)(0.112) = +0.426 eV.

E_defect − E_perfect = −976.4484 − (−975.3983) = −1.050 eV.

With the second sampling of k the same atoms gave this.

```
   1 F= -.97603183E+03 E0= -.97603183E+03  d E =-.870455E-14
```

There the difference is −976.0318 − (−974.9118) = −1.120 eV. The error bar is √(0.070² + 0.216² + 0.002²), which is rounded to 0.23 eV.

Against the pure elements, with E_F = 0, E_f = −1.050 + (0.426) + (−13.784) − (−14.157) + (+2)(0.750) = 1.25 ± 0.23 eV. It becomes 1.25 + (−0.46) − (−0.12) = 0.91 eV when Cl-rich and 1.25 + (0.01) − (−0.35) = 1.61 eV when Cl-poor.

##### Charge +1

VASP printed this energy after each step of the relaxation, in eV, and then these last iterations.

```
   1 F= -.97417859E+03 E0= -.97417859E+03  d E =-.138495E-15  mag=     1.0000
   1 F= -.97439917E+03 E0= -.97439917E+03  d E =-.974399E+03  mag=     1.0000
   2 F= -.97471063E+03 E0= -.97471063E+03  d E =-.974711E+03  mag=     1.0000
   3 F= -.97470761E+03 E0= -.97470761E+03  d E =-.974708E+03  mag=     1.0000
   4 F= -.97488034E+03 E0= -.97488034E+03  d E =-.974880E+03  mag=     1.0000
   5 F= -.97488805E+03 E0= -.97488805E+03  d E =-.974888E+03  mag=     1.0000
   6 F= -.97492775E+03 E0= -.97492775E+03  d E =-.974928E+03  mag=     1.0000
   7 F= -.97493818E+03 E0= -.97493818E+03  d E =-.974938E+03  mag=     1.0000
   8 F= -.97495849E+03 E0= -.97495849E+03  d E =-.974958E+03  mag=     1.0000
   9 F= -.97496337E+03 E0= -.97496337E+03  d E =-.974963E+03  mag=     1.0000
  10 F= -.97497376E+03 E0= -.97497376E+03  d E =-.974974E+03  mag=     1.0000
  11 F= -.97497767E+03 E0= -.97497767E+03  d E =-.974978E+03  mag=     1.0000
  12 F= -.97498277E+03 E0= -.97498277E+03  d E =-.974983E+03  mag=     1.0000
  13 F= -.97498836E+03 E0= -.97498836E+03  d E =-.974988E+03  mag=     1.0000
  14 F= -.97499562E+03 E0= -.97499562E+03  d E =-.974996E+03  mag=     1.0000
  15 F= -.97500057E+03 E0= -.97500057E+03  d E =-.975001E+03  mag=     1.0000
  16 F= -.97500354E+03 E0= -.97500354E+03  d E =-.975004E+03  mag=     1.0000
  17 F= -.97500653E+03 E0= -.97500653E+03  d E =-.975007E+03  mag=     1.0000
  18 F= -.97500836E+03 E0= -.97500836E+03  d E =-.975008E+03  mag=     1.0000
   1 F= -.97500934E+03 E0= -.97500934E+03  d E =-.148237E-59  mag=     1.0000

       N       E                     dE             d eps       ncg     rms          rms(c)
...
DAV:   2    -0.975070642636E+03    0.10124E+00   -0.59688E-01  1224   0.231E+00    0.126E+00
DAV:   3    -0.975011356191E+03    0.59286E-01   -0.14986E-01  1168   0.106E+00    0.476E-01
DAV:   4    -0.975008971352E+03    0.23848E-02   -0.88309E-02  1232   0.645E-01    0.384E-01
DAV:   5    -0.975009783930E+03   -0.81258E-03   -0.14594E-02  1288   0.307E-01    0.289E-01
DAV:   6    -0.975009332256E+03    0.45167E-03   -0.38842E-03  1320   0.174E-01    0.121E-01
DAV:   7    -0.975009343427E+03   -0.11171E-04   -0.85121E-04   880   0.878E-02
   1 F= -.97500934E+03 E0= -.97500934E+03  d E =-.148237E-59  mag=     1.0000

  free  energy   TOTEN  =      -975.00934343 eV
  energy  without entropy=     -975.00934343  energy(sigma->0) =     -975.00934343
```

It started from the perfect crystal's positions, slightly shaken. In 20 steps F fell by 0.83 eV, E0 ended at −975.0093 eV, and the largest force ended at 0.059 eV/Å. The cell's moment is 1.00 μB. The relaxation and the second sampling of k took 93 min of wall time on 16 CPU cores.

Its atoms are Li 1 to 4, Cl 5 to 8, Ge 9 to 19, Se 20 to 56, Y 57 to 60 and La 61 to 64. These are the relaxed atoms nearest to the defect, and any others that moved far or hold much spin, with the moments that VASP found in their spheres.

| Atom | From the defect (Å) | Offset x, y, z (Å) | Moved (Å) | Moment (μB) |
|---|---|---|---|---|
| Se20 (the defect's) | 0.00 | 0.00 0.00 0.00 | 0.27 | 0.00 |
| Se47 | 2.35 | 2.30 0.45 0.17 | 0.27 | 0.01 |
| Se46 | 2.37 | −0.86 2.21 −0.18 | 0.20 | 0.01 |
| Se40 | 2.49 | −0.24 −1.37 −2.06 | 0.13 | 0.03 |
| Se25 | 3.14 | 0.02 −1.95 2.47 | 0.84 | 0.19 |
| Se52 | 3.50 | −3.49 −0.28 −0.05 | 0.03 | 0.00 |
| Ge15 | 3.89 | 0.28 0.16 −3.88 | 0.06 | 0.00 |
| Se56 | 3.96 | 1.67 −3.59 0.12 | 0.07 | 0.00 |
| Y59 | 4.02 | −3.04 1.87 1.85 | 0.10 | 0.00 |
| La64 | 4.08 | 3.15 −1.76 −1.90 | 0.05 | 0.00 |
| Ge10 | 4.12 | 0.28 −0.28 4.11 | 0.41 | 0.00 |
| Y60 | 4.19 | −3.17 1.90 −1.98 | 0.07 | 0.00 |
| La63 | 4.24 | 3.18 −1.78 2.16 | 0.13 | 0.00 |
| Se27 | 4.30 | −0.84 1.83 3.81 | 0.30 | 0.02 |
| Se48 | 4.94 | 2.53 0.35 4.22 | 0.47 | 0.00 |
| Se37 | 5.79 | 1.69 −3.65 4.17 | 0.24 | 0.23 |
| Se22 | 6.24 | −0.51 −1.38 6.06 | 0.34 | 0.00 |
| Li3 | 7.04 | 3.50 −2.02 5.77 | 0.67 | 0.00 |

These pairs are much closer than any of their kind in the perfect crystal: Se–Se at 2.35 Å, Se–Se at 2.37 Å, Se–Se at 2.49 Å and Se–Se at 2.93 Å.

VASP's levels round the last filled one were these, in eV.

```
 spin component 1
 k-point     1 :       0.1880   -0.1470   -0.4170
  band No.  band energies     occupation
    188       0.4602      1.00000
    189       0.4915      1.00000
    190       0.5923      1.00000
    191       0.7268      1.00000
    192       0.7618      1.00000
    193       1.0039      1.00000
    194       2.0647      0.00000
    195       2.5563      0.00000
    196       2.6556      0.00000
    197       2.7688      0.00000
    198       2.8791      0.00000
    199       2.9159      0.00000
 spin component 2
 k-point     1 :       0.1880   -0.1470   -0.4170
  band No.  band energies     occupation
    187       0.4355      1.00000
    188       0.4923      1.00000
    189       0.5635      1.00000
    190       0.6584      1.00000
    191       0.7365      1.00000
    192       0.7710      1.00000
    193       1.5658      0.00000
    194       2.1544      0.00000
    195       2.5738      0.00000
    196       2.6688      0.00000
    197       2.7802      0.00000
    198       2.8981      0.00000
```

The mean potential at the atoms differs from the perfect cell's so that +0.026 eV is added to each, and the perfect cell's highest filled level, 0.836 eV, is taken away. The shares are from VASP's projections on the atoms.

| Spin | Band | Level (eV) | Filling | Atoms spanned | Largest shares |
|---|---|---|---|---|---|
| up | 193 | 0.19 | 1.00 | 6.5 | Se37 27%, Se25 22%, Se38 16% |
| up | 194 | 1.26 | 0.00 | 6.5 | Se20 30%, Se40 21%, Se46 8% |
| down | 192 | −0.04 | 1.00 | 5.6 | Se29 34%, Se48 22%, Se30 8% |
| down | 193 | 0.76 | 0.00 | 7.4 | Se37 28%, Se25 18%, Se38 10% |
| down | 194 | 1.34 | 0.00 | 8.4 | Se20 26%, Se40 17%, Se25 10% |

VASP's potentials at the atoms were these, in eV.

```
       1 -30.3606       2 -29.9644       3 -30.4463       4 -30.3784       5 -96.3517
       6 -97.0686       7 -96.9700       8 -96.9703       9 -39.7829      10 -39.7536
      11 -39.8363      12 -39.9557      13 -39.9027      14 -39.7823      15 -39.8522
      16 -39.9228      17 -39.9094      18 -39.8559      19 -39.9383      20 -63.5916
      21 -61.4312      22 -61.0441      23 -61.3308      24 -61.2764      25 -61.0167
      26 -61.3760      27 -60.8761      28 -60.8294      29 -60.4771      30 -60.4264
      31 -60.3991      32 -60.3521      33 -60.5337      34 -60.4766      35 -60.4806
      36 -60.5556      37 -61.0944      38 -60.4724      39 -61.2925      40 -61.7099
      41 -61.2012      42 -61.3661      43 -61.3563      44 -61.3689      45 -60.6389
      46 -61.2396      47 -61.1761      48 -60.5129      49 -60.4583      50 -60.4637
      51 -60.5761      52 -60.6541      53 -60.5731      54 -60.5900      55 -60.5515
      56 -60.5578      57 -43.4860      58 -43.4564      59 -43.6017      60 -43.4779
      61-108.1628      62-108.5506      63-108.1528      64-108.1683
```

The point-charge model gives +0.163 eV for the images. Beyond 6.09 Å the 35 far atoms' potentials differ from the model's by +0.037 V, with a scatter of 0.077 V. So E_corr = 0.163 − (+1)(0.037) = +0.126 eV.

E_defect − E_perfect = −975.0093 − (−975.3983) = 0.389 eV.

With the second sampling of k the same atoms gave this.

```
   1 F= -.97461861E+03 E0= -.97461861E+03  d E =-.146896E-51  mag=     1.0000
```

There the difference is −974.6186 − (−974.9118) = 0.293 eV. The error bar is √(0.096² + 0.077² + 0.001²), which is rounded to 0.13 eV.

Against the pure elements, with E_F = 0, E_f = 0.389 + (0.126) + (−13.784) − (−14.157) + (+1)(0.750) = 1.64 ± 0.13 eV. It becomes 1.64 + (−0.46) − (−0.12) = 1.30 eV when Cl-rich and 1.64 + (0.01) − (−0.35) = 2.00 eV when Cl-poor.

##### Charge 0

VASP printed this energy after each step of the relaxation, in eV, and then these last iterations.

```
   1 F= -.97367023E+03 E0= -.97367023E+03  d E =-.739159E-16
   1 F= -.97368250E+03 E0= -.97368250E+03  d E =-.973682E+03
   2 F= -.97373577E+03 E0= -.97373577E+03  d E =-.973736E+03
   3 F= -.97373874E+03 E0= -.97373874E+03  d E =-.973739E+03
   4 F= -.97375192E+03 E0= -.97375192E+03  d E =-.973752E+03
   5 F= -.97375060E+03 E0= -.97375060E+03  d E =-.973751E+03
   6 F= -.97375555E+03 E0= -.97375555E+03  d E =-.973756E+03
   7 F= -.97375501E+03 E0= -.97375501E+03  d E =-.973755E+03
   8 F= -.97375671E+03 E0= -.97375671E+03  d E =-.973757E+03
   9 F= -.97375664E+03 E0= -.97375664E+03  d E =-.973757E+03
  10 F= -.97375738E+03 E0= -.97375738E+03  d E =-.973757E+03
   1 F= -.97375730E+03 E0= -.97375730E+03  d E =-.227759E-11

       N       E                     dE             d eps       ncg     rms          rms(c)
DAV:   1    -0.973799376298E+03   -0.97380E+03   -0.10545E+00   456   0.218E+00    0.175E+00
DAV:   2    -0.973771398519E+03    0.27978E-01   -0.15338E-01   616   0.115E+00    0.679E-01
DAV:   3    -0.973757033076E+03    0.14365E-01   -0.42441E-02   576   0.551E-01    0.266E-01
DAV:   4    -0.973757225703E+03   -0.19263E-03   -0.24542E-02   616   0.331E-01    0.197E-01
DAV:   5    -0.973757361220E+03   -0.13552E-03   -0.27788E-03   608   0.145E-01    0.156E-01
DAV:   6    -0.973757299362E+03    0.61858E-04   -0.35706E-04   288   0.626E-02
   1 F= -.97375730E+03 E0= -.97375730E+03  d E =-.227759E-11

  free  energy   TOTEN  =      -973.75729936 eV
  energy  without entropy=     -973.75729936  energy(sigma->0) =     -973.75729936
```

It started from PET-MAD's structure, slightly shaken. In 12 steps F fell by 0.09 eV, E0 ended at −973.7573 eV, and the largest force ended at 0.032 eV/Å. Its electrons are even in number, and this run had no unpaired spins. The relaxation and the second sampling of k took 23 min of wall time on 16 CPU cores.

Its atoms are Li 1 to 4, Cl 5 to 8, Ge 9 to 19, Se 20 to 56, Y 57 to 60 and La 61 to 64. These are the relaxed atoms nearest to the defect, and any others that moved far.

| Atom | From the defect (Å) | Offset x, y, z (Å) | Moved (Å) |
|---|---|---|---|
| Se20 (the defect's) | 0.00 | 0.00 0.00 0.00 | 0.32 |
| Se47 | 2.35 | 2.29 0.50 0.08 | 0.28 |
| Se46 | 2.39 | −0.85 2.23 −0.05 | 0.11 |
| Se40 | 2.66 | −0.20 −1.45 −2.22 | 0.33 |
| Se25 | 2.84 | −0.07 −1.61 2.34 | 0.48 |
| Se52 | 3.50 | −3.49 −0.25 −0.02 | 0.04 |
| Se56 | 3.93 | 1.70 −3.54 0.09 | 0.04 |
| Ge15 | 3.93 | 0.30 0.12 −3.92 | 0.08 |
| Ge10 | 4.03 | 0.31 −0.05 4.02 | 0.17 |
| La64 | 4.05 | 3.12 −1.72 −1.93 | 0.08 |
| Y59 | 4.07 | −3.06 1.91 1.90 | 0.03 |
| Y60 | 4.13 | −3.10 1.93 −1.93 | 0.05 |
| La63 | 4.17 | 3.14 −1.69 2.17 | 0.10 |
| Se27 | 4.46 | −0.89 2.02 3.87 | 0.08 |

These pairs are much closer than any of their kind in the perfect crystal: Se–Se at 2.35 Å, Se–Se at 2.39 Å, Se–Se at 2.66 Å and Se–Se at 2.84 Å.

VASP's levels round the last filled one were these, in eV.

```
 k-point     1 :       0.1880   -0.1470   -0.4170
  band No.  band energies     occupation
    188       0.4984      2.00000
    189       0.6053      2.00000
    190       0.6921      2.00000
    191       0.7211      2.00000
    192       0.8162      2.00000
    193       1.0379      2.00000
    194       2.1391      0.00000
    195       2.5922      0.00000
    196       2.6730      0.00000
    197       2.7868      0.00000
    198       2.9347      0.00000
    199       2.9508      0.00000
```

The mean potential at the atoms differs from the perfect cell's so that −0.023 eV is added to each, and the perfect cell's highest filled level, 0.836 eV, is taken away. The shares are from VASP's projections on the atoms.

| Band | Level (eV) | Filling | Atoms spanned | Largest shares |
|---|---|---|---|---|
| 193 | 0.18 | 1.00 | 8.9 | Se37 22%, Se25 17%, Se38 13% |
| 194 | 1.28 | 0.00 | 6.3 | Se20 32%, Se40 18%, Se25 13% |

E_defect − E_perfect = −973.7573 − (−975.3983) = 1.641 eV.

With the second sampling of k the same atoms gave this.

```
   1 F= -.97343587E+03 E0= -.97343587E+03  d E =-.114063E-11
```

There the difference is −973.4359 − (−974.9118) = 1.476 eV. The error bar is √(0.165² + 0.000²), which is rounded to 0.17 eV.

Against the pure elements, with E_F = 0, E_f = 1.641 + (−13.784) − (−14.157) = 2.01 ± 0.17 eV. It becomes 2.01 + (−0.46) − (−0.12) = 1.68 eV when Cl-rich and 2.01 + (0.01) − (−0.35) = 2.37 eV when Cl-poor.

##### Its transition levels

Its lowest states cross where E_F = (2.01 − (1.25))/2 = 0.38 eV, from +2 to 0.

#### The Se-on-Cl antisite, on site Cl1

##### Charge +1

VASP printed this energy after each step of the relaxation, in eV, and then these last iterations.

```
   1 F= -.98116526E+03 E0= -.98116384E+03  d E =-.283518E-02  mag=     2.0242
   1 F= -.98131884E+03 E0= -.98131410E+03  d E =-.981319E+03  mag=     1.9997
   2 F= -.98148588E+03 E0= -.98148149E+03  d E =-.981486E+03  mag=     2.0008
   3 F= -.98152235E+03 E0= -.98151800E+03  d E =-.981522E+03  mag=     2.0000
   4 F= -.98160164E+03 E0= -.98159744E+03  d E =-.981602E+03  mag=     2.0000
   5 F= -.98166078E+03 E0= -.98166078E+03  d E =-.981661E+03  mag=     2.0002
   6 F= -.98168277E+03 E0= -.98168277E+03  d E =-.981683E+03  mag=     2.0003
   7 F= -.98178129E+03 E0= -.98178129E+03  d E =-.981781E+03  mag=     2.0000
   8 F= -.98180434E+03 E0= -.98180434E+03  d E =-.981804E+03  mag=     2.0000
   9 F= -.98182758E+03 E0= -.98182758E+03  d E =-.981828E+03  mag=     2.0000
  10 F= -.98182641E+03 E0= -.98182641E+03  d E =-.981826E+03  mag=     2.0000
  11 F= -.98184374E+03 E0= -.98184374E+03  d E =-.981844E+03  mag=     2.0000
  12 F= -.98184382E+03 E0= -.98184382E+03  d E =-.981844E+03  mag=     2.0000
  13 F= -.98184848E+03 E0= -.98184848E+03  d E =-.981848E+03  mag=     2.0000
  14 F= -.98184831E+03 E0= -.98184831E+03  d E =-.981848E+03  mag=     2.0000
  15 F= -.98185090E+03 E0= -.98185090E+03  d E =-.981851E+03  mag=     2.0000
   1 F= -.98185094E+03 E0= -.98185094E+03  d E =-.199231E-42  mag=     2.0000

       N       E                     dE             d eps       ncg     rms          rms(c)
...
DAV:   3    -0.981851962285E+03    0.59727E-01   -0.15492E-01  1160   0.109E+00    0.474E-01
DAV:   4    -0.981850479847E+03    0.14824E-02   -0.99651E-02  1144   0.676E-01    0.340E-01
DAV:   5    -0.981851208326E+03   -0.72848E-03   -0.15181E-02  1192   0.334E-01    0.340E-01
DAV:   6    -0.981850949619E+03    0.25871E-03   -0.24645E-03  1312   0.144E-01    0.157E-01
DAV:   7    -0.981850929448E+03    0.20171E-04   -0.22673E-03  1112   0.125E-01    0.579E-02
DAV:   8    -0.981850936039E+03   -0.65910E-05   -0.53478E-04   640   0.865E-02
   1 F= -.98185094E+03 E0= -.98185094E+03  d E =-.199231E-42  mag=     2.0000

  free  energy   TOTEN  =      -981.85093604 eV
  energy  without entropy=     -981.85093604  energy(sigma->0) =     -981.85093604
```

It has 2 holes more than the nominal charges would give. It started from the perfect crystal's positions, with the bonds round one or two ions bent to hold the extra charge, slightly shaken. In 17 steps F fell by 0.69 eV, E0 ended at −981.8509 eV, and the largest force ended at 0.032 eV/Å. The cell's moment is 2.00 μB. The relaxation and the second sampling of k took 56 min of wall time on 16 CPU cores.

Its atoms are Li 1 to 4, Cl 5 to 7, Ge 8 to 19, Se 20 to 56, Y 57 to 60 and La 61 to 64. These are the relaxed atoms nearest to the defect, and any others that moved far or hold much spin, with the moments that VASP found in their spheres.

| Atom | From the defect (Å) | Offset x, y, z (Å) | Moved (Å) | Moment (μB) |
|---|---|---|---|---|
| Se20 (the defect's) | 0.00 | 0.00 0.00 0.00 | 0.94 | 0.69 |
| Li1 | 2.61 | 0.35 −2.30 −1.19 | 0.55 | 0.01 |
| Li4 | 2.81 | 0.33 −1.95 2.00 | 0.33 | 0.01 |
| Se22 | 2.87 | 2.31 1.51 0.80 | 0.15 | 0.15 |
| Se33 | 2.91 | −0.79 2.55 −1.15 | 0.10 | 0.17 |
| Li2 | 2.93 | −2.62 −1.08 0.74 | 0.11 | 0.00 |
| Cl7 | 3.58 | −1.95 −2.78 −1.14 | 0.08 | 0.02 |
| Cl5 | 3.90 | 0.87 −3.75 0.60 | 0.22 | 0.01 |
| Se34 | 3.90 | −0.76 2.63 2.78 | 0.06 | 0.00 |
| Cl6 | 4.06 | −1.82 −2.61 2.51 | 0.33 | 0.00 |
| Ge18 | 4.12 | −3.15 2.43 −1.07 | 0.08 | 0.00 |
| Se31 | 4.19 | −4.04 0.31 −1.08 | 0.03 | 0.01 |
| Se25 | 4.20 | 2.43 1.56 −3.06 | 0.06 | 0.00 |
| Ge9 | 4.26 | 2.87 2.94 −1.13 | 0.08 | 0.00 |

These pairs are much closer than any of their kind in the perfect crystal: Se–Se at 2.87 Å and Se–Se at 2.91 Å.

VASP's levels round the last filled one were these, in eV.

```
 spin component 1
 k-point     1 :       0.1880   -0.1470   -0.4170
  band No.  band energies     occupation
    187       0.5436      1.00000
    188       0.6191      1.00000
    189       0.6921      1.00000
    190       0.7305      1.00000
    191       0.8086      1.00000
    192       0.8888      1.00000
    193       2.5774      0.00000
    194       2.7545      0.00000
    195       2.8358      0.00000
    196       2.9100      0.00000
    197       2.9319      0.00000
    198       2.9603      0.00000
 spin component 2
 k-point     1 :       0.1880   -0.1470   -0.4170
  band No.  band energies     occupation
    185       0.4447      1.00000
    186       0.5203      1.00000
    187       0.6135      1.00000
    188       0.7090      1.00000
    189       0.7716      1.00000
    190       0.8579      1.00000
    191       1.6344      0.00000
    192       1.8039      0.00000
    193       2.6206      0.00000
    194       2.7632      0.00000
    195       2.8621      0.00000
    196       2.9294      0.00000
```

The mean potential at the atoms differs from the perfect cell's so that +0.034 eV is added to each, and the perfect cell's highest filled level, 0.836 eV, is taken away. The shares are from VASP's projections on the atoms.

| Spin | Band | Level (eV) | Filling | Atoms spanned | Largest shares |
|---|---|---|---|---|---|
| up | 192 | 0.09 | 1.00 | 13.2 | Se38 14%, Se37 12%, Se20 12% |
| up | 193 | 1.77 | 0.00 | 28.6 | Se22 7%, Ge9 7%, Se25 6% |
| down | 190 | 0.06 | 1.00 | 7.6 | Se37 25%, Se38 24%, Se56 5% |
| down | 191 | 0.83 | 0.00 | 3.4 | Se20 49%, Se33 22%, Y59 7% |
| down | 192 | 1.00 | 0.00 | 4.1 | Se20 44%, Se22 18%, Se29 8% |

VASP's potentials at the atoms were these, in eV.

```
       1 -31.0422       2 -30.4279       3 -30.2747       4 -31.2636       5 -97.3261
       6 -97.2797       7 -97.2165       8 -39.9450       9 -40.0183      10 -39.8370
      11 -39.8436      12 -39.8311      13 -39.8331      14 -39.8278      15 -39.8119
      16 -39.8202      17 -39.8075      18 -39.9491      19 -39.8668      20 -60.9132
      21 -61.2856      22 -61.6131      23 -61.2149      24 -61.2595      25 -61.3783
      26 -61.3456      27 -60.9745      28 -60.9609      29 -60.5551      30 -60.3231
      31 -60.5035      32 -60.3791      33 -61.1179      34 -60.5287      35 -60.5303
      36 -60.4558      37 -60.3008      38 -60.3027      39 -61.2735      40 -61.2032
      41 -61.2921      42 -61.3360      43 -61.3466      44 -61.2346      45 -60.5431
      46 -60.5695      47 -60.3490      48 -60.5605      49 -60.3712      50 -60.4005
      51 -60.5119      52 -60.5559      53 -60.4899      54 -60.5685      55 -60.3821
      56 -60.4065      57 -43.4676      58 -43.4812      59 -43.6057      60 -43.4005
      61-108.1297      62-108.8481      63-108.1654      64-107.9214
```

The point-charge model gives +0.163 eV for the images. Beyond 6.09 Å the 35 far atoms' potentials differ from the model's by +0.009 V, with a scatter of 0.025 V. So E_corr = 0.163 − (+1)(0.009) = +0.154 eV.

E_defect − E_perfect = −981.8509 − (−975.3983) = −6.453 eV.

With the second sampling of k the same atoms gave this.

```
   1 F= -.98135844E+03 E0= -.98135844E+03  d E =-.150180E-47  mag=     2.0000
```

There the difference is −981.3584 − (−974.9118) = −6.447 eV. The error bar is √(0.006² + 0.025² + 0.002²), which is rounded to 0.03 eV.

Against the pure elements, with E_F = 0, E_f = −6.453 + (0.154) − (−14.157) + (−5.949) + (+1)(0.750) = 2.66 ± 0.03 eV. It becomes 2.66 − (−0.12) + (−1.62) = 1.16 eV when Cl-rich and 2.66 − (−0.35) + (−1.73) = 1.28 eV when Cl-poor.

##### Charge 0

VASP printed this energy after each step of the relaxation, in eV, and then these last iterations.

```
   1 F= -.98021984E+03 E0= -.98021984E+03  d E =-.167635E-11  mag=     1.0000
   1 F= -.98039864E+03 E0= -.98039864E+03  d E =-.980399E+03  mag=     1.0000
   2 F= -.98052606E+03 E0= -.98052606E+03  d E =-.980526E+03  mag=     1.0000
   3 F= -.98060617E+03 E0= -.98060617E+03  d E =-.980606E+03  mag=     1.0000
   4 F= -.98062917E+03 E0= -.98062917E+03  d E =-.980629E+03  mag=     1.0000
   5 F= -.98066809E+03 E0= -.98066809E+03  d E =-.980668E+03  mag=     1.0000
   6 F= -.98069490E+03 E0= -.98069490E+03  d E =-.980695E+03  mag=     1.0000
   7 F= -.98071419E+03 E0= -.98071419E+03  d E =-.980714E+03  mag=     1.0000
   8 F= -.98071910E+03 E0= -.98071910E+03  d E =-.980719E+03  mag=     1.0000
   9 F= -.98072573E+03 E0= -.98072573E+03  d E =-.980726E+03  mag=     1.0000
  10 F= -.98072681E+03 E0= -.98072681E+03  d E =-.980727E+03  mag=     1.0000
  11 F= -.98072972E+03 E0= -.98072972E+03  d E =-.980730E+03  mag=     1.0000
  12 F= -.98073035E+03 E0= -.98073035E+03  d E =-.980730E+03  mag=     1.0000
  13 F= -.98073157E+03 E0= -.98073157E+03  d E =-.980732E+03  mag=     1.0000
   1 F= -.98073102E+03 E0= -.98073102E+03  d E =-.209074E-12  mag=     1.0000

       N       E                     dE             d eps       ncg     rms          rms(c)
...
DAV:   5    -0.980730104543E+03   -0.39764E-03   -0.10747E-02  1272   0.283E-01    0.308E-01
DAV:   6    -0.980730024946E+03    0.79597E-04   -0.24709E-03  1152   0.121E-01    0.136E-01
DAV:   7    -0.980730471153E+03   -0.44621E-03   -0.10375E-03   936   0.964E-02    0.567E-02
DAV:   8    -0.980730626605E+03   -0.15545E-03   -0.29003E-04   504   0.840E-02    0.424E-02
DAV:   9    -0.980730947290E+03   -0.32069E-03   -0.83648E-04   872   0.819E-02    0.309E-02
DAV:  10    -0.980731023720E+03   -0.76429E-04   -0.10395E-04   432   0.602E-02
   1 F= -.98073102E+03 E0= -.98073102E+03  d E =-.209074E-12  mag=     1.0000

  free  energy   TOTEN  =      -980.73102372 eV
  energy  without entropy=     -980.73102372  energy(sigma->0) =     -980.73102372
```

It has 1 hole more than the nominal charges would give. It started from PET-MAD's structure, slightly shaken. In 15 steps F fell by 0.51 eV, E0 ended at −980.7310 eV, and the largest force ended at 0.052 eV/Å. The cell's moment is 1.00 μB. The relaxation and the second sampling of k took 55 min of wall time on 16 CPU cores.

Its atoms are Li 1 to 4, Cl 5 to 7, Ge 8 to 19, Se 20 to 56, Y 57 to 60 and La 61 to 64. These are the relaxed atoms nearest to the defect, and any others that moved far or hold much spin, with the moments that VASP found in their spheres.

| Atom | From the defect (Å) | Offset x, y, z (Å) | Moved (Å) | Moment (μB) |
|---|---|---|---|---|
| Se20 (the defect's) | 0.00 | 0.00 0.00 0.00 | 0.48 | 0.31 |
| Li4 | 2.49 | 0.31 −1.96 1.50 | 0.34 | 0.00 |
| Li1 | 2.49 | 0.30 −1.93 −1.54 | 0.32 | 0.00 |
| Se22 | 2.64 | 1.99 1.74 −0.02 | 0.22 | 0.08 |
| Li2 | 2.68 | −2.59 −0.68 −0.02 | 0.17 | 0.01 |
| Cl6 | 3.64 | −2.00 −2.44 1.81 | 0.18 | 0.01 |
| Cl7 | 3.66 | −2.00 −2.44 −1.86 | 0.20 | 0.01 |
| Se34 | 3.70 | −0.92 2.98 1.99 | 0.08 | 0.00 |
| Se33 | 3.71 | −0.93 2.97 −2.02 | 0.07 | 0.00 |
| Cl5 | 3.79 | 0.69 −3.73 −0.03 | 0.17 | 0.01 |
| Ge8 | 4.59 | 2.67 3.23 1.89 | 0.11 | 0.04 |
| Se32 | 4.60 | −4.16 0.64 1.85 | 0.03 | 0.00 |
| Ge9 | 4.60 | 2.66 3.23 −1.92 | 0.11 | 0.04 |
| Se38 | 4.61 | 4.24 −0.31 1.78 | 0.04 | 0.00 |

These pairs are much closer than any of their kind in the perfect crystal: Se–Se at 2.64 Å.

VASP's levels round the last filled one were these, in eV.

```
 spin component 1
 k-point     1 :       0.1880   -0.1470   -0.4170
  band No.  band energies     occupation
    187       0.6201      1.00000
    188       0.6960      1.00000
    189       0.7536      1.00000
    190       0.7876      1.00000
    191       0.8328      1.00000
    192       1.4079      1.00000
    193       2.5799      0.00000
    194       2.7336      0.00000
    195       2.8270      0.00000
    196       2.8814      0.00000
    197       2.9124      0.00000
    198       2.9569      0.00000
 spin component 2
 k-point     1 :       0.1880   -0.1470   -0.4170
  band No.  band energies     occupation
    186       0.5864      1.00000
    187       0.6848      1.00000
    188       0.7276      1.00000
    189       0.8190      1.00000
    190       0.8820      1.00000
    191       0.9076      1.00000
    192       2.1424      0.00000
    193       2.6267      0.00000
    194       2.7399      0.00000
    195       2.8614      0.00000
    196       2.8988      0.00000
    197       2.9292      0.00000
```

The mean potential at the atoms differs from the perfect cell's so that 0.000 eV is added to each, and the perfect cell's highest filled level, 0.836 eV, is taken away. The shares are from VASP's projections on the atoms.

| Spin | Band | Level (eV) | Filling | Atoms spanned | Largest shares |
|---|---|---|---|---|---|
| up | 192 | 0.57 | 1.00 | 5.5 | Se20 36%, Se22 19%, Se29 7% |
| up | 193 | 1.74 | 0.00 | 32.2 | Se22 7%, Ge8 5%, Ge14 5% |
| down | 191 | 0.07 | 1.00 | 2.5 | Se20 63%, Se22 4%, Se34 4% |
| down | 192 | 1.31 | 0.00 | 7.8 | Se20 29%, Se22 12%, Ge9 9% |

E_defect − E_perfect = −980.7310 − (−975.3983) = −5.333 eV.

With the second sampling of k the same atoms gave this.

```
   1 F= -.98027870E+03 E0= -.98027870E+03  d E =-.691955E-12  mag=     1.0000
```

There the difference is −980.2787 − (−974.9118) = −5.367 eV. The error bar is √(0.034² + 0.001²), which is rounded to 0.04 eV.

Against the pure elements, with E_F = 0, E_f = −5.333 − (−14.157) + (−5.949) = 2.88 ± 0.04 eV. It becomes 2.88 − (−0.12) + (−1.62) = 1.38 eV when Cl-rich and 2.88 − (−0.35) + (−1.73) = 1.49 eV when Cl-poor.

##### Charge −1

VASP printed this energy after each step of the relaxation, in eV, and then these last iterations.

```
   1 F= -.97833583E+03 E0= -.97833583E+03  d E =-.364902E-27
   1 F= -.97865446E+03 E0= -.97865446E+03  d E =-.978654E+03
   2 F= -.97870237E+03 E0= -.97870237E+03  d E =-.978702E+03
   3 F= -.97877423E+03 E0= -.97877423E+03  d E =-.978774E+03
   4 F= -.97879198E+03 E0= -.97879198E+03  d E =-.978792E+03
   5 F= -.97881959E+03 E0= -.97881959E+03  d E =-.978820E+03
   6 F= -.97882671E+03 E0= -.97882671E+03  d E =-.978827E+03
   7 F= -.97883602E+03 E0= -.97883602E+03  d E =-.978836E+03
   8 F= -.97883739E+03 E0= -.97883739E+03  d E =-.978837E+03
   9 F= -.97884139E+03 E0= -.97884139E+03  d E =-.978841E+03
  10 F= -.97884248E+03 E0= -.97884248E+03  d E =-.978842E+03
  11 F= -.97884494E+03 E0= -.97884494E+03  d E =-.978845E+03
  12 F= -.97884764E+03 E0= -.97884764E+03  d E =-.978848E+03
  13 F= -.97885887E+03 E0= -.97885887E+03  d E =-.978859E+03
  14 F= -.97889330E+03 E0= -.97889330E+03  d E =-.978893E+03
  15 F= -.97891222E+03 E0= -.97891222E+03  d E =-.978912E+03
  16 F= -.97895012E+03 E0= -.97895012E+03  d E =-.978950E+03
  17 F= -.97898163E+03 E0= -.97898163E+03  d E =-.978982E+03
  18 F= -.97905164E+03 E0= -.97905164E+03  d E =-.979052E+03
  19 F= -.97907484E+03 E0= -.97907484E+03  d E =-.979075E+03
  20 F= -.97909868E+03 E0= -.97909868E+03  d E =-.979099E+03
  21 F= -.97910412E+03 E0= -.97910412E+03  d E =-.979104E+03
  22 F= -.97911595E+03 E0= -.97911595E+03  d E =-.979116E+03
  23 F= -.97911620E+03 E0= -.97911620E+03  d E =-.979116E+03
  24 F= -.97912090E+03 E0= -.97912090E+03  d E =-.979121E+03
  25 F= -.97912102E+03 E0= -.97912102E+03  d E =-.979121E+03
  26 F= -.97912315E+03 E0= -.97912315E+03  d E =-.979123E+03
   1 F= -.97912215E+03 E0= -.97912215E+03  d E =-.200111E-13

       N       E                     dE             d eps       ncg     rms          rms(c)
...
DAV:   4    -0.979120584299E+03    0.10318E-02   -0.19221E-01   608   0.904E-01    0.495E-01
DAV:   5    -0.979122358933E+03   -0.17746E-02   -0.26899E-02   584   0.399E-01    0.477E-01
DAV:   6    -0.979122427993E+03   -0.69060E-04   -0.10119E-02   736   0.262E-01    0.276E-01
DAV:   7    -0.979121928834E+03    0.49916E-03   -0.10700E-02   640   0.304E-01    0.109E-01
DAV:   8    -0.979122218306E+03   -0.28947E-03   -0.23725E-03   584   0.127E-01    0.193E-01
DAV:   9    -0.979122153164E+03    0.65142E-04   -0.25628E-04   264   0.685E-02
   1 F= -.97912215E+03 E0= -.97912215E+03  d E =-.200111E-13

  free  energy   TOTEN  =      -979.12215316 eV
  energy  without entropy=     -979.12215316  energy(sigma->0) =     -979.12215316
```

At this charge every ion could keep its nominal one. It started from the perfect crystal's positions, slightly shaken. In 28 steps F fell by 0.79 eV, E0 ended at −979.1222 eV, and the largest force ended at 0.052 eV/Å. Its electrons are even in number, and this run had no unpaired spins. The relaxation and the second sampling of k took 27 min of wall time on 16 CPU cores.

Its atoms are Li 1 to 4, Cl 5 to 7, Ge 8 to 19, Se 20 to 56, Y 57 to 60 and La 61 to 64. These are the relaxed atoms nearest to the defect, and any others that moved far.

| Atom | From the defect (Å) | Offset x, y, z (Å) | Moved (Å) |
|---|---|---|---|
| Se20 (the defect's) | 0.00 | 0.00 0.00 0.00 | 1.30 |
| Se22 | 2.41 | 1.56 1.51 1.05 | 0.83 |
| Li1 | 2.49 | 0.34 −2.32 −0.83 | 0.96 |
| Li4 | 2.57 | 0.27 −1.59 2.00 | 0.74 |
| Li2 | 2.77 | −2.53 −0.59 0.96 | 0.32 |
| Cl7 | 3.37 | −2.03 −2.57 −0.80 | 0.27 |
| Se33 | 3.42 | −0.97 3.19 −0.79 | 0.14 |
| Cl5 | 3.87 | 0.70 −3.67 1.02 | 0.36 |
| Ge9 | 3.96 | 2.48 3.03 −0.61 | 0.54 |
| Cl6 | 3.97 | −1.88 −2.09 2.79 | 0.50 |
| Se25 | 3.97 | 2.19 1.89 −2.73 | 0.29 |
| Se37 | 4.27 | 4.23 −0.23 −0.55 | 0.08 |
| Se31 | 4.31 | −4.19 0.81 −0.62 | 0.03 |
| Ge18 | 4.44 | −3.27 2.93 −0.66 | 0.05 |
| Se48 | 5.92 | 4.75 3.53 −0.18 | 0.75 |
| Li3 | 6.08 | 5.86 1.10 1.18 | 0.42 |
| Se29 | 7.30 | −0.90 −6.43 3.33 | 0.35 |

These pairs are much closer than any of their kind in the perfect crystal: Se–Se at 2.41 Å.

VASP's levels round the last filled one were these, in eV.

```
 k-point     1 :       0.1880   -0.1470   -0.4170
  band No.  band energies     occupation
    187       0.6600      2.00000
    188       0.7409      2.00000
    189       0.8407      2.00000
    190       0.8896      2.00000
    191       1.0824      2.00000
    192       1.3013      2.00000
    193       2.6896      0.00000
    194       2.7222      0.00000
    195       2.7978      0.00000
    196       2.9505      0.00000
    197       2.9656      0.00000
    198       3.0090      0.00000
```

The mean potential at the atoms differs from the perfect cell's so that −0.057 eV is added to each, and the perfect cell's highest filled level, 0.836 eV, is taken away. The shares are from VASP's projections on the atoms.

| Band | Level (eV) | Filling | Atoms spanned | Largest shares |
|---|---|---|---|---|
| 191 | 0.19 | 1.00 | 5 | Se20 36%, Se22 25%, Se29 6% |
| 192 | 0.41 | 1.00 | 8.8 | Se29 19%, Ge8 18%, Se20 13% |
| 193 | 1.80 | 0.00 | 32 | Ge10 7%, Se39 6%, Se26 5% |

VASP's potentials at the atoms were these, in eV.

```
       1 -30.6728       2 -30.4569       3 -30.2701       4 -30.5032       5 -97.2178
       6 -97.1238       7 -97.0749       8 -38.8508       9 -39.8301      10 -39.8664
      11 -39.8134      12 -39.9170      13 -39.7832      14 -39.8221      15 -39.6775
      16 -39.9217      17 -39.8648      18 -39.8477      19 -39.9653      20 -59.9670
      21 -61.3544      22 -61.2101      23 -61.3168      24 -61.2653      25 -61.2437
      26 -61.3228      27 -60.8757      28 -60.4064      29 -59.9424      30 -60.3127
      31 -60.4575      32 -60.3180      33 -60.5217      34 -60.4915      35 -60.5038
      36 -60.5204      37 -60.2747      38 -60.3006      39 -61.2574      40 -61.1814
      41 -61.1803      42 -61.3361      43 -60.8487      44 -61.3149      45 -60.5156
      46 -60.6165      47 -60.4344      48 -60.5503      49 -60.4569      50 -60.4853
      51 -60.6003      52 -60.6154      53 -60.5864      54 -60.5425      55 -60.4226
      56 -60.5058      57 -43.4517      58 -43.3494      59 -43.4297      60 -43.4445
      61-108.0598      62-108.5518      63-108.1208      64-108.0025
```

The point-charge model gives +0.163 eV for the images. Beyond 6.09 Å the 33 far atoms' potentials differ from the model's by −0.125 V, with a scatter of 0.126 V. So E_corr = 0.163 − (−1)(−0.125) = +0.038 eV.

E_defect − E_perfect = −979.1222 − (−975.3983) = −3.724 eV.

With the second sampling of k the same atoms gave this.

```
   1 F= -.97869035E+03 E0= -.97869035E+03  d E =-.223794E-11
```

There the difference is −978.6903 − (−974.9118) = −3.779 eV. The error bar is √(0.055² + 0.126² + 0.002²), which is rounded to 0.14 eV.

Against the pure elements, with E_F = 0, E_f = −3.724 + (0.038) − (−14.157) + (−5.949) + (−1)(0.750) = 3.77 ± 0.14 eV. It becomes 3.77 − (−0.12) + (−1.62) = 2.28 eV when Cl-rich and 3.77 − (−0.35) + (−1.73) = 2.39 eV when Cl-poor.

##### Its transition levels

Its lowest states cross where E_F = (2.88 − (2.66))/1 = 0.22 eV, from +1 to 0 and E_F = (3.77 − (2.88))/1 = 0.90 eV, from 0 to −1.

#### The Cl vacancy, on site Cl1

##### Charge +1

VASP printed this energy after each step of the relaxation, in eV, and then these last iterations.

```
   1 F= -.96796561E+03 E0= -.96796561E+03  d E =-.188946E-51
   1 F= -.96844452E+03 E0= -.96844452E+03  d E =-.968445E+03
   2 F= -.96865339E+03 E0= -.96865339E+03  d E =-.968653E+03
   3 F= -.96874673E+03 E0= -.96874673E+03  d E =-.968747E+03
   4 F= -.96879328E+03 E0= -.96879328E+03  d E =-.968793E+03
   5 F= -.96881407E+03 E0= -.96881407E+03  d E =-.968814E+03
   6 F= -.96883568E+03 E0= -.96883568E+03  d E =-.968836E+03
   7 F= -.96884772E+03 E0= -.96884772E+03  d E =-.968848E+03
   8 F= -.96885355E+03 E0= -.96885355E+03  d E =-.968854E+03
   9 F= -.96885839E+03 E0= -.96885839E+03  d E =-.968858E+03
  10 F= -.96886235E+03 E0= -.96886235E+03  d E =-.968862E+03
  11 F= -.96886460E+03 E0= -.96886460E+03  d E =-.968865E+03
  12 F= -.96886491E+03 E0= -.96886491E+03  d E =-.968865E+03
  13 F= -.96886698E+03 E0= -.96886698E+03  d E =-.968867E+03
   1 F= -.96886667E+03 E0= -.96886667E+03  d E =-.434878E-33

       N       E                     dE             d eps       ncg     rms          rms(c)
...
DAV:   3    -0.968866567321E+03    0.41281E-01   -0.11795E-01   528   0.959E-01    0.374E-01
DAV:   4    -0.968865642644E+03    0.92468E-03   -0.80574E-02   608   0.650E-01    0.264E-01
DAV:   5    -0.968866455781E+03   -0.81314E-03   -0.11797E-02   632   0.294E-01    0.269E-01
DAV:   6    -0.968866346648E+03    0.10913E-03   -0.15263E-03   552   0.115E-01    0.141E-01
DAV:   7    -0.968866645327E+03   -0.29868E-03   -0.19655E-03   568   0.123E-01    0.579E-02
DAV:   8    -0.968866671978E+03   -0.26651E-04   -0.58405E-04   320   0.960E-02
   1 F= -.96886667E+03 E0= -.96886667E+03  d E =-.434878E-33

  free  energy   TOTEN  =      -968.86667198 eV
  energy  without entropy=     -968.86667198  energy(sigma->0) =     -968.86667198
```

At this charge every ion could keep its nominal one. It started from the perfect crystal's positions, slightly shaken. In 15 steps F fell by 0.90 eV, E0 ended at −968.8667 eV, and the largest force ended at 0.046 eV/Å. Its electrons are even in number, and this run had no unpaired spins. The relaxation and the second sampling of k took 28 min of wall time on 16 CPU cores.

Its atoms are Li 1 to 4, Cl 5 to 7, Ge 8 to 19, Se 20 to 55, Y 56 to 59 and La 60 to 63. These are the relaxed atoms nearest to the defect, and any others that moved far.

| Atom | From the defect (Å) | Offset x, y, z (Å) | Moved (Å) |
|---|---|---|---|
| Li2 | 2.69 | −2.59 −0.71 0.02 | 0.34 |
| Li1 | 3.04 | 0.84 −2.23 −1.89 | 0.81 |
| Li4 | 3.04 | 0.86 −2.23 1.89 | 0.82 |
| Cl6 | 3.16 | −1.44 −2.15 1.81 | 0.36 |
| Cl7 | 3.16 | −1.46 −2.15 −1.79 | 0.35 |
| Se21 | 3.25 | 2.48 2.10 0.02 | 0.02 |
| Se32 | 3.64 | −0.49 3.02 −1.98 | 0.04 |
| Se33 | 3.67 | −0.49 3.02 2.03 | 0.04 |
| Cl5 | 3.69 | 1.19 −3.49 0.00 | 0.13 |
| Se30 | 4.29 | −3.79 0.81 −1.84 | 0.04 |
| Se31 | 4.31 | −3.79 0.81 1.88 | 0.05 |
| Ge18 | 4.46 | −2.82 2.90 −1.89 | 0.01 |
| Ge13 | 4.48 | −2.82 2.90 1.93 | 0.01 |
| La61 | 4.62 | −1.59 −4.34 0.02 | 0.04 |

VASP's levels round the last filled one were these, in eV.

```
 k-point     1 :       0.1880   -0.1470   -0.4170
  band No.  band energies     occupation
    183       0.4118      2.00000
    184       0.4875      2.00000
    185       0.5956      2.00000
    186       0.6844      2.00000
    187       0.7203      2.00000
    188       0.8196      2.00000
    189       2.5126      0.00000
    190       2.7404      0.00000
    191       2.8031      0.00000
    192       2.8516      0.00000
    193       2.9042      0.00000
    194       2.9282      0.00000
```

The mean potential at the atoms differs from the perfect cell's so that +0.095 eV is added to each, and the perfect cell's highest filled level, 0.836 eV, is taken away. The shares are from VASP's projections on the atoms.

| Band | Level (eV) | Filling | Atoms spanned | Largest shares |
|---|---|---|---|---|
| 188 | 0.08 | 1.00 | 7.3 | Se37 25%, Se36 25%, Se55 5% |
| 189 | 1.77 | 0.00 | 28.1 | Ge8 6%, Se42 6%, Se24 6% |

VASP's potentials at the atoms were these, in eV.

```
       1 -32.0808       2 -30.6949       3 -30.3581       4 -32.0900       5 -97.6538
       6 -97.4247       7 -97.4187       8 -39.9983       9 -40.0003      10 -39.9068
      11 -39.9050      12 -39.8742      13 -39.8762      14 -39.8742      15 -39.8741
      16 -39.8548      17 -39.8555      18 -39.8771      19 -39.8768      20 -61.3022
      21 -61.2243      22 -61.2488      23 -61.3119      24 -61.4029      25 -61.4130
      26 -60.9842      27 -60.9840      28 -60.5762      29 -60.3877      30 -60.4447
      31 -60.4432      32 -60.5821      33 -60.5798      34 -60.6053      35 -60.5118
      36 -60.3582      37 -60.3640      38 -61.3075      39 -61.2571      40 -61.2755
      41 -61.3136      42 -61.3964      43 -61.2736      44 -60.5913      45 -60.5925
      46 -60.3906      47 -60.5843      48 -60.4049      49 -60.4079      50 -60.5530
      51 -60.5567      52 -60.5093      53 -60.6044      54 -60.4326      55 -60.4374
      56 -43.5557      57 -43.5459      58 -43.5563      59 -43.4386      60-108.1970
      61-108.9522      62-108.1988      63-107.9653
```

The point-charge model gives +0.163 eV for the images. Beyond 6.09 Å the 39 far atoms' potentials differ from the model's by +0.053 V, with a scatter of 0.027 V. So E_corr = 0.163 − (+1)(0.053) = +0.110 eV.

E_defect − E_perfect = −968.8667 − (−975.3983) = 6.532 eV.

With the second sampling of k the same atoms gave this.

```
   1 F= -.96837157E+03 E0= -.96837157E+03  d E =-.231436E-27
```

There the difference is −968.3716 − (−974.9118) = 6.540 eV. The error bar is √(0.009² + 0.027² + 0.001²), which is rounded to 0.03 eV.

Against the pure elements, with E_F = 0, E_f = 6.532 + (0.110) + (−5.949) + (+1)(0.750) = 1.44 ± 0.03 eV. It becomes 1.44 + (−1.62) = −0.17 eV when Cl-rich and 1.44 + (−1.73) = −0.29 eV when Cl-poor.

##### Charge 0

VASP printed this energy after each step of the relaxation, in eV, and then these last iterations.

```
   1 F= -.96629331E+03 E0= -.96629330E+03  d E =-.186689E-04  mag=     0.9996
   1 F= -.96625469E+03 E0= -.96625469E+03  d E =-.966255E+03  mag=     0.9998
   2 F= -.96635922E+03 E0= -.96635922E+03  d E =-.966359E+03  mag=     0.9999
   3 F= -.96635226E+03 E0= -.96635226E+03  d E =-.966352E+03  mag=     1.0000
   4 F= -.96638293E+03 E0= -.96638293E+03  d E =-.966383E+03  mag=     1.0002
   5 F= -.96638770E+03 E0= -.96638770E+03  d E =-.966388E+03  mag=     1.0001
   6 F= -.96640445E+03 E0= -.96640445E+03  d E =-.966404E+03  mag=     1.0000
   7 F= -.96641296E+03 E0= -.96641296E+03  d E =-.966413E+03  mag=     1.0000
   8 F= -.96642924E+03 E0= -.96642924E+03  d E =-.966429E+03  mag=     1.0002
   9 F= -.96642982E+03 E0= -.96642982E+03  d E =-.966430E+03  mag=     1.0000
  10 F= -.96643675E+03 E0= -.96643675E+03  d E =-.966437E+03  mag=     1.0000
  11 F= -.96643717E+03 E0= -.96643717E+03  d E =-.966437E+03  mag=     1.0000
  12 F= -.96643936E+03 E0= -.96643936E+03  d E =-.966439E+03  mag=     1.0000
  13 F= -.96643925E+03 E0= -.96643925E+03  d E =-.966439E+03  mag=     1.0000
  14 F= -.96644055E+03 E0= -.96644055E+03  d E =-.966441E+03  mag=     1.0000
  15 F= -.96644033E+03 E0= -.96644033E+03  d E =-.966440E+03  mag=     1.0000
  16 F= -.96644129E+03 E0= -.96644129E+03  d E =-.966441E+03  mag=     1.0000
   1 F= -.96644099E+03 E0= -.96644099E+03  d E =-.237992E-26  mag=     1.0000

       N       E                     dE             d eps       ncg     rms          rms(c)
...
DAV:   2    -0.966477462314E+03    0.60607E-01   -0.36642E-01  1220   0.191E+00    0.961E-01
DAV:   3    -0.966441798749E+03    0.35664E-01   -0.99264E-02  1160   0.888E-01    0.357E-01
DAV:   4    -0.966440909990E+03    0.88876E-03   -0.52728E-02  1200   0.489E-01    0.295E-01
DAV:   5    -0.966441188960E+03   -0.27897E-03   -0.72027E-03  1248   0.243E-01    0.217E-01
DAV:   6    -0.966441032247E+03    0.15671E-03   -0.14794E-03  1096   0.107E-01    0.895E-02
DAV:   7    -0.966440993620E+03    0.38627E-04   -0.47272E-04   632   0.844E-02
   1 F= -.96644099E+03 E0= -.96644099E+03  d E =-.237992E-26  mag=     1.0000

  free  energy   TOTEN  =      -966.44099362 eV
  energy  without entropy=     -966.44099362  energy(sigma->0) =     -966.44099362
```

It has 1 electron more than the nominal charges would give. It started from PET-MAD's structure, slightly shaken. In 18 steps F fell by 0.15 eV, E0 ended at −966.4410 eV, and the largest force ended at 0.049 eV/Å. The cell's moment is 1.00 μB. The relaxation and the second sampling of k took 46 min of wall time on 16 CPU cores.

Its atoms are Li 1 to 4, Cl 5 to 7, Ge 8 to 19, Se 20 to 55, Y 56 to 59 and La 60 to 63. These are the relaxed atoms nearest to the defect, and any others that moved far or hold much spin, with the moments that VASP found in their spheres.

| Atom | From the defect (Å) | Offset x, y, z (Å) | Moved (Å) | Moment (μB) |
|---|---|---|---|---|
| Li2 | 2.74 | −2.62 −0.77 0.05 | 0.41 | 0.00 |
| Li1 | 2.96 | 0.80 −2.19 −1.81 | 0.70 | 0.00 |
| Li4 | 3.06 | 0.88 −2.25 1.88 | 0.82 | 0.00 |
| Se21 | 3.15 | 2.40 2.04 −0.17 | 0.23 | 0.09 |
| Cl7 | 3.17 | −1.48 −2.19 −1.74 | 0.32 | 0.00 |
| Cl6 | 3.18 | −1.42 −2.19 1.83 | 0.33 | 0.00 |
| Se32 | 3.65 | −0.48 3.02 −1.99 | 0.04 | 0.00 |
| Se33 | 3.66 | −0.47 3.01 2.02 | 0.04 | 0.00 |
| Cl5 | 3.71 | 1.21 −3.50 0.00 | 0.13 | 0.00 |
| Se30 | 4.28 | −3.79 0.82 −1.81 | 0.08 | 0.00 |
| Se31 | 4.32 | −3.80 0.81 1.89 | 0.09 | 0.00 |
| Ge18 | 4.46 | −2.80 2.91 −1.89 | 0.03 | 0.00 |
| Ge13 | 4.47 | −2.80 2.89 1.93 | 0.02 | 0.00 |
| La61 | 4.71 | −1.58 −4.44 0.06 | 0.08 | 0.02 |
| Ge8 | 4.90 | 3.07 3.30 1.91 | 0.20 | 0.15 |
| Se42 | 5.31 | 2.79 1.90 4.10 | 0.30 | 0.14 |
| Li3 | 5.91 | −5.84 0.92 0.04 | 0.31 | 0.00 |

VASP's levels round the last filled one were these, in eV.

```
 spin component 1
 k-point     1 :       0.1880   -0.1470   -0.4170
  band No.  band energies     occupation
    184       0.5107      1.00000
    185       0.6426      1.00000
    186       0.7174      1.00000
    187       0.7766      1.00000
    188       0.8296      1.00000
    189       2.1222      1.00000
    190       2.7128      0.00000
    191       2.7607      0.00000
    192       2.8632      0.00000
    193       2.9370      0.00000
    194       2.9581      0.00000
    195       3.0183      0.00000
 spin component 2
 k-point     1 :       0.1880   -0.1470   -0.4170
  band No.  band energies     occupation
    183       0.4591      1.00000
    184       0.5225      1.00000
    185       0.6554      1.00000
    186       0.7370      1.00000
    187       0.7880      1.00000
    188       0.8450      1.00000
    189       2.4828      0.00000
    190       2.7257      0.00000
    191       2.8207      0.00000
    192       2.8788      0.00000
    193       2.9484      0.00000
    194       2.9830      0.00000
```

The mean potential at the atoms differs from the perfect cell's so that +0.040 eV is added to each, and the perfect cell's highest filled level, 0.836 eV, is taken away. The shares are from VASP's projections on the atoms.

| Spin | Band | Level (eV) | Filling | Atoms spanned | Largest shares |
|---|---|---|---|---|---|
| up | 189 | 1.33 | 1.00 | 8.6 | Ge8 23%, Se42 18%, Se21 12% |
| up | 190 | 1.92 | 0.00 | 27.1 | Ge19 8%, Ge12 7%, Se22 6% |
| down | 188 | 0.05 | 1.00 | 13.4 | Se28 17%, Se47 12%, Se36 10% |
| down | 189 | 1.69 | 0.00 | 16.2 | Ge8 16%, Se42 12%, Se21 8% |

E_defect − E_perfect = −966.4410 − (−975.3983) = 8.957 eV.

With the second sampling of k the same atoms gave this.

```
   1 F= -.96619997E+03 E0= -.96619997E+03  d E =-.220004E-16  mag=     1.0000
```

There the difference is −966.2000 − (−974.9118) = 8.712 eV. The error bar is √(0.245² + 0.001²), which is rounded to 0.25 eV.

Against the pure elements, with E_F = 0, E_f = 8.957 + (−5.949) = 3.01 ± 0.25 eV. It becomes 3.01 + (−1.62) = 1.39 eV when Cl-rich and 3.01 + (−1.73) = 1.28 eV when Cl-poor.

##### Charge −1

VASP printed this energy after each step of the relaxation, in eV, and then these last iterations.

```
   1 F= -.96274734E+03 E0= -.96274734E+03  d E =-.100415E-05
   1 F= -.96330621E+03 E0= -.96330621E+03  d E =-.963306E+03
   2 F= -.96367128E+03 E0= -.96367128E+03  d E =-.963671E+03
   3 F= -.96386678E+03 E0= -.96386678E+03  d E =-.963867E+03
   4 F= -.96400063E+03 E0= -.96400063E+03  d E =-.964001E+03
   5 F= -.96408656E+03 E0= -.96408656E+03  d E =-.964087E+03
   6 F= -.96413597E+03 E0= -.96413597E+03  d E =-.964136E+03
   7 F= -.96415960E+03 E0= -.96415960E+03  d E =-.964160E+03
   8 F= -.96417449E+03 E0= -.96417449E+03  d E =-.964174E+03
   9 F= -.96418130E+03 E0= -.96418130E+03  d E =-.964181E+03
  10 F= -.96418411E+03 E0= -.96418411E+03  d E =-.964184E+03
  11 F= -.96418728E+03 E0= -.96418728E+03  d E =-.964187E+03
  12 F= -.96418903E+03 E0= -.96418903E+03  d E =-.964189E+03
  13 F= -.96419069E+03 E0= -.96419069E+03  d E =-.964191E+03
  14 F= -.96419171E+03 E0= -.96419171E+03  d E =-.964192E+03
  15 F= -.96419297E+03 E0= -.96419297E+03  d E =-.964193E+03
  16 F= -.96419506E+03 E0= -.96419506E+03  d E =-.964195E+03
  17 F= -.96419638E+03 E0= -.96419638E+03  d E =-.964196E+03
  18 F= -.96419858E+03 E0= -.96419858E+03  d E =-.964199E+03
   1 F= -.96420001E+03 E0= -.96420001E+03  d E =-.981038E-19

       N       E                     dE             d eps       ncg     rms          rms(c)
...
DAV:   6    -0.964201489681E+03   -0.52605E-04   -0.13630E-02   712   0.294E-01    0.316E-01
DAV:   7    -0.964199994944E+03    0.14947E-02   -0.14929E-02   608   0.374E-01    0.126E-01
DAV:   8    -0.964200130517E+03   -0.13557E-03   -0.34563E-03   664   0.160E-01    0.173E-01
DAV:   9    -0.964199786981E+03    0.34354E-03   -0.48000E-03   528   0.190E-01    0.948E-02
DAV:  10    -0.964199933726E+03   -0.14675E-03   -0.22733E-03   456   0.140E-01    0.803E-02
DAV:  11    -0.964200009986E+03   -0.76260E-04   -0.29178E-04   264   0.673E-02
   1 F= -.96420001E+03 E0= -.96420001E+03  d E =-.981038E-19

  free  energy   TOTEN  =      -964.20000999 eV
  energy  without entropy=     -964.20000999  energy(sigma->0) =     -964.20000999
```

It has 2 electrons more than the nominal charges would give. It started from the perfect crystal's positions, slightly shaken. In 20 steps F fell by 1.45 eV, E0 ended at −964.2000 eV, and the largest force ended at 0.037 eV/Å. Its electrons are even in number, and this run had no unpaired spins. The relaxation and the second sampling of k took 29 min of wall time on 16 CPU cores.

Its atoms are Li 1 to 4, Cl 5 to 7, Ge 8 to 19, Se 20 to 55, Y 56 to 59 and La 60 to 63. These are the relaxed atoms nearest to the defect, and any others that moved far.

| Atom | From the defect (Å) | Offset x, y, z (Å) | Moved (Å) |
|---|---|---|---|
| Li2 | 2.80 | −2.69 −0.78 0.08 | 0.47 |
| Li1 | 2.84 | 0.75 −2.13 −1.73 | 0.61 |
| Se21 | 3.09 | 2.32 2.02 −0.24 | 0.33 |
| Li4 | 3.09 | 0.86 −2.27 1.92 | 0.87 |
| Cl7 | 3.15 | −1.51 −2.19 −1.69 | 0.33 |
| Cl6 | 3.21 | −1.42 −2.19 1.86 | 0.31 |
| Se33 | 3.68 | −0.49 3.05 1.99 | 0.05 |
| Cl5 | 3.68 | 1.20 −3.48 0.03 | 0.14 |
| Se32 | 3.69 | −0.50 3.06 −2.01 | 0.03 |
| Se30 | 4.31 | −3.82 0.86 −1.81 | 0.10 |
| Se31 | 4.38 | −3.87 0.87 1.85 | 0.16 |
| Ge13 | 4.50 | −2.83 2.93 1.91 | 0.04 |
| Ge18 | 4.51 | −2.82 2.95 −1.91 | 0.04 |
| Ge8 | 4.75 | 2.81 3.27 1.99 | 0.46 |
| Se42 | 5.45 | 2.86 1.68 4.32 | 0.64 |
| Li3 | 6.11 | −5.99 1.19 0.03 | 0.59 |

VASP's levels round the last filled one were these, in eV.

```
 k-point     1 :       0.1880   -0.1470   -0.4170
  band No.  band energies     occupation
    184       0.5759      2.00000
    185       0.7054      2.00000
    186       0.8186      2.00000
    187       0.8317      2.00000
    188       0.9192      2.00000
    189       1.9760      2.00000
    190       2.7099      0.00000
    191       2.7920      0.00000
    192       2.9044      0.00000
    193       2.9459      0.00000
    194       2.9944      0.00000
    195       3.0771      0.00000
```

The mean potential at the atoms differs from the perfect cell's so that −0.017 eV is added to each, and the perfect cell's highest filled level, 0.836 eV, is taken away. The shares are from VASP's projections on the atoms.

| Band | Level (eV) | Filling | Atoms spanned | Largest shares |
|---|---|---|---|---|
| 189 | 1.12 | 1.00 | 9.1 | Se42 21%, Ge8 19%, Se21 10% |
| 190 | 1.86 | 0.00 | 19.4 | Ge19 11%, Ge12 9%, Se22 8% |

VASP's potentials at the atoms were these, in eV.

```
       1 -31.9951       2 -30.7397       3 -30.5872       4 -32.0628       5 -97.6399
       6 -97.3725       7 -97.3574       8 -38.6769       9 -39.7150      10 -39.8789
      11 -39.8015      12 -39.9136      13 -39.8684      14 -39.6878      15 -39.5511
      16 -39.8752      17 -39.5653      18 -39.8866      19 -39.9622      20 -61.2982
      21 -60.4904      22 -61.3014      23 -61.2870      24 -61.2062      25 -61.3318
      26 -60.8617      27 -60.3613      28 -60.0494      29 -60.2689      30 -60.4603
      31 -60.4067      32 -60.5937      33 -60.5816      34 -60.5501      35 -60.4155
      36 -60.3400      37 -60.3300      38 -61.1825      39 -61.1008      40 -61.2460
      41 -61.3450      42 -60.4039      43 -61.2179      44 -60.4977      45 -60.5791
      46 -60.3884      47 -60.5134      48 -60.4224      49 -60.4926      50 -60.5664
      51 -60.6387      52 -60.5511      53 -60.5706      54 -60.3801      55 -60.4843
      56 -43.4579      57 -43.4504      58 -43.5721      59 -43.4228      60-107.9311
      61-108.6855      62-108.1392      63-107.9924
```

The point-charge model gives +0.163 eV for the images. Beyond 6.09 Å the 40 far atoms' potentials differ from the model's by −0.130 V, with a scatter of 0.152 V. So E_corr = 0.163 − (−1)(−0.130) = +0.032 eV.

E_defect − E_perfect = −964.2000 − (−975.3983) = 11.198 eV.

With the second sampling of k the same atoms gave this.

```
   1 F= -.96393819E+03 E0= -.96393819E+03  d E =-.182686E-11
```

There the difference is −963.9382 − (−974.9118) = 10.974 eV. The error bar is √(0.225² + 0.152² + 0.001²), which is rounded to 0.27 eV.

Against the pure elements, with E_F = 0, E_f = 11.198 + (0.032) + (−5.949) + (−1)(0.750) = 4.53 ± 0.27 eV. It becomes 4.53 + (−1.62) = 2.92 eV when Cl-rich and 4.53 + (−1.73) = 2.80 eV when Cl-poor.

##### Its transition levels

Of these states, that at +1 is lowest for every Fermi level in the gap.

#### The Cl interstitial, from void 4

##### Charge +1

VASP printed this energy after each step of the relaxation, in eV, and then these last iterations.

```
   1 F= -.98130699E+03 E0= -.98129962E+03  d E =-.147335E-01  mag=     1.2497
   1 F= -.98172130E+03 E0= -.98171786E+03  d E =-.981721E+03  mag=     0.0907
   1 F= -.98192164E+03 E0= -.98192075E+03  d E =-.177606E-02  mag=    -0.0221
   1 F= -.98201100E+03 E0= -.98201067E+03  d E =-.653149E-03  mag=     0.0001
   1 F= -.98205349E+03 E0= -.98205340E+03  d E =-.194456E-03  mag=     0.0000
   1 F= -.98211923E+03 E0= -.98211923E+03  d E =-.769375E-17  mag=     0.0000
   1 F= -.98199152E+03 E0= -.98199152E+03  d E =-.399578E-39  mag=    -0.0000
   1 F= -.98215017E+03 E0= -.98215017E+03  d E =-.103183E-13  mag=    -0.0000
   1 F= -.98216351E+03 E0= -.98216351E+03  d E =-.277338E-26  mag=    -0.0000
   1 F= -.98217111E+03 E0= -.98217111E+03  d E =-.475620E-14  mag=     0.0000
   1 F= -.98217357E+03 E0= -.98217357E+03  d E =-.172452E-14  mag=     0.0000
   1 F= -.98217486E+03 E0= -.98217486E+03  d E =-.492154E-17  mag=     0.0000
   1 F= -.98217374E+03 E0= -.98217374E+03  d E =-.218254E-20  mag=    -0.0000

       N       E                     dE             d eps       ncg     rms          rms(c)
...
DAV:   8    -0.982168946306E+03   -0.21850E-02   -0.16122E-02  1192   0.332E-01    0.476E-01
DAV:   9    -0.982169060706E+03   -0.11440E-03   -0.13608E-03  1048   0.993E-02    0.393E-01
DAV:  10    -0.982170136538E+03   -0.10758E-02   -0.43120E-04   648   0.680E-02    0.298E-01
DAV:  11    -0.982173627568E+03   -0.34910E-02   -0.61029E-03  1032   0.181E-01    0.113E-01
DAV:  12    -0.982173738083E+03   -0.11052E-03   -0.26140E-03  1176   0.130E-01    0.124E-01
DAV:  13    -0.982173744522E+03   -0.64394E-05   -0.75522E-05   488   0.409E-02
   1 F= -.98217374E+03 E0= -.98217374E+03  d E =-.218254E-20  mag=    -0.0000

  free  energy   TOTEN  =      -982.17374452 eV
  energy  without entropy=     -982.17374452  energy(sigma->0) =     -982.17374452
```

It has 2 holes more than the nominal charges would give. It started from PET-MAD's structure, with the bonds round one or two ions bent to hold the extra charge, slightly shaken. In 13 steps F fell by 0.87 eV, E0 ended at −982.1737 eV, and the largest force ended at 0.052 eV/Å. The cell's moment is 0.00 μB. The relaxation and the second sampling of k took 75 min of wall time on 16 CPU cores.

Its atoms are Li 1 to 4, Cl 5 to 9, Ge 10 to 21, Se 22 to 57, Y 58 to 61 and La 62 to 65. These are the relaxed atoms nearest to the defect, and any others that moved far or hold much spin, with the moments that VASP found in their spheres.

| Atom | From the defect (Å) | Offset x, y, z (Å) | Moved (Å) | Moment (μB) |
|---|---|---|---|---|
| Cl9 (the defect's) | 0.00 | 0.00 0.00 0.00 |  | −0.30 |
| Li4 | 2.32 | −0.79 −1.02 −1.93 | 0.85 | 0.00 |
| Se44 | 2.67 | 1.79 1.98 −0.11 | 0.13 | −0.22 |
| Se35 | 3.96 | −1.52 3.13 −1.89 | 0.08 | 0.00 |
| Se52 | 4.01 | −1.62 3.16 1.87 | 0.03 | 0.00 |
| Se56 | 4.05 | 3.61 −0.13 1.82 | 0.04 | 0.00 |
| Cl5 | 4.09 | −1.17 0.09 −3.92 | 0.12 | 0.00 |
| Cl7 | 4.13 | −2.83 −2.28 −1.96 | 0.12 | 0.00 |
| Se39 | 4.21 | 3.63 −0.17 −2.14 | 0.06 | 0.00 |
| Ge10 | 4.49 | 2.05 3.38 −2.12 | 0.15 | −0.01 |
| Ge17 | 4.51 | 2.08 3.52 1.90 | 0.08 | −0.01 |
| Se23 | 4.63 | 1.31 2.05 −3.94 | 0.14 | 0.01 |
| Se41 | 4.65 | 1.68 2.07 3.81 | 0.04 | 0.00 |
| Cl6 | 5.12 | 0.01 −3.42 −3.81 | 0.10 | 0.00 |
| Se30 | 6.30 | 4.36 3.83 −2.44 | 0.45 | 0.23 |
| Se49 | 8.01 | 4.38 3.94 −5.42 | 0.34 | 0.27 |

These pairs are much closer than any of their kind in the perfect crystal: Se–Cl at 2.67 Å.

VASP's levels round the last filled one were these, in eV.

```
 spin component 1
 k-point     1 :       0.1880   -0.1470   -0.4170
  band No.  band energies     occupation
    190       0.4245      1.00000
    191       0.4987      1.00000
    192       0.5770      1.00000
    193       0.6095      1.00000
    194       0.6838      1.00000
    195       0.8470      1.00000
    196       1.3218      0.00000
    197       2.5346      0.00000
    198       2.7338      0.00000
    199       2.7879      0.00000
    200       2.8917      0.00000
    201       2.9079      0.00000
 spin component 2
 k-point     1 :       0.1880   -0.1470   -0.4170
  band No.  band energies     occupation
    190       0.4266      1.00000
    191       0.4988      1.00000
    192       0.5286      1.00000
    193       0.6209      1.00000
    194       0.6861      1.00000
    195       0.8387      1.00000
    196       1.4562      0.00000
    197       2.4922      0.00000
    198       2.7105      0.00000
    199       2.7911      0.00000
    200       2.8900      0.00000
    201       2.9051      0.00000
```

The mean potential at the atoms differs from the perfect cell's so that −0.003 eV is added to each, and the perfect cell's highest filled level, 0.836 eV, is taken away. The shares are from VASP's projections on the atoms.

| Spin | Band | Level (eV) | Filling | Atoms spanned | Largest shares |
|---|---|---|---|---|---|
| up | 195 | 0.01 | 1.00 | 5.9 | Se38 29%, Se39 28%, Se57 4% |
| up | 196 | 0.48 | 0.00 | 4.3 | Cl9 37%, Se44 28%, Se31 10% |
| down | 195 | 0.00 | 1.00 | 5.4 | Se38 31%, Se39 29%, Se56 4% |
| down | 196 | 0.62 | 0.00 | 3.5 | Se49 38%, Se30 38%, Se44 3% |

VASP's potentials at the atoms were these, in eV.

```
       1 -30.1761       2 -29.7726       3 -30.2219       4 -29.6761       5 -96.2740
       6 -96.7601       7 -96.9165       8 -97.0153       9 -96.6281      10 -40.1119
      11 -40.0665      12 -39.8316      13 -39.8138      14 -39.8670      15 -39.8123
      16 -39.9027      17 -40.0255      18 -39.8424      19 -39.8386      20 -39.7928
      21 -39.8653      22 -61.2778      23 -61.2925      24 -61.2581      25 -61.2851
      26 -61.4359      27 -61.3244      28 -60.9344      29 -61.0128      30 -61.3944
      31 -60.6730      32 -60.3601      33 -60.3919      34 -60.4563      35 -60.4809
      36 -60.4897      37 -60.4799      38 -60.2926      39 -60.2941      40 -61.3086
      41 -61.3718      42 -61.2223      43 -61.2479      44 -62.0752      45 -61.2843
      46 -60.7247      47 -60.6080      48 -60.4721      49 -61.3546      50 -60.4358
      51 -60.4237      52 -60.5303      53 -60.5324      54 -60.4750      55 -60.4829
      56 -60.4340      57 -60.4482      58 -43.4678      59 -43.4425      60 -43.4479
      61 -43.3929      62-108.2206      63-108.4759      64-108.1839      65-108.0895
```

The point-charge model gives +0.163 eV for the images. Beyond 6.09 Å the 36 far atoms' potentials differ from the model's by +0.089 V, with a scatter of 0.213 V. So E_corr = 0.163 − (+1)(0.089) = +0.074 eV.

E_defect − E_perfect = −982.1737 − (−975.3983) = −6.775 eV.

With the second sampling of k the same atoms gave this.

```
   1 F= -.98176146E+03 E0= -.98176146E+03  d E =-.851369E-15  mag=     0.0000
```

There the difference is −981.7615 − (−974.9118) = −6.850 eV. The error bar is √(0.074² + 0.213² + 0.004²), which is rounded to 0.23 eV.

Against the pure elements, with E_F = 0, E_f = −6.775 + (0.074) − (−5.949) + (+1)(0.750) = 0.00 ± 0.23 eV. It becomes 0.00 − (−1.62) = 1.61 eV when Cl-rich and 0.00 − (−1.73) = 1.73 eV when Cl-poor.

##### Charge 0

VASP printed this energy after each step of the relaxation, in eV, and then these last iterations.

```
   1 F= -.98072280E+03 E0= -.98072156E+03  d E =-.247650E-02  mag=     1.0000
   1 F= -.98103666E+03 E0= -.98103634E+03  d E =-.981037E+03  mag=     0.9999
   2 F= -.98110279E+03 E0= -.98110279E+03  d E =-.981103E+03  mag=     1.0008
   3 F= -.98114097E+03 E0= -.98114097E+03  d E =-.981141E+03  mag=     0.9993
   4 F= -.98115712E+03 E0= -.98115712E+03  d E =-.981157E+03  mag=     1.0000
   5 F= -.98117042E+03 E0= -.98117042E+03  d E =-.981170E+03  mag=     1.0004
   6 F= -.98117694E+03 E0= -.98117694E+03  d E =-.981177E+03  mag=     0.9998
   7 F= -.98118274E+03 E0= -.98118274E+03  d E =-.981183E+03  mag=     1.0003
   8 F= -.98118628E+03 E0= -.98118628E+03  d E =-.981186E+03  mag=     0.9996
   9 F= -.98119020E+03 E0= -.98119020E+03  d E =-.981190E+03  mag=     0.9992
  10 F= -.98119341E+03 E0= -.98119341E+03  d E =-.981193E+03  mag=     1.0001
  11 F= -.98119762E+03 E0= -.98119762E+03  d E =-.981198E+03  mag=     0.9995
  12 F= -.98120063E+03 E0= -.98120063E+03  d E =-.981201E+03  mag=     1.0011
  13 F= -.98120118E+03 E0= -.98120118E+03  d E =-.981201E+03  mag=     1.0003
  14 F= -.98120307E+03 E0= -.98120307E+03  d E =-.981203E+03  mag=     1.0002
   1 F= -.98120255E+03 E0= -.98120255E+03  d E =-.177199E-20  mag=     1.0000
   1 F= -.98111520E+03 E0= -.98111520E+03  d E =-.221780E-20  mag=     1.0000
   1 F= -.98120274E+03 E0= -.98120274E+03  d E =-.113455E-17  mag=     1.0000

       N       E                     dE             d eps       ncg     rms          rms(c)
...
DAV:  18    -0.981202078953E+03   -0.47739E-03   -0.31741E-04   648   0.675E-02    0.263E-02
DAV:  19    -0.981202221221E+03   -0.14227E-03   -0.18415E-04   512   0.624E-02    0.209E-02
DAV:  20    -0.981202458092E+03   -0.23687E-03   -0.17829E-04   560   0.499E-02    0.182E-02
DAV:  21    -0.981202639802E+03   -0.18171E-03   -0.17769E-04   576   0.560E-02    0.140E-02
DAV:  22    -0.981202771811E+03   -0.13201E-03   -0.62858E-04   696   0.689E-02    0.194E-02
DAV:  23    -0.981202736408E+03    0.35403E-04   -0.59295E-04   632   0.734E-02
   1 F= -.98120274E+03 E0= -.98120274E+03  d E =-.113455E-17  mag=     1.0000

  free  energy   TOTEN  =      -981.20273641 eV
  energy  without entropy=     -981.20273641  energy(sigma->0) =     -981.20273641
```

It has 1 hole more than the nominal charges would give. It started from PET-MAD's structure, with the bonds round one or two ions bent to hold the extra charge, slightly shaken. In 18 steps F fell by 0.48 eV, E0 ended at −981.2027 eV, and the largest force ended at 0.072 eV/Å. The cell's moment is 1.00 μB. The relaxation and the second sampling of k took 51 min of wall time on 16 CPU cores.

Its atoms are Li 1 to 4, Cl 5 to 9, Ge 10 to 21, Se 22 to 57, Y 58 to 61 and La 62 to 65. These are the relaxed atoms nearest to the defect, and any others that moved far or hold much spin, with the moments that VASP found in their spheres.

| Atom | From the defect (Å) | Offset x, y, z (Å) | Moved (Å) | Moment (μB) |
|---|---|---|---|---|
| Cl9 (the defect's) | 0.00 | 0.00 0.00 0.00 |  | 0.29 |
| Li4 | 2.30 | −0.85 −0.93 −1.92 | 0.89 | 0.00 |
| Se44 | 2.73 | 1.75 2.09 −0.11 | 0.08 | 0.22 |
| Se56 | 4.01 | 3.61 −0.07 1.76 | 0.02 | 0.00 |
| Se35 | 4.02 | −1.51 3.20 −1.91 | 0.07 | 0.00 |
| Se52 | 4.05 | −1.59 3.23 1.84 | 0.03 | 0.00 |
| Cl5 | 4.08 | −1.19 0.19 −3.90 | 0.17 | 0.00 |
| Cl7 | 4.14 | −2.83 −2.26 −2.00 | 0.08 | 0.00 |
| Se39 | 4.23 | 3.64 −0.07 −2.16 | 0.05 | 0.00 |
| Ge17 | 4.56 | 2.09 3.58 1.89 | 0.09 | 0.01 |
| Ge10 | 4.59 | 2.10 3.48 −2.12 | 0.10 | 0.00 |
| Se41 | 4.64 | 1.61 2.14 3.79 | 0.07 | 0.00 |
| Se23 | 4.74 | 1.39 2.16 −3.99 | 0.08 | 0.00 |
| Cl6 | 5.04 | 0.07 −3.32 −3.78 | 0.16 | 0.00 |

These pairs are much closer than any of their kind in the perfect crystal: Se–Cl at 2.73 Å.

VASP's levels round the last filled one were these, in eV.

```
 spin component 1
 k-point     1 :       0.1880   -0.1470   -0.4170
  band No.  band energies     occupation
    191       0.4973      1.00000
    192       0.5242      1.00000
    193       0.6441      1.00000
    194       0.7138      1.00000
    195       0.7649      1.00000
    196       0.8647      1.00000
    197       2.5496      0.00000
    198       2.7538      0.00000
    199       2.8027      0.00000
    200       2.9011      0.00000
    201       2.9327      0.00000
    202       2.9770      0.00000
 spin component 2
 k-point     1 :       0.1880   -0.1470   -0.4170
  band No.  band energies     occupation
    190       0.4479      1.00000
    191       0.5189      1.00000
    192       0.6390      1.00000
    193       0.7167      1.00000
    194       0.7785      1.00000
    195       0.8706      1.00000
    196       1.2188      0.00000
    197       2.5952      0.00000
    198       2.7611      0.00000
    199       2.8340      0.00000
    200       2.9239      0.00000
    201       2.9410      0.00000
```

The mean potential at the atoms differs from the perfect cell's so that −0.044 eV is added to each, and the perfect cell's highest filled level, 0.836 eV, is taken away. The shares are from VASP's projections on the atoms.

| Spin | Band | Level (eV) | Filling | Atoms spanned | Largest shares |
|---|---|---|---|---|---|
| up | 196 | −0.02 | 1.00 | 5.7 | Se38 30%, Se39 27%, Se57 5% |
| up | 197 | 1.67 | 0.00 | 24.8 | Se44 9%, Ge17 8%, Se41 7% |
| down | 195 | −0.01 | 1.00 | 6.5 | Se38 28%, Se39 26%, Se57 4% |
| down | 196 | 0.34 | 0.00 | 4.5 | Cl9 37%, Se44 27%, Se31 9% |

E_defect − E_perfect = −981.2027 − (−975.3983) = −5.804 eV.

With the second sampling of k the same atoms gave this.

```
   1 F= -.98071003E+03 E0= -.98071003E+03  d E =-.536365E-06  mag=     1.0000
```

There the difference is −980.7100 − (−974.9118) = −5.798 eV. The error bar is √(0.006² + 0.002²), which is rounded to 0.01 eV.

Against the pure elements, with E_F = 0, E_f = −5.804 − (−5.949) = 0.14 ± 0.01 eV. It becomes 0.14 − (−1.62) = 1.76 eV when Cl-rich and 0.14 − (−1.73) = 1.88 eV when Cl-poor.

##### Charge −1

VASP printed this energy after each step of the relaxation, in eV, and then these last iterations.

```
   1 F= -.98011510E+03 E0= -.98011510E+03  d E =-.889568E-21
   1 F= -.98011835E+03 E0= -.98011835E+03  d E =-.980118E+03
   2 F= -.98021197E+03 E0= -.98021197E+03  d E =-.980212E+03
   3 F= -.98020871E+03 E0= -.98020871E+03  d E =-.980209E+03
   4 F= -.98023635E+03 E0= -.98023635E+03  d E =-.980236E+03
   5 F= -.98023687E+03 E0= -.98023687E+03  d E =-.980237E+03
   6 F= -.98024760E+03 E0= -.98024760E+03  d E =-.980248E+03
   7 F= -.98024927E+03 E0= -.98024927E+03  d E =-.980249E+03
   8 F= -.98025530E+03 E0= -.98025530E+03  d E =-.980255E+03
   9 F= -.98025844E+03 E0= -.98025844E+03  d E =-.980258E+03
  10 F= -.98026352E+03 E0= -.98026352E+03  d E =-.980264E+03
  11 F= -.98026621E+03 E0= -.98026621E+03  d E =-.980266E+03
  12 F= -.98026776E+03 E0= -.98026776E+03  d E =-.980268E+03
  13 F= -.98026788E+03 E0= -.98026788E+03  d E =-.980268E+03
  14 F= -.98026937E+03 E0= -.98026937E+03  d E =-.980269E+03
  15 F= -.98026940E+03 E0= -.98026940E+03  d E =-.980269E+03
  16 F= -.98027025E+03 E0= -.98027025E+03  d E =-.980270E+03
  17 F= -.98027003E+03 E0= -.98027003E+03  d E =-.980270E+03
  18 F= -.98027068E+03 E0= -.98027068E+03  d E =-.980271E+03
   1 F= -.98027022E+03 E0= -.98027022E+03  d E =-.220357E-13

       N       E                     dE             d eps       ncg     rms          rms(c)
...
DAV:   8    -0.980271624851E+03   -0.11216E-02   -0.71707E-03   544   0.186E-01    0.708E-01
DAV:   9    -0.980271168182E+03    0.45667E-03   -0.62907E-04   336   0.923E-02    0.668E-01
DAV:  10    -0.980270896688E+03    0.27149E-03   -0.14292E-02   696   0.298E-01    0.418E-01
DAV:  11    -0.980269943509E+03    0.95318E-03   -0.10409E-02   624   0.264E-01    0.333E-01
DAV:  12    -0.980270099059E+03   -0.15555E-03   -0.56571E-04   376   0.659E-02    0.320E-01
DAV:  13    -0.980270224130E+03   -0.12507E-03   -0.31159E-04   296   0.556E-02
   1 F= -.98027022E+03 E0= -.98027022E+03  d E =-.220357E-13

  free  energy   TOTEN  =      -980.27022413 eV
  energy  without entropy=     -980.27022413  energy(sigma->0) =     -980.27022413
```

At this charge every ion could keep its nominal one. It started from PET-MAD's structure, slightly shaken. In 20 steps F fell by 0.16 eV, E0 ended at −980.2702 eV, and the largest force ended at 0.024 eV/Å. Its electrons are even in number, and this run had no unpaired spins. The relaxation and the second sampling of k took 31 min of wall time on 16 CPU cores.

Its atoms are Li 1 to 4, Cl 5 to 9, Ge 10 to 21, Se 22 to 57, Y 58 to 61 and La 62 to 65. These are the relaxed atoms nearest to the defect, and any others that moved far.

| Atom | From the defect (Å) | Offset x, y, z (Å) | Moved (Å) |
|---|---|---|---|
| Cl9 (the defect's) | 0.00 | 0.00 0.00 0.00 |  |
| Li4 | 2.17 | −0.78 −0.41 −1.99 | 1.38 |
| Se44 | 3.18 | 1.93 2.46 −0.60 | 0.13 |
| Se52 | 4.02 | −1.25 3.57 1.36 | 0.01 |
| Cl7 | 4.08 | −2.57 −1.94 −2.50 | 0.17 |
| Se56 | 4.14 | 3.93 0.29 1.27 | 0.03 |
| Cl5 | 4.27 | −0.86 0.54 −4.15 | 0.33 |
| Se35 | 4.43 | −1.19 3.54 −2.38 | 0.06 |
| Se41 | 4.56 | 1.99 2.49 3.27 | 0.04 |
| Se39 | 4.76 | 3.96 0.29 −2.62 | 0.03 |
| Ge17 | 4.81 | 2.48 3.91 1.31 | 0.06 |
| Se50 | 4.91 | −4.56 1.27 1.29 | 0.01 |
| Ge14 | 5.08 | −3.57 3.37 1.33 | 0.01 |
| Ge10 | 5.23 | 2.50 3.86 −2.50 | 0.04 |
| Li1 | 5.58 | −0.23 −1.17 −5.46 | 0.43 |

VASP's levels round the last filled one were these, in eV.

```
 k-point     1 :       0.1880   -0.1470   -0.4170
  band No.  band energies     occupation
    191       0.6000      2.00000
    192       0.6693      2.00000
    193       0.7153      2.00000
    194       0.8108      2.00000
    195       0.8886      2.00000
    196       1.0629      2.00000
    197       2.5565      0.00000
    198       2.6941      0.00000
    199       2.8141      0.00000
    200       2.8690      0.00000
    201       2.8920      0.00000
    202       2.9253      0.00000
```

The mean potential at the atoms differs from the perfect cell's so that −0.031 eV is added to each, and the perfect cell's highest filled level, 0.836 eV, is taken away. The shares are from VASP's projections on the atoms.

| Band | Level (eV) | Filling | Atoms spanned | Largest shares |
|---|---|---|---|---|
| 196 | 0.20 | 1.00 | 1.7 | Cl9 75%, Se44 8%, Se30 4% |
| 197 | 1.69 | 0.00 | 30.2 | Ge16 7%, Se41 6%, Se26 6% |

VASP's potentials at the atoms were these, in eV.

```
       1 -30.0813       2 -29.8974       3 -30.3627       4 -28.8594       5 -96.2649
       6 -96.7629       7 -96.8712       8 -96.9916       9 -94.5354      10 -39.8343
      11 -39.9476      12 -39.8773      13 -39.9037      14 -39.9465      15 -39.8710
      16 -39.9605      17 -39.8865      18 -39.9743      19 -39.9118      20 -39.9125
      21 -39.9961      22 -61.3708      23 -61.1045      24 -61.3491      25 -61.3271
      26 -61.4204      27 -61.3480      28 -60.8958      29 -60.8231      30 -60.4851
      31 -60.4409      32 -60.4387      33 -60.4098      34 -60.5770      35 -60.5173
      36 -60.5337      37 -60.5745      38 -60.3684      39 -60.3105      40 -61.3286
      41 -61.3071      42 -61.2628      43 -61.3638      44 -61.3425      45 -61.3645
      46 -60.6308      47 -60.6922      48 -60.4888      49 -60.5170      50 -60.4779
      51 -60.5259      52 -60.5905      53 -60.6749      54 -60.6239      55 -60.5738
      56 -60.4830      57 -60.5540      58 -43.4810      59 -43.4618      60 -43.5817
      61 -43.5018      62-108.1471      63-108.4222      64-108.2117      65-108.0423
```

The point-charge model gives +0.163 eV for the images. Beyond 6.09 Å the 38 far atoms' potentials differ from the model's by −0.030 V, with a scatter of 0.046 V. So E_corr = 0.163 − (−1)(−0.030) = +0.133 eV.

E_defect − E_perfect = −980.2702 − (−975.3983) = −4.872 eV.

With the second sampling of k the same atoms gave this.

```
   1 F= -.97979004E+03 E0= -.97979004E+03  d E =-.286817E-17
```

There the difference is −979.7900 − (−974.9118) = −4.878 eV. The error bar is √(0.006² + 0.046² + 0.006²), which is rounded to 0.05 eV.

Against the pure elements, with E_F = 0, E_f = −4.872 + (0.133) − (−5.949) + (−1)(0.750) = 0.46 ± 0.05 eV. It becomes 0.46 − (−1.62) = 2.08 eV when Cl-rich and 0.46 − (−1.73) = 2.19 eV when Cl-poor.

##### Its transition levels

Its lowest states cross where E_F = (0.14 − (0.00))/1 = 0.15 eV, from +1 to 0 and E_F = (0.46 − (0.14))/1 = 0.32 eV, from 0 to −1.

#### The Cl-on-Se antisite, on site Se17

##### Charge +1

VASP printed this energy after each step of the relaxation, in eV, and then these last iterations.

```
   1 F= -.96926725E+03 E0= -.96926725E+03  d E =-.319176E-39
   1 F= -.96936619E+03 E0= -.96936619E+03  d E =-.969366E+03
   2 F= -.96952971E+03 E0= -.96952971E+03  d E =-.969530E+03
   3 F= -.96954000E+03 E0= -.96954000E+03  d E =-.969540E+03
   4 F= -.96958087E+03 E0= -.96958087E+03  d E =-.969581E+03
   5 F= -.96957721E+03 E0= -.96957721E+03  d E =-.969577E+03
   6 F= -.96959600E+03 E0= -.96959600E+03  d E =-.969596E+03
   7 F= -.96959479E+03 E0= -.96959479E+03  d E =-.969595E+03
   8 F= -.96959977E+03 E0= -.96959977E+03  d E =-.969600E+03
   9 F= -.96959888E+03 E0= -.96959888E+03  d E =-.969599E+03
  10 F= -.96960164E+03 E0= -.96960164E+03  d E =-.969602E+03
  11 F= -.96960121E+03 E0= -.96960121E+03  d E =-.969601E+03
  12 F= -.96960286E+03 E0= -.96960286E+03  d E =-.969603E+03
   1 F= -.96960266E+03 E0= -.96960266E+03  d E =-.344789E-37

       N       E                     dE             d eps       ncg     rms          rms(c)
...
DAV:   3    -0.969602652575E+03    0.31021E-01   -0.88023E-02   560   0.780E-01    0.384E-01
DAV:   4    -0.969602230063E+03    0.42251E-03   -0.60500E-02   600   0.512E-01    0.253E-01
DAV:   5    -0.969602684595E+03   -0.45453E-03   -0.85420E-03   624   0.238E-01    0.242E-01
DAV:   6    -0.969602876297E+03   -0.19170E-03   -0.41670E-03   688   0.157E-01    0.124E-01
DAV:   7    -0.969602610170E+03    0.26613E-03   -0.32486E-03   544   0.172E-01    0.544E-02
DAV:   8    -0.969602661227E+03   -0.51057E-04   -0.24033E-04   264   0.713E-02
   1 F= -.96960266E+03 E0= -.96960266E+03  d E =-.344789E-37

  free  energy   TOTEN  =      -969.60266123 eV
  energy  without entropy=     -969.60266123  energy(sigma->0) =     -969.60266123
```

At this charge every ion could keep its nominal one. It started from the perfect crystal's positions, slightly shaken. In 14 steps F fell by 0.34 eV, E0 ended at −969.6027 eV, and the largest force ended at 0.041 eV/Å. Its electrons are even in number, and this run had no unpaired spins. The relaxation and the second sampling of k took 22 min of wall time on 16 CPU cores.

Its atoms are Li 1 to 4, Cl 5 to 9, Ge 10 to 21, Se 22 to 56, Y 57 to 60 and La 61 to 64. These are the relaxed atoms nearest to the defect, and any others that moved far.

| Atom | From the defect (Å) | Offset x, y, z (Å) | Moved (Å) |
|---|---|---|---|
| Cl9 (the defect's) | 0.00 | 0.00 0.00 0.00 | 0.29 |
| Ge13 | 2.28 | 1.16 −1.96 −0.05 | 0.26 |
| Li3 | 2.87 | 1.72 1.16 1.99 | 0.20 |
| La63 | 3.04 | 1.25 2.12 −1.79 | 0.08 |
| Se38 | 3.57 | −0.20 0.19 3.56 | 0.15 |
| Se54 | 3.68 | −0.38 −3.66 −0.01 | 0.04 |
| Se32 | 3.69 | 3.49 1.20 0.03 | 0.05 |
| Se26 | 3.70 | −2.12 2.37 −1.90 | 0.03 |
| Se27 | 3.73 | 2.54 −1.94 1.91 | 0.11 |
| Se56 | 3.75 | −0.23 0.18 −3.74 | 0.04 |
| Se22 | 3.80 | 2.55 −2.01 −1.98 | 0.11 |
| Se23 | 3.91 | −2.40 2.43 1.90 | 0.01 |
| Ge11 | 4.13 | −1.69 3.77 0.03 | 0.02 |
| Ge12 | 4.35 | 0.94 −1.78 3.85 | 0.03 |

VASP's levels round the last filled one were these, in eV.

```
 k-point     1 :       0.1880   -0.1470   -0.4170
  band No.  band energies     occupation
    187       0.3877      2.00000
    188       0.4316      2.00000
    189       0.4607      2.00000
    190       0.5404      2.00000
    191       0.6465      2.00000
    192       0.7468      2.00000
    193       2.4405      0.00000
    194       2.6717      0.00000
    195       2.7191      0.00000
    196       2.8056      0.00000
    197       2.8382      0.00000
    198       2.9078      0.00000
```

The mean potential at the atoms differs from the perfect cell's so that +0.040 eV is added to each, and the perfect cell's highest filled level, 0.836 eV, is taken away. The shares are from VASP's projections on the atoms.

| Band | Level (eV) | Filling | Atoms spanned | Largest shares |
|---|---|---|---|---|
| 192 | −0.05 | 1.00 | 5.9 | Se30 33%, Se48 20%, Se31 10% |
| 193 | 1.64 | 0.00 | 18.4 | Ge13 15%, Se27 9%, Se22 9% |

VASP's potentials at the atoms were these, in eV.

```
       1 -30.4217       2 -30.0547       3 -30.4836       4 -30.4756       5 -96.4574
       6 -97.1620       7 -97.0403       8 -97.0690       9 -98.5768      10 -39.9068
      11 -39.9539      12 -39.9365      13 -40.5502      14 -39.8655      15 -39.8442
      16 -39.9416      17 -39.8601      18 -39.9723      19 -39.8841      20 -39.9063
      21 -39.9171      22 -61.5915      23 -61.1417      24 -61.2665      25 -61.2860
      26 -61.4300      27 -61.6000      28 -60.9264      29 -60.8655      30 -60.4636
      31 -60.3574      32 -60.4988      33 -60.4107      34 -60.5891      35 -60.5233
      36 -60.5894      37 -60.5216      38 -60.3913      39 -61.3294      40 -61.2736
      41 -61.2849      42 -61.3666      43 -61.3371      44 -61.3381      45 -60.5826
      46 -60.6557      47 -60.4564      48 -60.5545      49 -60.4097      50 -60.4757
      51 -60.5419      52 -60.6130      53 -60.6067      54 -60.9300      55 -60.4661
      56 -60.5488      57 -43.5039      58 -43.5445      59 -43.6350      60 -43.4659
      61-108.2017      62-108.5722      63-108.4068      64-108.0199
```

The point-charge model gives +0.163 eV for the images. Beyond 6.09 Å the 28 far atoms' potentials differ from the model's by +0.049 V, with a scatter of 0.018 V. So E_corr = 0.163 − (+1)(0.049) = +0.114 eV.

E_defect − E_perfect = −969.6027 − (−975.3983) = 5.796 eV.

With the second sampling of k the same atoms gave this.

```
   1 F= -.96912167E+03 E0= -.96912167E+03  d E =-.147631E-26
```

There the difference is −969.1217 − (−974.9118) = 5.790 eV. The error bar is √(0.005² + 0.018² + 0.001²), which is rounded to 0.02 eV.

Against the pure elements, with E_F = 0, E_f = 5.796 + (0.114) + (−14.157) − (−5.949) + (+1)(0.750) = −1.55 ± 0.02 eV. It becomes −1.55 + (−0.12) − (−1.62) = −0.05 eV when Cl-rich and −1.55 + (−0.35) − (−1.73) = −0.17 eV when Cl-poor.

##### Charge 0

VASP printed this energy after each step of the relaxation, in eV, and then these last iterations.

```
   1 F= -.96698218E+03 E0= -.96698218E+03  d E =-.891875E-06  mag=     1.0000
   1 F= -.96715630E+03 E0= -.96715630E+03  d E =-.967156E+03  mag=     1.0001
   2 F= -.96741099E+03 E0= -.96741099E+03  d E =-.967411E+03  mag=     1.0001
   3 F= -.96743826E+03 E0= -.96743826E+03  d E =-.967438E+03  mag=     1.0000
   4 F= -.96750282E+03 E0= -.96750282E+03  d E =-.967503E+03  mag=     1.0000
   5 F= -.96750812E+03 E0= -.96750812E+03  d E =-.967508E+03  mag=     1.0000
   6 F= -.96753542E+03 E0= -.96753542E+03  d E =-.967535E+03  mag=     1.0000
   7 F= -.96753932E+03 E0= -.96753932E+03  d E =-.967539E+03  mag=     1.0000
   8 F= -.96755590E+03 E0= -.96755590E+03  d E =-.967556E+03  mag=     1.0000
   9 F= -.96755803E+03 E0= -.96755803E+03  d E =-.967558E+03  mag=     1.0000
  10 F= -.96756423E+03 E0= -.96756423E+03  d E =-.967564E+03  mag=     1.0000
  11 F= -.96756383E+03 E0= -.96756383E+03  d E =-.967564E+03  mag=     1.0000
  12 F= -.96756713E+03 E0= -.96756713E+03  d E =-.967567E+03  mag=     1.0000
  13 F= -.96756677E+03 E0= -.96756677E+03  d E =-.967567E+03  mag=     1.0000
  14 F= -.96756944E+03 E0= -.96756944E+03  d E =-.967569E+03  mag=     1.0000
   1 F= -.96756814E+03 E0= -.96756814E+03  d E =-.360935E-27  mag=     1.0000

       N       E                     dE             d eps       ncg     rms          rms(c)
...
DAV:   3    -0.967572960405E+03    0.55427E-01   -0.14086E-01  1168   0.109E+00    0.515E-01
DAV:   4    -0.967568130290E+03    0.48301E-02   -0.96131E-02  1248   0.714E-01    0.308E-01
DAV:   5    -0.967569031359E+03   -0.90107E-03   -0.19195E-02  1232   0.351E-01    0.317E-01
DAV:   6    -0.967568428716E+03    0.60264E-03   -0.30056E-03  1344   0.164E-01    0.146E-01
DAV:   7    -0.967568212515E+03    0.21620E-03   -0.20578E-03  1104   0.127E-01    0.683E-02
DAV:   8    -0.967568143115E+03    0.69400E-04   -0.10761E-03   952   0.113E-01
   1 F= -.96756814E+03 E0= -.96756814E+03  d E =-.360935E-27  mag=     1.0000

  free  energy   TOTEN  =      -967.56814311 eV
  energy  without entropy=     -967.56814311  energy(sigma->0) =     -967.56814311
```

It has 1 electron more than the nominal charges would give. It started from PET-MAD's structure, with the bonds round one or two ions bent to hold the extra charge, slightly shaken. In 16 steps F fell by 0.59 eV, E0 ended at −967.5681 eV, and the largest force ended at 0.047 eV/Å. The cell's moment is 1.00 μB. The relaxation and the second sampling of k took 43 min of wall time on 16 CPU cores.

Its atoms are Li 1 to 4, Cl 5 to 9, Ge 10 to 21, Se 22 to 56, Y 57 to 60 and La 61 to 64. These are the relaxed atoms nearest to the defect, and any others that moved far or hold much spin, with the moments that VASP found in their spheres.

| Atom | From the defect (Å) | Offset x, y, z (Å) | Moved (Å) | Moment (μB) |
|---|---|---|---|---|
| Cl9 (the defect's) | 0.00 | 0.00 0.00 0.00 | 0.41 | 0.10 |
| Li3 | 2.50 | 1.64 0.68 1.75 | 0.16 | 0.00 |
| Ge13 | 2.63 | 1.20 −2.33 −0.23 | 0.20 | 0.20 |
| La63 | 2.84 | 1.30 1.66 −1.90 | 0.13 | 0.00 |
| Se38 | 3.49 | −0.15 −0.37 3.47 | 0.10 | 0.00 |
| Se26 | 3.50 | −2.10 1.88 −2.07 | 0.02 | 0.00 |
| Se23 | 3.54 | −2.38 1.95 1.74 | 0.03 | 0.01 |
| Se32 | 3.65 | 3.58 0.70 −0.12 | 0.05 | 0.00 |
| Ge11 | 3.68 | −1.66 3.28 −0.13 | 0.02 | 0.00 |
| Se56 | 3.83 | −0.15 −0.35 −3.81 | 0.13 | 0.00 |
| Se48 | 4.02 | 0.56 3.98 −0.09 | 0.08 | 0.00 |
| Se27 | 4.14 | 2.61 −2.60 1.87 | 0.17 | 0.10 |
| Se54 | 4.14 | −0.34 −4.12 −0.18 | 0.09 | 0.09 |
| Se22 | 4.42 | 2.65 −2.72 −2.28 | 0.24 | 0.14 |

VASP's levels round the last filled one were these, in eV.

```
 spin component 1
 k-point     1 :       0.1880   -0.1470   -0.4170
  band No.  band energies     occupation
    188       0.4578      1.00000
    189       0.4828      1.00000
    190       0.5921      1.00000
    191       0.6607      1.00000
    192       0.7342      1.00000
    193       1.5011      1.00000
    194       2.6207      0.00000
    195       2.7371      0.00000
    196       2.8289      0.00000
    197       2.9161      0.00000
    198       2.9434      0.00000
    199       2.9874      0.00000
 spin component 2
 k-point     1 :       0.1880   -0.1470   -0.4170
  band No.  band energies     occupation
    187       0.4231      1.00000
    188       0.4652      1.00000
    189       0.4946      1.00000
    190       0.6008      1.00000
    191       0.6671      1.00000
    192       0.7383      1.00000
    193       2.0676      0.00000
    194       2.6386      0.00000
    195       2.7446      0.00000
    196       2.8414      0.00000
    197       2.9234      0.00000
    198       2.9596      0.00000
```

The mean potential at the atoms differs from the perfect cell's so that −0.004 eV is added to each, and the perfect cell's highest filled level, 0.836 eV, is taken away. The shares are from VASP's projections on the atoms.

| Spin | Band | Level (eV) | Filling | Atoms spanned | Largest shares |
|---|---|---|---|---|---|
| up | 193 | 0.66 | 1.00 | 7.2 | Ge13 26%, Se22 17%, Cl9 13% |
| up | 194 | 1.78 | 0.00 | 24.9 | Ge17 7%, Se26 7%, Se40 7% |
| down | 192 | −0.10 | 1.00 | 7.8 | Se30 28%, Se48 18%, Se31 9% |
| down | 193 | 1.23 | 0.00 | 7.5 | Ge13 26%, Se22 16%, Se27 12% |

E_defect − E_perfect = −967.5681 − (−975.3983) = 7.830 eV.

With the second sampling of k the same atoms gave this.

```
   1 F= -.96714612E+03 E0= -.96714612E+03  d E =-.813148E-25  mag=     1.0000
```

There the difference is −967.1461 − (−974.9118) = 7.766 eV. The error bar is √(0.064² + 0.002²), which is rounded to 0.07 eV.

Against the pure elements, with E_F = 0, E_f = 7.830 + (−14.157) − (−5.949) = −0.38 ± 0.07 eV. It becomes −0.38 + (−0.12) − (−1.62) = 1.12 eV when Cl-rich and −0.38 + (−0.35) − (−1.73) = 1.00 eV when Cl-poor.

##### Charge −1

VASP printed this energy after each step of the relaxation, in eV, and then these last iterations.

```
   1 F= -.96457076E+03 E0= -.96457076E+03  d E =-.143256E-09
   1 F= -.96513054E+03 E0= -.96513054E+03  d E =-.965131E+03
   2 F= -.96543165E+03 E0= -.96543165E+03  d E =-.965432E+03
   3 F= -.96566677E+03 E0= -.96566677E+03  d E =-.965667E+03
   4 F= -.96575012E+03 E0= -.96575012E+03  d E =-.965750E+03
   5 F= -.96582026E+03 E0= -.96582026E+03  d E =-.965820E+03
   6 F= -.96584446E+03 E0= -.96584446E+03  d E =-.965844E+03
   7 F= -.96588819E+03 E0= -.96588819E+03  d E =-.965888E+03
   8 F= -.96589784E+03 E0= -.96589784E+03  d E =-.965898E+03
   9 F= -.96591210E+03 E0= -.96591210E+03  d E =-.965912E+03
  10 F= -.96591244E+03 E0= -.96591244E+03  d E =-.965912E+03
  11 F= -.96591803E+03 E0= -.96591803E+03  d E =-.965918E+03
  12 F= -.96591854E+03 E0= -.96591854E+03  d E =-.965919E+03
  13 F= -.96592137E+03 E0= -.96592137E+03  d E =-.965921E+03
  14 F= -.96592125E+03 E0= -.96592125E+03  d E =-.965921E+03
  15 F= -.96592347E+03 E0= -.96592347E+03  d E =-.965923E+03
   1 F= -.96592347E+03 E0= -.96592347E+03  d E =-.676932E-45
   1 F= -.96591776E+03 E0= -.96591776E+03  d E =-.478907E-14
   1 F= -.96592578E+03 E0= -.96592578E+03  d E =-.240057E-53

       N       E                     dE             d eps       ncg     rms          rms(c)
...
DAV:   7    -0.965924197653E+03    0.19580E-03   -0.12825E-02   512   0.274E-01    0.136E-01
DAV:   8    -0.965924548614E+03   -0.35096E-03   -0.41821E-03   584   0.188E-01    0.182E-01
DAV:   9    -0.965924692067E+03   -0.14345E-03   -0.80672E-04   400   0.722E-02    0.106E-01
DAV:  10    -0.965925123668E+03   -0.43160E-03   -0.21566E-04   256   0.660E-02    0.573E-02
DAV:  11    -0.965925791991E+03   -0.66832E-03   -0.12308E-03   464   0.837E-02    0.347E-02
DAV:  12    -0.965925784263E+03    0.77276E-05   -0.14716E-04   232   0.719E-02
   1 F= -.96592578E+03 E0= -.96592578E+03  d E =-.240057E-53

  free  energy   TOTEN  =      -965.92578426 eV
  energy  without entropy=     -965.92578426  energy(sigma->0) =     -965.92578426
```

It has 2 electrons more than the nominal charges would give. It started from the perfect crystal's positions, slightly shaken. In 19 steps F fell by 1.36 eV, E0 ended at −965.9258 eV, and the largest force ended at 0.041 eV/Å. Its electrons are even in number, and this run had no unpaired spins. The relaxation and the second sampling of k took 24 min of wall time on 16 CPU cores.

Its atoms are Li 1 to 4, Cl 5 to 9, Ge 10 to 21, Se 22 to 56, Y 57 to 60 and La 61 to 64. These are the relaxed atoms nearest to the defect, and any others that moved far.

| Atom | From the defect (Å) | Offset x, y, z (Å) | Moved (Å) |
|---|---|---|---|
| Cl9 (the defect's) | 0.00 | 0.00 0.00 0.00 | 1.07 |
| Li3 | 2.33 | 1.74 0.05 1.55 | 0.22 |
| La63 | 2.72 | 1.33 1.08 −2.11 | 0.21 |
| Ge13 | 3.05 | 0.95 −2.84 −0.55 | 0.16 |
| Ge11 | 3.22 | −1.63 2.74 −0.45 | 0.15 |
| Se23 | 3.34 | −2.59 1.54 1.44 | 0.37 |
| Se26 | 3.40 | −2.08 1.29 −2.36 | 0.08 |
| Se38 | 3.42 | −0.12 −1.08 3.25 | 0.09 |
| Se48 | 3.63 | 0.55 3.55 −0.48 | 0.34 |
| Se32 | 3.65 | 3.63 0.04 −0.39 | 0.05 |
| Se56 | 4.12 | −0.12 −0.98 −4.00 | 0.21 |
| Se27 | 4.43 | 2.65 −3.21 1.52 | 0.11 |
| Se30 | 4.49 | 0.61 3.13 3.16 | 0.18 |
| Ge10 | 4.57 | −1.64 2.63 3.35 | 0.03 |

VASP's levels round the last filled one were these, in eV.

```
 k-point     1 :       0.1880   -0.1470   -0.4170
  band No.  band energies     occupation
    188       0.5200      2.00000
    189       0.6171      2.00000
    190       0.6376      2.00000
    191       0.6963      2.00000
    192       0.7728      2.00000
    193       1.2879      2.00000
    194       2.6135      0.00000
    195       2.7419      0.00000
    196       2.8142      0.00000
    197       2.9211      0.00000
    198       2.9642      0.00000
    199       3.0251      0.00000
```

The mean potential at the atoms differs from the perfect cell's so that −0.059 eV is added to each, and the perfect cell's highest filled level, 0.836 eV, is taken away. The shares are from VASP's projections on the atoms.

| Band | Level (eV) | Filling | Atoms spanned | Largest shares |
|---|---|---|---|---|
| 193 | 0.39 | 1.00 | 8.1 | Ge13 23%, Se22 16%, Se54 15% |
| 194 | 1.72 | 0.00 | 26.4 | Ge17 7%, Se43 7%, Se40 7% |

VASP's potentials at the atoms were these, in eV.

```
       1 -30.5299       2 -30.1214       3 -30.0345       4 -30.4955       5 -96.5787
       6 -97.1926       7 -96.9924       8 -97.1308       9 -96.8669      10 -39.9080
      11 -39.8717      12 -39.7190      13 -38.8824      14 -39.9733      15 -39.8633
      16 -39.8313      17 -39.9638      18 -39.7448      19 -39.8774      20 -39.8460
      21 -39.9413      22 -60.7626      23 -61.0950      24 -61.3356      25 -61.3376
      26 -61.3151      27 -60.8455      28 -60.7604      29 -60.8649      30 -60.5223
      31 -60.4688      32 -60.3622      33 -60.4481      34 -60.4614      35 -60.5281
      36 -60.4337      37 -60.5851      38 -60.2154      39 -61.2624      40 -61.3056
      41 -61.2283      42 -61.3183      43 -61.4066      44 -61.2812      45 -60.6844
      46 -60.5635      47 -60.4127      48 -60.4276      49 -60.5182      50 -60.4665
      51 -60.6537      52 -60.5994      53 -60.4730      54 -59.9712      55 -60.5228
      56 -60.4773      57 -43.4974      58 -43.3629      59 -43.2866      60 -43.4880
      61-108.2230      62-108.5344      63-108.1206      64-108.0966
```

The point-charge model gives +0.163 eV for the images. Beyond 6.09 Å the 27 far atoms' potentials differ from the model's by −0.062 V, with a scatter of 0.058 V. So E_corr = 0.163 − (−1)(−0.062) = +0.101 eV.

E_defect − E_perfect = −965.9258 − (−975.3983) = 9.473 eV.

With the second sampling of k the same atoms gave this.

```
   1 F= -.96553464E+03 E0= -.96553464E+03  d E =-.225254E-13
```

There the difference is −965.5346 − (−974.9118) = 9.377 eV. The error bar is √(0.095² + 0.058² + 0.003²), which is rounded to 0.11 eV.

Against the pure elements, with E_F = 0, E_f = 9.473 + (0.101) + (−14.157) − (−5.949) + (−1)(0.750) = 0.62 ± 0.11 eV. It becomes 0.62 + (−0.12) − (−1.62) = 2.11 eV when Cl-rich and 0.62 + (−0.35) − (−1.73) = 2.00 eV when Cl-poor.

##### Its transition levels

Its lowest states cross where E_F = (0.62 − (−1.55))/2 = 1.08 eV, from +1 to −1.

### All the formation energies

| Defect | Charge | Cl-rich (eV) | Cl-poor (eV) | Error bar (eV) |
|---|---|---|---|---|
| Li vacancy | +1 | 0.44 | 0.55 | 0.13 |
| Li vacancy | 0 | 0.72 | 0.84 | 0.05 |
| Li vacancy | −1 | 1.35 | 1.47 | 0.03 |
| Li interstitial | +1 | −0.60 | −0.71 | 0.04 |
| Li interstitial | 0 | 0.91 | 0.79 | 0.23 |
| Li interstitial | −1 | 2.47 | 2.36 | 0.26 |
| Li-on-La antisite | 0 | 1.88 | 2.11 | 0.15 |
| Li-on-La antisite | −1 | 2.28 | 2.52 | 0.10 |
| Li-on-La antisite | −2 | 3.11 | 3.34 | 0.14 |
| Li-on-Y antisite | 0 | 1.97 | 2.21 | 0.13 |
| Li-on-Y antisite | −1 | 2.46 | 2.69 | 0.10 |
| Li-on-Y antisite | −2 | 3.02 | 3.25 | 0.12 |
| Li-on-Ge antisite | +1 | 1.79 | 2.14 | 0.22 |
| Li-on-Ge antisite | 0 | 2.16 | 2.51 | 0.13 |
| Li-on-Ge antisite | −1 | 3.02 | 3.37 | 0.12 |
| Li-on-Ge antisite | −2 | 3.79 | 4.14 | 0.14 |
| Li-on-Ge antisite | −3 | 4.92 | 5.27 | 0.18 |
| La vacancy | +1 | 1.71 | 2.06 | 0.20 |
| La vacancy | 0 | 2.48 | 2.83 | 0.18 |
| La vacancy | −1 | 3.03 | 3.38 | 0.13 |
| La vacancy | −2 | 3.93 | 4.28 | 0.15 |
| La vacancy | −3 | 5.17 | 5.52 | 0.28 |
| La interstitial | +3 | 2.29 | 1.94 | 0.27 |
| La interstitial | +2 | 2.70 | 2.35 | 0.16 |
| La interstitial | +1 | 2.81 | 2.46 | 0.11 |
| La-on-Li antisite | +2 | −1.31 | −1.54 | 0.09 |
| La-on-Li antisite | +1 | −0.12 | −0.35 | 0.21 |
| La-on-Li antisite | 0 | 1.09 | 0.85 | 0.29 |
| La-on-Y antisite | 0 | 0.20 | 0.20 | 0.03 |
| La-on-Ge antisite | 0 | 2.06 | 2.18 | 0.08 |
| La-on-Ge antisite | −1 | 2.53 | 2.65 | 0.12 |
| Y vacancy | +1 | 2.78 | 3.12 | 0.28 |
| Y vacancy | 0 | 2.89 | 3.24 | 0.21 |
| Y vacancy | −1 | 3.34 | 3.69 | 0.17 |
| Y vacancy | −2 | 4.14 | 4.49 | 0.14 |
| Y vacancy | −3 | 5.21 | 5.56 | 0.26 |
| Y interstitial | +3 | 2.18 | 1.83 | 0.35 |
| Y interstitial | +2 | 2.99 | 2.65 | 0.24 |
| Y interstitial | +1 | 2.97 | 2.62 | 0.10 |
| Y-on-Li antisite | +2 | −1.52 | −1.75 | 0.10 |
| Y-on-Li antisite | +1 | −0.33 | −0.56 | 0.22 |
| Y-on-Li antisite | 0 | 0.87 | 0.63 | 0.28 |
| Y-on-La antisite | 0 | −0.21 | −0.21 | 0.01 |
| Y-on-La antisite | −1 | 1.60 | 1.60 | 0.26 |
| Y-on-La antisite | −2 | 3.49 | 3.49 | 0.33 |
| Y-on-Ge antisite | +1 | 1.35 | 1.47 | 0.22 |
| Y-on-Ge antisite | 0 | 1.93 | 2.05 | 0.17 |
| Y-on-Ge antisite | −1 | 2.45 | 2.57 | 0.15 |
| Ge vacancy | 0 | 1.72 | 2.19 | 0.11 |
| Ge vacancy | −1 | 3.85 | 4.32 | 0.12 |
| Ge vacancy | −2 | 4.70 | 5.16 | 0.16 |
| Ge vacancy | −3 | 6.25 | 6.72 | 0.19 |
| Ge vacancy | −4 | 8.18 | 8.64 | 0.24 |
| Ge interstitial | +3 | 0.99 | 0.52 | 0.60 |
| Ge interstitial | +2 | 0.85 | 0.39 | 0.19 |
| Ge-on-Li antisite | +3 | −0.19 | −0.54 | 0.28 |
| Ge-on-Li antisite | +2 | −0.41 | −0.76 | 0.12 |
| Ge-on-Li antisite | +1 | −0.55 | −0.90 | 0.04 |
| Ge-on-Li antisite | 0 | 1.03 | 0.68 | 0.24 |
| Ge-on-Li antisite | −1 | 2.40 | 2.05 | 0.25 |
| Ge-on-La antisite | +1 | 0.59 | 0.48 | 0.16 |
| Ge-on-La antisite | 0 | 1.04 | 0.93 | 0.09 |
| Ge-on-La antisite | −1 | 1.77 | 1.66 | 0.04 |
| Ge-on-Y antisite | +1 | 0.51 | 0.39 | 0.07 |
| Ge-on-Y antisite | 0 | 1.09 | 0.97 | 0.01 |
| Ge-on-Y antisite | −1 | 1.78 | 1.67 | 0.04 |
| Ge-on-Se antisite | 0 | 1.56 | 0.86 | 0.03 |
| Ge-on-Se antisite | −1 | 3.02 | 2.32 | 0.07 |
| Ge-on-Se antisite | −2 | 4.15 | 3.45 | 0.31 |
| Se vacancy | +2 | 0.59 | 0.35 | 0.13 |
| Se vacancy | +1 | 0.66 | 0.43 | 0.05 |
| Se vacancy | 0 | 0.75 | 0.52 | 0.03 |
| Se interstitial | 0 | 1.91 | 2.14 | 0.01 |
| Se interstitial | −1 | 2.80 | 3.03 | 0.13 |
| Se interstitial | −2 | 4.05 | 4.28 | 0.32 |
| Se-on-Ge antisite | +2 | 0.91 | 1.61 | 0.23 |
| Se-on-Ge antisite | +1 | 1.30 | 2.00 | 0.13 |
| Se-on-Ge antisite | 0 | 1.68 | 2.37 | 0.17 |
| Se-on-Cl antisite | +1 | 1.16 | 1.28 | 0.03 |
| Se-on-Cl antisite | 0 | 1.38 | 1.49 | 0.04 |
| Se-on-Cl antisite | −1 | 2.28 | 2.39 | 0.14 |
| Cl vacancy | +1 | −0.17 | −0.29 | 0.03 |
| Cl vacancy | 0 | 1.39 | 1.28 | 0.25 |
| Cl vacancy | −1 | 2.92 | 2.80 | 0.27 |
| Cl interstitial | +1 | 1.61 | 1.73 | 0.23 |
| Cl interstitial | 0 | 1.76 | 1.88 | 0.01 |
| Cl interstitial | −1 | 2.08 | 2.19 | 0.05 |
| Cl-on-Se antisite | +1 | −0.05 | −0.17 | 0.02 |
| Cl-on-Se antisite | 0 | 1.12 | 1.00 | 0.07 |
| Cl-on-Se antisite | −1 | 2.11 | 2.00 | 0.11 |

These are for a Fermi level at the valence band's top, and each grows by its charge times the Fermi level.

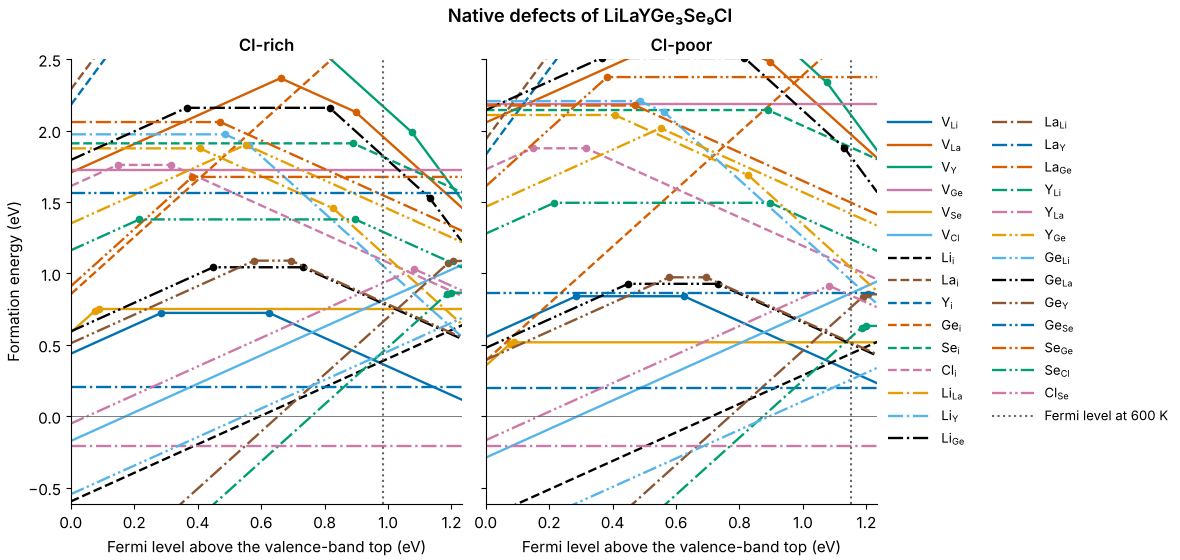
Each defect's formation energy against the Fermi level, in the lowest of the charge states that gave an energy, under Cl-rich and Cl-poor conditions. A line's slope is the charge, and a dot is a transition level. Vacancies (V) are solid, interstitials (i) dashed and antisites dash-dotted. The dotted line is the Fermi level at which the undoped crystal is neutral at 600 K. Lines above 2.5 eV or below −0.6 eV are cut off.

| Defect | Transition levels (eV above the valence band's top) |
|---|---|
| Li vacancy | (+1/0) at 0.29 ± 0.09; (0/−1) at 0.62 ± 0.05 |
| Li interstitial | +1 throughout, of the charges tried |
| Li-on-La antisite | (0/−1) at 0.41 ± 0.08; (−1/−2) at 0.83 ± 0.17 |
| Li-on-Y antisite | (0/−1) at 0.49 ± 0.23; (−1/−2) at 0.56 ± 0.14 |
| Li-on-Ge antisite | (+1/0) at 0.37 ± 0.14; (0/−2) at 0.82 ± 0.05; (−2/−3) at 1.13 ± 0.20 (at +1 a hole is on a host Se 4.2 Å away) |
| La vacancy | (+1/−1) at 0.66 ± 0.05; (−1/−2) at 0.90 ± 0.16 |
| La interstitial | (+3/+1) at 0.26 ± 0.14 |
| La-on-Li antisite | (+2/+1) at 1.19 ± 0.24; (+1/0) at 1.21 ± 0.10 |
| La-on-Y antisite | 0 throughout, of the charges tried |
| La-on-Ge antisite | (0/−1) at 0.47 ± 0.11 |
| Y vacancy | (+1/0) at 0.11 ± 0.18; (0/−1) at 0.46 ± 0.08; (−1/−2) at 0.79 ± 0.15; (−2/−3) at 1.08 ± 0.29 |
| Y interstitial | (+3/+1) at 0.39 ± 0.18 |
| Y-on-Li antisite | (+2/+1) at 1.18 ± 0.24; (+1/0) at 1.20 ± 0.10 |
| Y-on-La antisite | 0 throughout, of the charges tried |
| Y-on-Ge antisite | (+1/−1) at 0.55 ± 0.07 (at +1 a hole is on a host Se 8.2 Å away) |
| Ge vacancy | 0 throughout, of the charges tried |
| Ge interstitial | +2 throughout, of the charges tried (no energy for charge +4) |
| Ge-on-Li antisite | +1 throughout, of the charges tried |
| Ge-on-La antisite | (+1/0) at 0.45 ± 0.08; (0/−1) at 0.73 ± 0.09 |
| Ge-on-Y antisite | (+1/0) at 0.58 ± 0.07; (0/−1) at 0.69 ± 0.05 |
| Ge-on-Se antisite | 0 throughout, of the charges tried |
| Se vacancy | (+2/+1) at 0.08 ± 0.12; (+1/0) at 0.09 ± 0.04 |
| Se interstitial | (0/−1) at 0.89 ± 0.12 |
| Se-on-Ge antisite | (+2/0) at 0.38 ± 0.12 |
| Se-on-Cl antisite | (+1/0) at 0.22 ± 0.05; (0/−1) at 0.90 ± 0.13 |
| Cl vacancy | +1 throughout, of the charges tried |
| Cl interstitial | (+1/0) at 0.15 ± 0.23; (0/−1) at 0.32 ± 0.05 |
| Cl-on-Se antisite | (+1/−1) at 1.08 ± 0.05 |

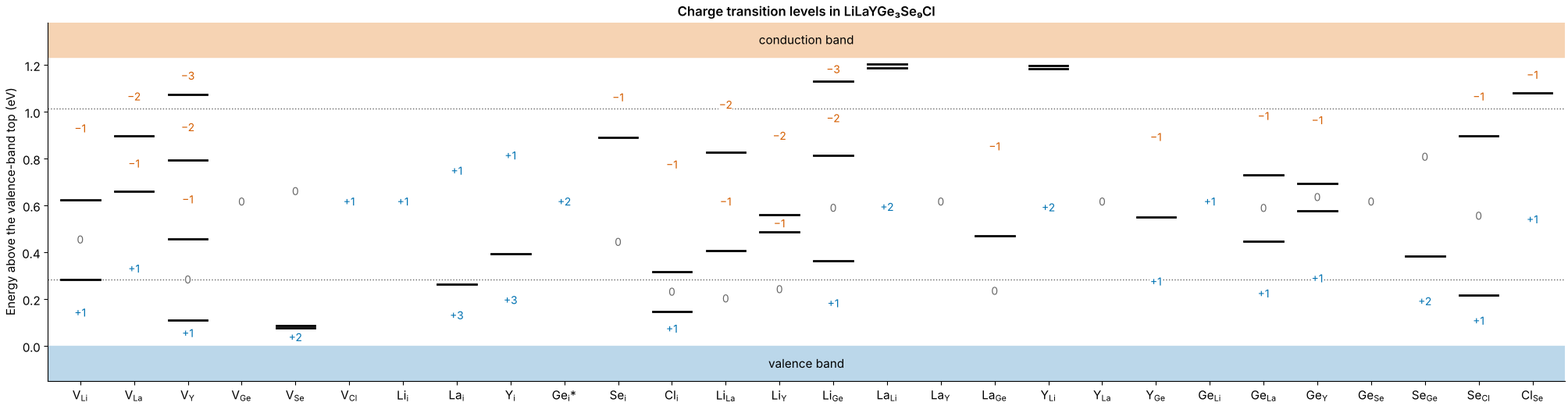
Each defect's transition levels in the gap, as black bars, with the charge that it takes for a Fermi level between them. Only some charges were tried, so a level can be missing, most of all for a dear defect. A defect without a bar keeps one of those charges across the gap, and a range too narrow for a label has none. A star marks one for which some charge gave no energy, so that its levels may be incomplete or misplaced. The band edges are HSE06's, and the dotted lines are those of r²SCAN+rVV10.

### Disorder that keeps the composition

A set of defects that changes neither the composition nor the charge has an energy that depends on no chemical potential or band edge. Its members are far apart, and take the cheapest of their calculated charges that cancel, one for each kind. Where a charge gave no energy, that can force unlikely ones, and the sum is only an upper bound. In its error bar their changes with k add with their signs.

| Set | Defects | Their E_f against the pure elements (eV) | Sum (eV) | For each defect (eV) |
|---|---|---|---|---|
| La–Y exchange | La-on-Y antisite at 0, Y-on-La antisite at 0 | (−0.32) + (0.31) | −0.01 ± 0.02 | 0.00 |
| Li Frenkel pair | Li vacancy at −1, Li interstitial at +1 | (3.62) + (−2.86) | 0.75 ± 0.05 | 0.38 |
| Li–Y exchange | Li-on-Y antisite at −2, Y-on-Li antisite at +2 | (5.92) + (−4.42) | 1.50 ± 0.15 | 0.75 |
| Li–La exchange | Li-on-La antisite at −2, La-on-Li antisite at +2 | (6.53) + (−4.73) | 1.80 ± 0.17 | 0.90 |
| Cl Frenkel pair | Cl vacancy at +1, Cl interstitial at −1 | (1.44) + (0.46) | 1.90 ± 0.06 | 0.95 |
| Se–Cl exchange | Se-on-Cl antisite at −1, Cl-on-Se antisite at +1 | (3.77) + (−1.55) | 2.22 ± 0.15 | 1.11 |
| Schottky set | Cl vacancy at +1, 3 × Ge vacancy at 0, La vacancy at +1, Li vacancy at −1, 9 × Se vacancy at 0, Y vacancy at −1 | (1.44) + 3 × (2.18) + (7.39) + (3.62) + 9 × (0.87) + (8.52), with 16 atoms returned to the crystal at −1.073 each | 18.15 ± 0.90 | 1.13 |
| Li–Ge exchange | Li-on-Ge antisite at −1, Ge-on-Li antisite at +1 | (1.21) + (1.27) | 2.48 ± 0.12 | 1.24 |
| Se Frenkel pair | Se vacancy at 0, Se interstitial at 0 | (0.87) + (1.79) | 2.66 ± 0.03 | 1.33 |
| Y–Ge exchange | Y-on-Ge antisite at −1, Ge-on-Y antisite at +1 | (−2.26) + (5.23) | 2.96 ± 0.17 | 1.48 |
| La–Ge exchange | La-on-Ge antisite at 0, Ge-on-La antisite at 0 | (−3.17) + (6.28) | 3.10 ± 0.01 | 1.55 |
| Ge–Se exchange | Ge-on-Se antisite at 0, Se-on-Ge antisite at 0 | (1.22) + (2.01) | 3.24 ± 0.14 | 1.62 |
| Ge Frenkel pair | Ge vacancy at −2, Ge interstitial at +2 | (5.15) + (0.40) | 5.55 ± 0.25 | 2.78 |
| La Frenkel pair | La vacancy at −1, La interstitial at +1 | (8.72) + (−2.88) | 5.84 ± 0.23 | 2.92 |
| Y Frenkel pair | Y vacancy at −1, Y interstitial at +1 | (8.52) + (−2.21) | 6.31 ± 0.25 | 3.16 |

### A larger supercell

The error bars leave out the supercell's size, so the leading defects were relaxed again in 192 atoms, a cell with edges of 19.60, 19.67 and 19.75 Å. Only the directions in which it grew are tested. Each started from the smaller cell's displacements, with the k-point (0.230, −0.230, 0.208).

The perfect supercell's runs took 119 min of wall time on 16 CPU cores. VASP's last iterations for it, and its energy in eV, were these.

```
       N       E                     dE             d eps       ncg     rms          rms(c)
...
DAV:   3    -0.292557559820E+04    0.12055E+00   -0.34498E-01  1488   0.982E-01    0.753E-01
DAV:   4    -0.292556753209E+04    0.80661E-02   -0.27922E-01  1648   0.720E-01    0.525E-01
DAV:   5    -0.292557133440E+04   -0.38023E-02   -0.64882E-02  1592   0.378E-01    0.463E-01
DAV:   6    -0.292557066567E+04    0.66873E-03   -0.10618E-02  1968   0.172E-01    0.247E-01
DAV:   7    -0.292557064391E+04    0.21755E-04   -0.41198E-03  1320   0.119E-01    0.105E-01
DAV:   8    -0.292557044393E+04    0.19998E-03   -0.10195E-03   672   0.960E-02
   1 F= -.29255704E+04 E0= -.29255704E+04  d E =-.442036E-29

  free  energy   TOTEN  =     -2925.57044393 eV
  energy  without entropy=    -2925.57044393  energy(sigma->0) =    -2925.57044393
```

It printed this electrostatic potential at each atom, as an electron's energy in eV. Its atoms are Li 1 to 12, Cl 13 to 24, Ge 25 to 60, Se 61 to 168, Y 169 to 180 and La 181 to 192.

```
       1 -30.5052       2 -30.0890       3 -30.2738       4 -30.5035       5 -30.4952
       6 -30.0925       7 -30.2706       8 -30.4964       9 -30.4989      10 -30.0890
      11 -30.2726      12 -30.4990      13 -96.5066      14 -97.1874      15 -97.0744
      16 -97.0747      17 -96.5111      18 -97.1902      19 -97.0657      20 -97.0673
      21 -96.5070      22 -97.1975      23 -97.0645      24 -97.0677      25 -39.9260
      26 -39.9260      27 -39.8594      28 -39.8565      29 -39.9213      30 -39.8508
      31 -39.9102      32 -39.9105      33 -39.8996      34 -39.8969      35 -39.8548
      36 -39.9219      37 -39.9226      38 -39.9243      39 -39.8577      40 -39.8584
      41 -39.9193      42 -39.8500      43 -39.9135      44 -39.9091      45 -39.8977
      46 -39.8971      47 -39.8522      48 -39.9267      49 -39.9219      50 -39.9229
      51 -39.8572      52 -39.8577      53 -39.9227      54 -39.8488      55 -39.9105
      56 -39.9116      57 -39.8943      58 -39.8968      59 -39.8537      60 -39.9221
      61 -61.3062      62 -61.1310      63 -61.2811      64 -61.2978      65 -61.3735
      66 -61.3069      67 -60.8826      68 -60.8844      69 -60.4981      70 -60.4154
      71 -60.4112      72 -60.3996      73 -60.5085      74 -60.5126      75 -60.5404
      76 -60.5553      77 -60.3149      78 -60.3121      79 -61.3047      80 -61.2741
      81 -61.2337      82 -61.3003      83 -61.3755      84 -61.3114      85 -60.6411
      86 -60.6420      87 -60.4162      88 -60.4974      89 -60.4526      90 -60.4539
      91 -60.5862      92 -60.5871      93 -60.5559      94 -60.5389      95 -60.4839
      96 -60.4787      97 -61.3058      98 -61.1271      99 -61.2775     100 -61.2954
     101 -61.3739     102 -61.3078     103 -60.8877     104 -60.8904     105 -60.4934
     106 -60.4136     107 -60.3999     108 -60.3997     109 -60.5122     110 -60.5141
     111 -60.5385     112 -60.5511     113 -60.3073     114 -60.3133     115 -61.3038
     116 -61.2711     117 -61.2316     118 -61.3041     119 -61.3736     120 -61.3091
     121 -60.6421     122 -60.6455     123 -60.4284     124 -60.4931     125 -60.4511
     126 -60.4675     127 -60.5869     128 -60.5882     129 -60.5556     130 -60.5397
     131 -60.4831     132 -60.4931     133 -61.3037     134 -61.1271     135 -61.2821
     136 -61.2976     137 -61.3728     138 -61.3052     139 -60.8848     140 -60.8832
     141 -60.4907     142 -60.4241     143 -60.4072     144 -60.3969     145 -60.5125
     146 -60.5104     147 -60.5394     148 -60.5544     149 -60.3129     150 -60.3091
     151 -61.3031     152 -61.2726     153 -61.2320     154 -61.3001     155 -61.3757
     156 -61.3120     157 -60.6416     158 -60.6412     159 -60.4194     160 -60.4922
     161 -60.4581     162 -60.4581     163 -60.5855     164 -60.5879     165 -60.5532
     166 -60.5383     167 -60.4879     168 -60.4855     169 -43.5142     170 -43.4453
     171 -43.5113     172 -43.4797     173 -43.5136     174 -43.4475     175 -43.5123
     176 -43.4791     177 -43.5127     178 -43.4460     179 -43.5111     180 -43.4791
     181-108.1700     182-108.5725     183-108.1733     184-108.0009     185-108.1664
     186-108.5756     187-108.1667     188-107.9933     189-108.1706     190-108.5669
     191-108.1710     192-107.9883
```

#### The La-on-Y antisite at 0

VASP's energies, step by step, were these.

```
   1 F= -.29353288E+04 E0= -.29353288E+04  d E =-.477142E-51
   1 F= -.29352967E+04 E0= -.29352967E+04  d E =-.293530E+04
   2 F= -.29353907E+04 E0= -.29353907E+04  d E =-.293539E+04
   3 F= -.29353889E+04 E0= -.29353889E+04  d E =-.293539E+04
   4 F= -.29354112E+04 E0= -.29354112E+04  d E =-.293541E+04
   5 F= -.29354093E+04 E0= -.29354093E+04  d E =-.293541E+04
   6 F= -.29354193E+04 E0= -.29354193E+04  d E =-.293542E+04
   7 F= -.29354174E+04 E0= -.29354174E+04  d E =-.293542E+04
   8 F= -.29354214E+04 E0= -.29354214E+04  d E =-.293542E+04
   9 F= -.29354181E+04 E0= -.29354181E+04  d E =-.293542E+04
  10 F= -.29354221E+04 E0= -.29354221E+04  d E =-.293542E+04
  11 F= -.29354206E+04 E0= -.29354206E+04  d E =-.293542E+04
  12 F= -.29354229E+04 E0= -.29354229E+04  d E =-.293542E+04
  13 F= -.29354211E+04 E0= -.29354211E+04  d E =-.293542E+04
   1 F= -.29354233E+04 E0= -.29354233E+04  d E =-.110620E-28

  free  energy   TOTEN  =     -2935.42329392 eV
  energy  without entropy=    -2935.42329392  energy(sigma->0) =    -2935.42329392
```

The difference from the perfect cell is −2935.4233 − (−2925.5704) = −9.853 eV. So the formation energy changes by (−9.853) − (−9.817) = −0.04 eV. The relaxation took 197 min of wall time on 16 CPU cores.

#### The Y-on-La antisite at 0

VASP's energies, step by step, were these.

```
   1 F= -.29157110E+04 E0= -.29157110E+04  d E =-.936259E-16
   1 F= -.29156986E+04 E0= -.29156986E+04  d E =-.291570E+04
   2 F= -.29157512E+04 E0= -.29157512E+04  d E =-.291575E+04
   3 F= -.29157324E+04 E0= -.29157324E+04  d E =-.291573E+04
   4 F= -.29157564E+04 E0= -.29157564E+04  d E =-.291576E+04
   5 F= -.29157242E+04 E0= -.29157242E+04  d E =-.291572E+04
   6 F= -.29157583E+04 E0= -.29157583E+04  d E =-.291576E+04
   7 F= -.29157586E+04 E0= -.29157586E+04  d E =-.291576E+04
   8 F= -.29157608E+04 E0= -.29157608E+04  d E =-.291576E+04
   9 F= -.29157602E+04 E0= -.29157602E+04  d E =-.291576E+04
  10 F= -.29157622E+04 E0= -.29157622E+04  d E =-.291576E+04
  11 F= -.29157619E+04 E0= -.29157619E+04  d E =-.291576E+04
  12 F= -.29157630E+04 E0= -.29157630E+04  d E =-.291576E+04
   1 F= -.29157629E+04 E0= -.29157629E+04  d E =-.564687E-36

  free  energy   TOTEN  =     -2915.76286625 eV
  energy  without entropy=    -2915.76286625  energy(sigma->0) =    -2915.76286625
```

The difference from the perfect cell is −2915.7629 − (−2925.5704) = 9.808 eV. So the formation energy changes by (9.808) − (9.808) = 0.00 eV. The relaxation took 147 min of wall time on 16 CPU cores.

The tables and diagrams keep the smaller cell's energies, so that all the defects are treated alike.

### Equilibrium

A charge state's concentration is its sites per cm³ times exp(−E_f/kT), held below the number of sites, which a defect's charges share, and the Fermi level is where all charges cancel. Different defects don't compete for a site. Only the chosen site and its equivalents are counted. The entropy of vibrations and of spins is left out, as are clusters of defects. Free carriers follow Boltzmann's statistics in one parabolic valley, whose mass comes from the curvatures along x, y and z at the band's very edge. Those are taken from the calculation that relaxed the crystal. In a band this undercounts the states, and so the carriers, if there are several valleys, other bands near the edge, or a heavy direction between the axes. For holes the inverse masses along x, y and z are 0.136, 0.042 and 2.793, so the mass is (1² × 7.35 × 23.81 × 0.36)^(1/3) = 3.97, where the first factor is the edge's degeneracy. For electrons the inverse masses along x, y and z are 1.753, 2.835 and 7.412, so the mass is (1² × 0.57 × 0.35 × 0.13)^(1/3) = 0.30, where the first factor is the edge's degeneracy. A band then offers 2(2πmkT/h²)^(3/2) states, which at 600 K is 5.6×10²⁰ cm⁻³ for holes and 1.2×10¹⁹ cm⁻³ for electrons. The temperatures are chosen to show the trend, and aren't a recipe for growth. The crystal may not survive the higher ones.

#### Cl-rich

|  | 450 K | 600 K | 750 K | 900 K | E_f at 600 K (eV) |
|---|---|---|---|---|---|
| Fermi level (eV) | 0.98 | 0.98 | 0.99 | 1.00 |  |
| Y-on-La antisite at 0 (cm⁻³) | 4.9×10²⁰ | 4.9×10²⁰ | 4.8×10²⁰ | 4.7×10²⁰ | −0.21 |
| La-on-Y antisite at 0 (cm⁻³) | 2.7×10¹⁸ | 9.8×10¹⁸ | 2.1×10¹⁹ | 3.4×10¹⁹ | 0.20 |
| Li vacancy at −1 (cm⁻³) | 3.5×10¹⁶ | 4.4×10¹⁷ | 2.0×10¹⁸ | 5.4×10¹⁸ | 0.36 |
| Li interstitial at +1 (cm⁻³) | 2.6×10¹⁶ | 2.7×10¹⁷ | 1.1×10¹⁸ | 2.8×10¹⁸ | 0.39 |
| Ge-on-Li antisite at +1 (cm⁻³) | 7.2×10¹⁵ | 1.0×10¹⁷ | 5.0×10¹⁷ | 1.4×10¹⁸ | 0.44 |
| Y-on-Li antisite at +2 (cm⁻³) | 6.0×10¹⁵ | 7.8×10¹⁶ | 3.6×10¹⁷ | 1.0×10¹⁸ | 0.45 |
| Y-on-Li antisite at +1 (cm⁻³) | 2.9×10¹³ | 1.6×10¹⁵ | 1.8×10¹⁶ | 9.2×10¹⁶ | 0.65 |
| La-on-Li antisite at +2 (cm⁻³) | 2.7×10¹³ | 1.4×10¹⁵ | 1.4×10¹⁶ | 6.8×10¹⁶ | 0.66 |
| Li vacancy at 0 (cm⁻³) | 3.9×10¹² | 4.1×10¹⁴ | 6.8×10¹⁵ | 4.4×10¹⁶ | 0.72 |
| Se vacancy at 0 (cm⁻³) | 1.9×10¹² | 2.4×10¹⁴ | 4.5×10¹⁵ | 3.1×10¹⁶ | 0.75 |
| Ge-on-La antisite at −1 (cm⁻³) | 6.1×10¹¹ | 1.2×10¹⁴ | 2.8×10¹⁵ | 2.3×10¹⁶ | 0.79 |
| Ge-on-Y antisite at −1 (cm⁻³) | 4.7×10¹¹ | 9.7×10¹³ | 2.4×10¹⁵ | 2.0×10¹⁶ | 0.80 |
| Cl vacancy at +1 (cm⁻³) | 4.8×10¹¹ | 7.6×10¹³ | 1.6×10¹⁵ | 1.2×10¹⁶ | 0.81 |
| Y-on-La antisite at −1 (cm⁻³) | 2.1×10¹¹ | 5.2×10¹³ | 1.4×10¹⁵ | 1.2×10¹⁶ | 0.62 |
| Free holes (cm⁻³) | 4.1×10⁹ | 3.0×10¹² | 1.7×10¹⁴ | 2.6×10¹⁵ |  |
| Free electrons (cm⁻³) | 1.0×10¹⁶ | 9.4×10¹⁶ | 3.8×10¹⁷ | 1.0×10¹⁸ |  |
| Fermi level after cooling to 300 K (eV) | 1.08 | 1.13 | 1.16 | 1.17 |  |
| Free holes after cooling (cm⁻³) | 1.5×10² | 1.8×10¹ | 6.3×10⁰ | 3.9×10⁰ |  |
| Free electrons after cooling (cm⁻³) | 1.0×10¹⁶ | 8.4×10¹⁶ | 2.4×10¹⁷ | 3.9×10¹⁷ |  |

The neutrality was solved again 300 times, with each formation energy drawn independently from its error bar. The middle 68% of those put the Fermi level at 600 K at 0.98 to 1.02 eV and the Y-on-La antisite at 0 at 4.9×10²⁰ cm⁻³, and after cooling gave 9.1×10⁰ to 1.8×10² free holes and 8.5×10¹⁵ to 1.7×10¹⁷ free electrons per cm³.

When Cl-rich, the Y-on-La antisite at 0 fills 98% of the sites equivalent to its own at 600 K, which is beyond the dilute limit, so the figures only show that such disorder is easy.

#### Cl-poor

|  | 450 K | 600 K | 750 K | 900 K | E_f at 600 K (eV) |
|---|---|---|---|---|---|
| Fermi level (eV) | 1.14 | 1.15 | 1.16 | 1.16 |  |
| Y-on-La antisite at 0 (cm⁻³) | 4.9×10²⁰ | 4.9×10²⁰ | 4.8×10²⁰ | 4.7×10²⁰ | −0.21 |
| La-on-Y antisite at 0 (cm⁻³) | 2.8×10¹⁸ | 9.9×10¹⁸ | 2.1×10¹⁹ | 3.5×10¹⁹ | 0.20 |
| Ge-on-Li antisite at +1 (cm⁻³) | 8.3×10¹⁷ | 3.4×10¹⁸ | 8.6×10¹⁸ | 1.6×10¹⁹ | 0.26 |
| Li vacancy at −1 (cm⁻³) | 1.2×10¹⁷ | 1.2×10¹⁸ | 4.1×10¹⁸ | 9.3×10¹⁸ | 0.31 |
| Li interstitial at +1 (cm⁻³) | 7.6×10¹⁵ | 1.0×10¹⁷ | 5.2×10¹⁷ | 1.6×10¹⁸ | 0.44 |
| Ge-on-La antisite at −1 (cm⁻³) | 8.5×10¹⁴ | 2.8×10¹⁶ | 2.1×10¹⁷ | 7.8×10¹⁷ | 0.51 |
| Ge-on-Y antisite at −1 (cm⁻³) | 6.7×10¹⁴ | 2.3×10¹⁶ | 1.8×10¹⁷ | 7.0×10¹⁷ | 0.52 |
| Se vacancy at 0 (cm⁻³) | 7.9×10¹⁴ | 2.2×10¹⁶ | 1.6×10¹⁷ | 6.3×10¹⁷ | 0.52 |
| Y-on-Li antisite at +2 (cm⁻³) | 4.9×10¹⁴ | 1.1×10¹⁶ | 8.3×10¹⁶ | 3.4×10¹⁷ | 0.55 |
| Y-on-Li antisite at +1 (cm⁻³) | 1.7×10¹⁴ | 5.8×10¹⁵ | 5.3×10¹⁶ | 2.4×10¹⁷ | 0.59 |
| Y-on-Li antisite at 0 (cm⁻³) | 4.1×10¹³ | 2.4×10¹⁵ | 2.8×10¹⁶ | 1.4×10¹⁷ | 0.63 |
| Y-on-La antisite at −1 (cm⁻³) | 1.5×10¹³ | 1.3×10¹⁵ | 1.8×10¹⁶ | 9.7×10¹⁶ | 0.45 |
| Ge-on-Li antisite at 0 (cm⁻³) | 1.3×10¹³ | 9.9×10¹⁴ | 1.3×10¹⁶ | 7.6×10¹⁶ | 0.68 |
| La-on-Li antisite at +2 (cm⁻³) | 2.2×10¹² | 1.9×10¹⁴ | 3.3×10¹⁵ | 2.3×10¹⁶ | 0.76 |
| Free holes (cm⁻³) | 5.8×10⁷ | 1.2×10¹¹ | 1.3×10¹³ | 3.4×10¹⁴ |  |
| Free electrons (cm⁻³) | 7.2×10¹⁷ | 2.4×10¹⁸ | 4.9×10¹⁸ | 8.0×10¹⁸ |  |
| Fermi level after cooling to 300 K (eV) | 1.19 | 1.22 | 1.24 | 1.25 |  |
| Free holes after cooling (cm⁻³) | 2.1×10⁰ | under 1 | under 1 | under 1 |  |
| Free electrons after cooling (cm⁻³) | 7.2×10¹⁷ | 2.3×10¹⁸ | 4.7×10¹⁸ | 7.3×10¹⁸ |  |

The neutrality was solved again 300 times, with each formation energy drawn independently from its error bar. The middle 68% of those put the Fermi level at 600 K at 1.13 to 1.18 eV and the Y-on-La antisite at 0 at 4.9×10²⁰ cm⁻³, and after cooling gave under 1 to 1.1×10⁰ free holes and 1.4×10¹⁸ to 3.9×10¹⁸ free electrons per cm³.

When Cl-poor, the Y-on-La antisite at 0 fills 98% of the sites equivalent to its own at 600 K, which is beyond the dilute limit, so the figures only show that such disorder is easy. When Cl-poor, the Fermi level comes within 2kT of a band or enters it, where Boltzmann's statistics overcount the carriers.

In cooling, each kind of defect keeps the number that it had when hot, and only its charge changes.

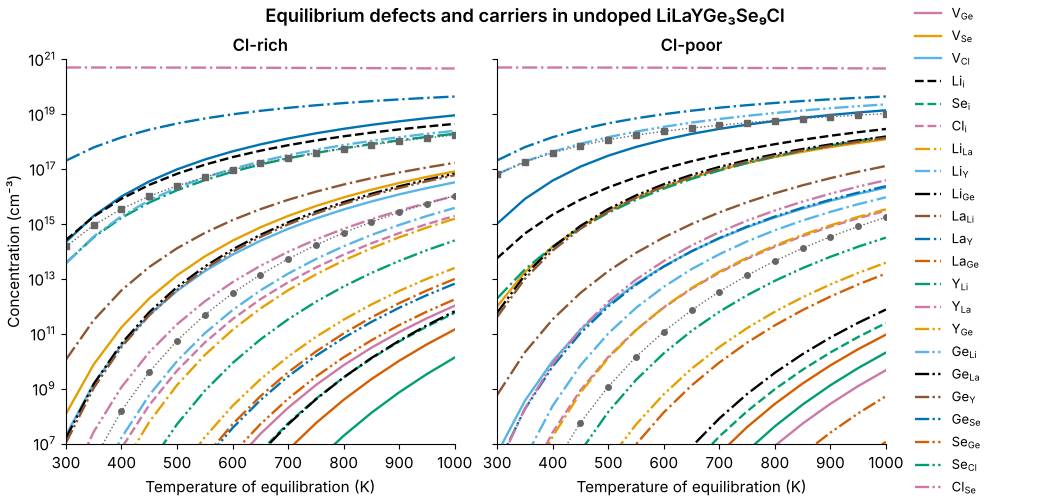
The concentrations of defects, summed over their charge states, and of carriers, if the crystal reaches equilibrium at each temperature. The formation energies and chemical potentials are those at 0 K. Two defects that compensate each other have nearly the same curve, so one can hide the other. What stays below the axis is left out.

#### With the masses of the whole bands

The calculation of the carriers' transport fitted the whole of its own r²SCAN bands, and gave density-of-states masses at 300 K of 3.28 for holes and 0.36 for electrons. Such masses change with the temperature, but held at those values they make 2(2πmkT/h²)^(3/2) at 600 K 4.2×10²⁰ and 1.5×10¹⁹ cm⁻³. Solving the neutrality again with them shows how much the masses matter.

| Condition | Fermi level at 600 K (eV) | Free holes (cm⁻³) | Free electrons (cm⁻³) | Holes after cooling (cm⁻³) | Electrons after cooling (cm⁻³) |
|---|---|---|---|---|---|
| Cl-rich | 0.98 | 2.3×10¹² | 1.2×10¹⁷ | 1.4×10¹ | 1.1×10¹⁷ |
| Cl-poor | 1.15 | 9.8×10¹⁰ | 2.8×10¹⁸ | under 1 | 2.8×10¹⁸ |

Everything else here keeps the masses at the edges.

### Limits on doping

Doping moves the Fermi level towards a band, which makes the defects of opposite sign cheaper, and it stops where one of them costs nothing. Each limit is taken at the point of the chemical potentials' region that favours it most, which a linear programme finds, and which can lie between corners. For p-type doping that is Δμ = −2.27 eV for Li, −5.69 eV for La, −5.17 eV for Y, −0.46 eV for Ge, −0.12 eV for Se and −1.62 eV for Cl. For n-type doping that is Δμ = −2.15 eV for Li, −5.34 eV for La, −4.82 eV for Y, 0.01 eV for Ge, −0.35 eV for Se and −1.73 eV for Cl. Even under the best conditions for p-type doping, the Y-on-Li antisite at +2 costs nothing once the Fermi level falls to 0.76 eV, which is 0.76 eV short of the valence band. No native acceptor forbids n-type doping under the best conditions: the first, the Li vacancy at −1, would cost nothing only with the Fermi level 0.23 eV inside the band. This says nothing of whether a suitable dopant exists.

### Limits

The supercell has 64 atoms. In 192 atoms the energy changed by −0.04 eV for the La-on-Y antisite at 0 and 0.00 eV for the Y-on-La antisite at 0. Each kind was calculated on one site, from one start for each charge, except for the few that were started again, where the lowest corrected formation energy counts. Clusters and impurities are left out, so the commonest defect is only that among defects of single atoms. The diagrams, the sets and the equilibrium lack the Ge interstitial at +4, for which no run reached a usable energy. In 5 of the states that count the energy had nearly stopped falling, but a force of over 0.1 eV/Å was left. The error bars cover the k-points, the charge correction and the unfinished relaxation, and leave out the cell's size, the functional and any lower minimum that no start found. The two functionals put the valence and conduction edges 0.28 and 0.22 eV apart. A level's distance from an edge depends on the functional by at least that much, and by more for any that gives a wider gap than HSE06. A level outside the semilocal gap is in the gap only by that shift, and may really be shallow. Charges beyond those listed weren't tried. Semilocal DFT tends to bind holes too weakly. Self-trapping wasn't tried. Only one of the polymorph's orderings was used, and it stands for orderings with 84% of the weight at 300 K.

